# Simulated properties of Na4Tl2Zn12Ag3Hg3Au36, polymorph F1 (part 3 of 3)

The nominal charges in Na4Tl2Zn12Ag3Hg3Au36 are Na +1, Tl +1, Zn +2, Ag +1, Hg +1 and Au -1. A structure search gave the polymorphs and their orderings their names. “The learned potential” is the interatomic potential of that search. PET-MAD and PET-OMat are open learned potentials, and are named wherever they're used. Our DFT code, like VASP, is a plane-wave DFT code. These logs supplement a report on the compound, whose other calculations supply the inputs that aren't derived here.

F1-1, one ordering of polymorph F1, as partly relaxed in r²SCAN+rVV10 with no U, in fractional coordinates:
P1; a 9.659, b 10.586, c 10.607, α 84.0, β 74.6, γ 80.0
Na 0.363 0.175 0.017
Na 0.304 0.153 0.650
Na 0.967 0.491 0.324
Na 0.637 0.822 0.983
Tl 0.531 0.007 0.184
Tl 0.195 0.340 0.848
Zn 0.698 0.368 0.862
Zn 0.967 0.966 0.808
Zn 0.867 0.199 0.028
Zn 0.803 0.131 0.637
Zn 0.364 0.700 0.531
Zn 0.635 0.304 0.474
Zn 0.530 0.531 0.695
Zn 0.470 0.470 0.305
Zn 0.037 0.035 0.194
Zn 0.301 0.634 0.142
Zn 0.197 0.866 0.362
Zn 0.137 0.796 0.973
Ag 0.025 0.514 0.680
Ag 0.864 0.677 0.515
Ag 0.699 0.839 0.352
Hg 0.133 0.328 0.493
Hg 0.800 0.660 0.158
Hg 0.468 0.990 0.818
Au 0.582 0.278 0.103
Au 0.087 0.050 0.565
Au 0.920 0.224 0.401
Au 0.752 0.108 0.271
Au 0.699 0.099 0.899
Au 0.962 0.232 0.765
Au 0.440 0.223 0.378
Au 0.224 0.117 0.296
Au 0.538 0.266 0.733
Au 0.134 0.064 0.933
Au 0.273 0.387 0.211
Au 0.394 0.945 0.461
Au 0.242 0.609 0.769
Au 0.753 0.389 0.232
Au 0.587 0.561 0.062
Au 0.415 0.442 0.940
Au 0.367 0.434 0.564
Au 0.638 0.569 0.435
Au 0.107 0.552 0.048
Au 0.891 0.451 0.958
Au 0.196 0.599 0.404
Au 0.803 0.406 0.600
Au 0.939 0.719 0.878
Au 0.058 0.283 0.130
Au 0.911 0.939 0.435
Au 0.422 0.719 0.894
Au 0.253 0.887 0.730
Au 0.076 0.774 0.604
Au 0.028 0.761 0.239
Au 0.297 0.896 0.100
Au 0.773 0.885 0.709
Au 0.566 0.777 0.620
Au 0.873 0.930 0.068
Au 0.466 0.731 0.271
Au 0.606 0.054 0.540
Au 0.729 0.615 0.788
Na has 9 Au at 2.89–3.21 Å; Tl has 9 Au at 2.93–3.20 Å; Zn has 9 Au at 2.63–3.00 Å; Ag has 9 Au at 2.84–3.21 Å; Hg has 9 Au at 2.90–3.16 Å; Au–Au contacts of 2.83–3.15 Å.
By those neighbours, the Na polyhedra share edges with one another and form isolated groups; no two Tl share an anion; the Zn polyhedra share edges and faces with one another and form sheets; the Ag polyhedra share faces with one another and form isolated groups; no two Hg share an anion. All the bonds between cations and anions together form a three-dimensional network.

A calculation below may use another cell or other axes, or relax the structure again.

## Molecular dynamics of Na4Tl2Zn12Ag3Hg3Au36, polymorph F1

Classical molecular dynamics in a learned interatomic potential, by velocity Verlet with stochastic rescaling of the velocities and of the cell, which sample the constant-temperature, constant-pressure ensemble. It asks whether the structure survives heat, where it melts, and how its atoms move. The nuclei are classical, which overstates the heat capacity and the expansion of light or stiffly bound atoms near room temperature, and understates their motion. The potential has no explicit electrons. The runs last tens of picoseconds in small boxes, so surviving them shows that nothing happens quickly, and says nothing of slow decomposition.

Polymorph F1 has several orderings. Only F1-1 was run, and it stands for orderings that have 83% of the weight at 300 K. No run is long enough for the orderings to come to equilibrium, so each keeps the one that it began with unless atoms are seen to move.

### The box

Relaxed again in the learned potential, the cell has 60 atoms, with a = 9.715, b = 10.333 and c = 10.568 Å, α = 84.4°, β = 74.4° and γ = 79.1°. Its volume is 16.703 Å³ per atom, 2.5% less than in r²SCAN+rVV10. This is the smallest cell with its shortest edges, and all directions below refer to it.

| Atom | Element | x | y | z |
| --- | --- | --- | --- | --- |
| 1 | Na | 0.3642 | 0.1766 | 0.0160 |
| 2 | Na | 0.3022 | 0.1525 | 0.6511 |
| 3 | Na | 0.9652 | 0.4904 | 0.3242 |
| 4 | Na | 0.6365 | 0.8203 | 0.9834 |
| 5 | Zn | 0.6942 | 0.3650 | 0.8625 |
| 6 | Zn | 0.9699 | 0.9696 | 0.8078 |
| 7 | Zn | 0.8635 | 0.1964 | 0.0287 |
| 8 | Zn | 0.8048 | 0.1360 | 0.6378 |
| 9 | Zn | 0.3626 | 0.6974 | 0.5301 |
| 10 | Zn | 0.6369 | 0.3064 | 0.4737 |
| 11 | Zn | 0.5302 | 0.5294 | 0.6939 |
| 12 | Zn | 0.4706 | 0.4704 | 0.3054 |
| 13 | Zn | 0.0318 | 0.0308 | 0.1960 |
| 14 | Zn | 0.3023 | 0.6371 | 0.1429 |
| 15 | Zn | 0.1954 | 0.8616 | 0.3632 |
| 16 | Zn | 0.1389 | 0.8001 | 0.9739 |
| 17 | Ag | 0.0284 | 0.5120 | 0.6797 |
| 18 | Ag | 0.8654 | 0.6784 | 0.5163 |
| 19 | Ag | 0.7022 | 0.8405 | 0.3498 |
| 20 | Au | 0.5751 | 0.2796 | 0.1066 |
| 21 | Au | 0.0915 | 0.0502 | 0.5619 |
| 22 | Au | 0.9230 | 0.2206 | 0.3954 |
| 23 | Au | 0.7449 | 0.1098 | 0.2758 |
| 24 | Au | 0.6967 | 0.0979 | 0.9006 |
| 25 | Au | 0.9672 | 0.2366 | 0.7645 |
| 26 | Au | 0.4390 | 0.2202 | 0.3819 |
| 27 | Au | 0.2246 | 0.1159 | 0.2911 |
| 28 | Au | 0.5316 | 0.2629 | 0.7348 |
| 29 | Au | 0.1373 | 0.0661 | 0.9329 |
| 30 | Au | 0.2714 | 0.3851 | 0.2148 |
| 31 | Au | 0.3964 | 0.9459 | 0.4570 |
| 32 | Au | 0.2406 | 0.6109 | 0.7720 |
| 33 | Au | 0.7575 | 0.3867 | 0.2278 |
| 34 | Au | 0.5896 | 0.5569 | 0.0591 |
| 35 | Au | 0.4091 | 0.4454 | 0.9423 |
| 36 | Au | 0.3630 | 0.4316 | 0.5659 |
| 37 | Au | 0.6420 | 0.5723 | 0.4318 |
| 38 | Au | 0.1059 | 0.5516 | 0.0510 |
| 39 | Au | 0.8899 | 0.4511 | 0.9541 |
| 40 | Au | 0.1908 | 0.5963 | 0.4064 |
| 41 | Au | 0.8060 | 0.4060 | 0.5981 |
| 42 | Au | 0.9397 | 0.7176 | 0.8805 |
| 43 | Au | 0.0592 | 0.2826 | 0.1254 |
| 44 | Au | 0.9082 | 0.9412 | 0.4404 |
| 45 | Au | 0.4262 | 0.7199 | 0.8912 |
| 46 | Au | 0.2577 | 0.8858 | 0.7266 |
| 47 | Au | 0.0722 | 0.7758 | 0.6091 |
| 48 | Au | 0.0256 | 0.7608 | 0.2394 |
| 49 | Au | 0.3027 | 0.9006 | 0.0997 |
| 50 | Au | 0.7739 | 0.8849 | 0.7137 |
| 51 | Au | 0.5661 | 0.7799 | 0.6175 |
| 52 | Au | 0.8667 | 0.9283 | 0.0695 |
| 53 | Au | 0.4706 | 0.7326 | 0.2687 |
| 54 | Au | 0.6068 | 0.0518 | 0.5446 |
| 55 | Au | 0.7301 | 0.6154 | 0.7841 |
| 56 | Hg | 0.1325 | 0.3232 | 0.4895 |
| 57 | Hg | 0.8002 | 0.6562 | 0.1551 |
| 58 | Hg | 0.4695 | 0.9876 | 0.8173 |
| 59 | Tl | 0.5327 | 0.0086 | 0.1837 |
| 60 | Tl | 0.1947 | 0.3435 | 0.8489 |

It was repeated 2×2×2 times, which gives 480 atoms and a box 18.4 Å wide at its narrowest. The time step was 3 fs, set by the lightest atom.

### Heating until it flows

Three independent runs began at 100 K and were heated at 20 K/ps at zero pressure, with the cell free to change size and shape. The first run's table has every element. Each row is a mean over 2 ps. An element's order is the projection of its 20 strongest Bragg amplitudes on those of the crystal at rest, Re Σ F(hkl) F₀(hkl)* / Σ |F₀(hkl)|². Vibration lowers it gently, and melting takes it to 0. Its move is the mean squared shift, in Å², of its atoms' mean positions since two rows before. The order counts as lost from where its mean over the atoms stays under 0.25, which sliding layers or turning groups can bring about too. The box flows from where every element's move stays over 1.5 Å².

| T (K) | Enthalpy (meV/atom) | V (Å³/atom) | Na order | Zn order | Ag order | Au order | Hg order | Tl order | Mean order | Na move | Zn move | Ag move | Au move | Hg move | Tl move |
| --- | --- | --- | --- | --- | --- | --- | --- | --- | --- | --- | --- | --- | --- | --- | --- |
| 120 | 0.0 | 16.804 | 0.99 | 0.99 | 0.99 | 0.98 | 1.00 | 1.00 | 0.99 | 0.00 | 0.00 | 0.00 | 0.00 | 0.00 | 0.00 |
| 160 | 10.2 | 16.836 | 0.99 | 0.99 | 0.99 | 0.97 | 0.99 | 0.99 | 0.98 | 0.00 | 0.00 | 0.00 | 0.00 | 0.00 | 0.00 |
| 199 | 21.3 | 16.880 | 0.99 | 0.98 | 0.99 | 0.97 | 0.99 | 0.99 | 0.97 | 0.00 | 0.00 | 0.00 | 0.00 | 0.00 | 0.00 |
| 239 | 30.2 | 16.915 | 0.99 | 0.98 | 0.98 | 0.96 | 0.99 | 0.99 | 0.97 | 0.00 | 0.00 | 0.00 | 0.00 | 0.00 | 0.00 |
| 279 | 41.8 | 16.981 | 0.98 | 0.97 | 0.98 | 0.95 | 0.99 | 0.99 | 0.96 | 0.00 | 0.00 | 0.00 | 0.00 | 0.00 | 0.00 |
| 319 | 52.0 | 17.019 | 0.98 | 0.97 | 0.98 | 0.94 | 0.99 | 0.99 | 0.95 | 0.00 | 0.00 | 0.00 | 0.00 | 0.00 | 0.00 |
| 358 | 63.2 | 17.057 | 0.98 | 0.96 | 0.98 | 0.93 | 0.99 | 0.99 | 0.95 | 0.00 | 0.00 | 0.00 | 0.00 | 0.00 | 0.00 |
| 398 | 76.3 | 17.115 | 0.97 | 0.96 | 0.97 | 0.93 | 0.98 | 0.98 | 0.94 | 0.00 | 0.00 | 0.00 | 0.00 | 0.00 | 0.00 |
| 438 | 86.5 | 17.143 | 0.97 | 0.95 | 0.97 | 0.91 | 0.98 | 0.98 | 0.93 | 0.00 | 0.00 | 0.00 | 0.00 | 0.00 | 0.00 |
| 478 | 96.1 | 17.166 | 0.96 | 0.95 | 0.97 | 0.91 | 0.98 | 0.98 | 0.93 | 0.00 | 0.00 | 0.00 | 0.00 | 0.01 | 0.00 |
| 518 | 108.4 | 17.220 | 0.96 | 0.94 | 0.96 | 0.90 | 0.98 | 0.98 | 0.92 | 0.00 | 0.00 | 0.00 | 0.00 | 0.01 | 0.00 |
| 557 | 118.1 | 17.268 | 0.96 | 0.94 | 0.96 | 0.90 | 0.98 | 0.98 | 0.92 | 0.00 | 0.00 | 0.00 | 0.00 | 0.00 | 0.00 |
| 597 | 131.6 | 17.346 | 0.95 | 0.93 | 0.96 | 0.88 | 0.97 | 0.97 | 0.91 | 0.00 | 0.00 | 0.01 | 0.00 | 0.01 | 0.00 |
| 637 | 141.1 | 17.396 | 0.95 | 0.93 | 0.95 | 0.86 | 0.97 | 0.97 | 0.89 | 0.00 | 0.00 | 0.01 | 0.01 | 0.01 | 0.00 |
| 677 | 153.1 | 17.443 | 0.95 | 0.91 | 0.95 | 0.85 | 0.97 | 0.97 | 0.89 | 0.01 | 0.01 | 0.01 | 0.01 | 0.01 | 0.01 |
| 716 | 164.0 | 17.495 | 0.95 | 0.91 | 0.94 | 0.85 | 0.97 | 0.97 | 0.88 | 0.01 | 0.01 | 0.01 | 0.01 | 0.01 | 0.01 |
| 756 | 174.6 | 17.504 | 0.94 | 0.90 | 0.94 | 0.84 | 0.96 | 0.96 | 0.87 | 0.01 | 0.01 | 0.01 | 0.01 | 0.01 | 0.01 |
| 796 | 188.0 | 17.605 | 0.94 | 0.90 | 0.93 | 0.82 | 0.96 | 0.96 | 0.86 | 0.01 | 0.01 | 0.01 | 0.01 | 0.01 | 0.01 |
| 836 | 196.5 | 17.637 | 0.93 | 0.89 | 0.93 | 0.82 | 0.96 | 0.95 | 0.86 | 0.01 | 0.01 | 0.01 | 0.01 | 0.02 | 0.01 |
| 876 | 210.5 | 17.694 | 0.93 | 0.89 | 0.92 | 0.81 | 0.96 | 0.95 | 0.85 | 0.01 | 0.01 | 0.01 | 0.02 | 0.02 | 0.01 |
| 915 | 227.5 | 17.828 | 0.92 | 0.87 | 0.91 | 0.78 | 0.95 | 0.95 | 0.83 | 0.01 | 0.01 | 0.02 | 0.02 | 0.02 | 0.02 |
| 955 | 234.5 | 17.828 | 0.92 | 0.86 | 0.91 | 0.76 | 0.95 | 0.95 | 0.82 | 0.01 | 0.02 | 0.02 | 0.02 | 0.02 | 0.01 |
| 995 | 248.3 | 17.958 | 0.91 | 0.85 | 0.90 | 0.74 | 0.94 | 0.94 | 0.80 | 0.02 | 0.02 | 0.03 | 0.03 | 0.03 | 0.03 |
| 1035 | 267.8 | 18.070 | 0.89 | 0.81 | 0.90 | 0.68 | 0.93 | 0.92 | 0.75 | 0.02 | 0.04 | 0.04 | 0.04 | 0.03 | 0.04 |
| 1074 | 278.0 | 18.074 | 0.88 | 0.80 | 0.88 | 0.68 | 0.92 | 0.93 | 0.75 | 0.04 | 0.05 | 0.05 | 0.06 | 0.05 | 0.05 |
| 1114 | 284.8 | 18.139 | 0.89 | 0.81 | 0.89 | 0.68 | 0.92 | 0.92 | 0.75 | 0.03 | 0.06 | 0.06 | 0.06 | 0.04 | 0.07 |
| 1154 | 302.0 | 18.291 | 0.86 | 0.78 | 0.87 | 0.64 | 0.91 | 0.89 | 0.72 | 0.05 | 0.07 | 0.07 | 0.07 | 0.07 | 0.06 |
| 1194 | 329.1 | 18.456 | 0.83 | 0.73 | 0.86 | 0.61 | 0.89 | 0.89 | 0.68 | 0.08 | 0.09 | 0.06 | 0.10 | 0.10 | 0.10 |
| 1234 | 346.2 | 18.635 | 0.78 | 0.66 | 0.77 | 0.50 | 0.86 | 0.85 | 0.60 | 0.16 | 0.23 | 0.16 | 0.25 | 0.22 | 0.20 |
| 1273 | 396.7 | 19.347 | 0.55 | 0.39 | 0.59 | 0.24 | 0.61 | 0.64 | 0.34 | 0.99 | 0.84 | 0.80 | 1.12 | 1.50 | 0.92 |
| 1313 | 441.0 | 19.762 | 0.16 | 0.15 | 0.26 | 0.06 | 0.29 | 0.25 | 0.11 | 4.28 | 3.13 | 3.63 | 3.38 | 3.18 | 4.36 |
| 1353 | 459.5 | 19.842 | 0.12 | 0.04 | 0.10 | 0.00 | 0.14 | 0.14 | 0.03 | 5.31 | 5.43 | 4.81 | 5.67 | 5.07 | 5.75 |
| 1393 | 475.9 | 19.927 | 0.09 | 0.01 | 0.07 | 0.01 | 0.02 | 0.08 | 0.02 | 4.66 | 7.84 | 5.55 | 6.51 | 5.67 | 5.66 |
| 1433 | 488.9 | 20.100 | 0.07 | 0.00 | 0.06 | 0.01 | 0.01 | 0.03 | 0.01 | 5.39 | 7.91 | 7.15 | 6.81 | 6.57 | 6.02 |
| 1472 | 507.4 | 20.181 | 0.01 | -0.01 | 0.01 | 0.00 | 0.04 | 0.01 | 0.00 | 7.75 | 7.97 | 6.31 | 7.97 | 12.40 | 9.46 |
| 1512 | 517.0 | 20.212 | -0.04 | 0.02 | 0.06 | 0.01 | 0.00 | 0.00 | 0.01 | 8.52 | 8.69 | 9.27 | 8.49 | 13.50 | 8.05 |

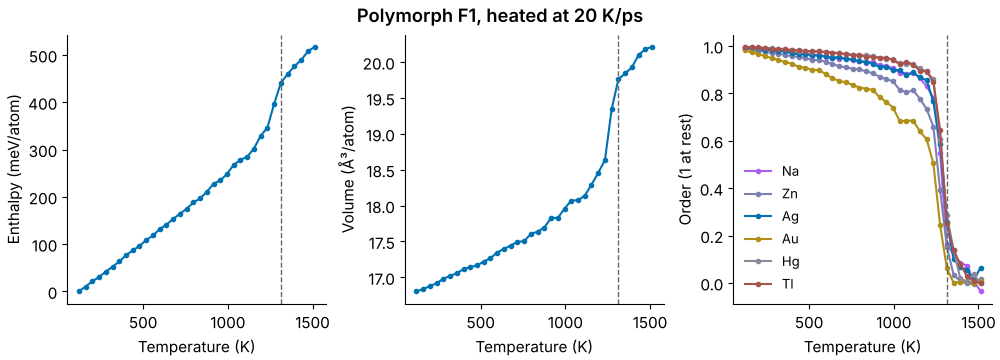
The enthalpy (from the first point), volume and each element's order as polymorph F1 is heated at 20 K/ps in the learned potential. The dashed line, at 1313 K, is where the order's mean over the atoms falls under 0.25 for good.

Heated at 20 K/ps, the crystal lost its order at about 1313 K and flowed from there. A perfect crystal with no surface superheats at this rate, so it would melt below where it flowed.

Another run, with the order's mean over the atoms, and the least move among the elements:

| T (K) | Enthalpy (meV/atom) | V (Å³/atom) | Mean order | Move |
| --- | --- | --- | --- | --- |
| 120 | 0.0 | 16.808 | 0.98 | 0.00 |
| 160 | 10.0 | 16.852 | 0.98 | 0.00 |
| 199 | 20.7 | 16.879 | 0.97 | 0.00 |
| 239 | 32.2 | 16.915 | 0.97 | 0.00 |
| 279 | 40.7 | 16.940 | 0.96 | 0.00 |
| 319 | 54.4 | 17.004 | 0.95 | 0.00 |
| 358 | 62.7 | 17.055 | 0.95 | 0.00 |
| 398 | 74.0 | 17.060 | 0.94 | 0.00 |
| 438 | 84.6 | 17.144 | 0.93 | 0.00 |
| 478 | 96.7 | 17.196 | 0.92 | 0.00 |
| 518 | 106.9 | 17.241 | 0.92 | 0.00 |
| 557 | 117.3 | 17.267 | 0.91 | 0.00 |
| 597 | 128.8 | 17.293 | 0.91 | 0.00 |
| 637 | 141.0 | 17.356 | 0.89 | 0.01 |
| 677 | 155.9 | 17.465 | 0.88 | 0.00 |
| 716 | 166.9 | 17.482 | 0.87 | 0.01 |
| 756 | 182.4 | 17.627 | 0.86 | 0.01 |
| 796 | 188.0 | 17.640 | 0.85 | 0.01 |
| 836 | 205.5 | 17.731 | 0.83 | 0.01 |
| 876 | 211.0 | 17.712 | 0.83 | 0.01 |
| 915 | 219.5 | 17.747 | 0.82 | 0.01 |
| 955 | 239.9 | 17.873 | 0.80 | 0.02 |
| 995 | 258.3 | 17.961 | 0.78 | 0.03 |
| 1035 | 267.4 | 18.006 | 0.78 | 0.02 |
| 1074 | 279.3 | 18.205 | 0.75 | 0.02 |
| 1114 | 288.5 | 18.233 | 0.70 | 0.06 |
| 1154 | 319.6 | 18.506 | 0.64 | 0.12 |
| 1194 | 349.6 | 18.753 | 0.52 | 0.48 |
| 1234 | 366.9 | 19.131 | 0.34 | 1.16 |
| 1273 | 417.3 | 19.542 | 0.15 | 1.57 |
| 1313 | 442.3 | 19.796 | 0.05 | 2.99 |
| 1353 | 456.7 | 19.864 | 0.02 | 4.44 |
| 1393 | 468.1 | 19.962 | 0.01 | 4.11 |
| 1433 | 490.0 | 20.145 | 0.00 | 4.61 |
| 1472 | 495.0 | 20.087 | 0.00 | 5.60 |
| 1512 | 506.3 | 20.200 | 0.00 | 7.06 |

Another run, with the order's mean over the atoms, and the least move among the elements:

| T (K) | Enthalpy (meV/atom) | V (Å³/atom) | Mean order | Move |
| --- | --- | --- | --- | --- |
| 120 | 0.0 | 16.804 | 0.98 | 0.00 |
| 160 | 10.8 | 16.858 | 0.98 | 0.00 |
| 199 | 21.8 | 16.893 | 0.97 | 0.00 |
| 239 | 31.2 | 16.927 | 0.97 | 0.00 |
| 279 | 40.9 | 16.960 | 0.96 | 0.00 |
| 319 | 51.5 | 16.998 | 0.95 | 0.00 |
| 358 | 63.3 | 17.059 | 0.95 | 0.00 |
| 398 | 71.4 | 17.049 | 0.94 | 0.00 |
| 438 | 85.4 | 17.155 | 0.93 | 0.00 |
| 478 | 97.5 | 17.208 | 0.93 | 0.00 |
| 518 | 105.6 | 17.187 | 0.92 | 0.00 |
| 557 | 119.4 | 17.299 | 0.91 | 0.00 |
| 597 | 127.0 | 17.338 | 0.90 | 0.00 |
| 637 | 137.7 | 17.317 | 0.90 | 0.01 |
| 677 | 151.4 | 17.389 | 0.89 | 0.00 |
| 716 | 168.3 | 17.479 | 0.88 | 0.01 |
| 756 | 180.5 | 17.587 | 0.87 | 0.01 |
| 796 | 189.9 | 17.608 | 0.86 | 0.01 |
| 836 | 201.4 | 17.696 | 0.85 | 0.01 |
| 876 | 216.4 | 17.769 | 0.84 | 0.01 |
| 915 | 224.2 | 17.793 | 0.82 | 0.01 |
| 955 | 244.4 | 17.901 | 0.80 | 0.02 |
| 995 | 247.0 | 17.862 | 0.80 | 0.02 |
| 1035 | 259.1 | 17.961 | 0.79 | 0.02 |
| 1074 | 267.0 | 17.961 | 0.78 | 0.03 |
| 1114 | 273.8 | 18.015 | 0.77 | 0.03 |
| 1154 | 300.4 | 18.213 | 0.75 | 0.03 |
| 1194 | 313.9 | 18.320 | 0.72 | 0.04 |
| 1234 | 335.2 | 18.473 | 0.67 | 0.06 |
| 1273 | 371.1 | 18.797 | 0.59 | 0.14 |
| 1313 | 389.6 | 19.214 | 0.39 | 0.44 |
| 1353 | 446.7 | 19.785 | 0.15 | 2.42 |
| 1393 | 462.5 | 19.764 | 0.05 | 4.45 |
| 1433 | 479.2 | 19.985 | 0.02 | 5.52 |
| 1472 | 491.1 | 20.100 | 0.01 | 6.13 |
| 1512 | 505.1 | 20.079 | 0.01 | 7.36 |
| 1552 | 522.3 | 20.250 | 0.00 | 6.73 |

Read in the same way, the runs give:

| Run | Order lost (K) | Flows (K) |
| --- | --- | --- |
| 1 | 1313 | 1313 |
| 2 | 1273 | 1273 |
| 3 | 1353 | 1353 |

Over 3 independent heating runs the order was lost at 1313 ± 23 K. That error is the runs' scatter, and leaves out the potential's own. It is the standard error of the mean, or half the step between rows if that is larger.

### The crystal beside its own melt

A second copy of the box was melted, and cooled to 960 K. That melt and the crystal were each followed there for 8 ps at zero pressure. The enthalpy is from the crystal at rest. Errors are from five blocks, and are doubled, since blocks so short are correlated.

|  | Enthalpy (meV/atom) | V (Å³/atom) |
| --- | --- | --- |
| Crystal | 266.6 ± 5.9 | 17.824 ± 0.050 |
| Melt | 357.2 ± 5.0 | 19.091 ± 0.067 |

So the heat of melting at that temperature is 357.2 − 266.6 = 91 ± 8 meV per atom, and the volume changes by 19.091/17.824 − 1 = 7%. A melt that is thick at that temperature may not have had time to settle, which those errors leave out.

A surface takes away the barrier to melting, so such a melt was stacked on a slab of the crystal 37.3 Å thick, cut across the a axis where that leaves the least dipole. That gave 1440 atoms, 58.2 Å long, with two interfaces of 459 Å². Copies settled for 4 ps at each temperature and then ran for 40 ps at zero pressure. Melting takes up heat and freezing gives it out, so the enthalpy shows which side grows. The table has it in meV per atom, from the mean of each run's first three values.

| Time (ps) | 760 K | 850 K | 950 K | 1040 K | 1140 K | 1230 K |
| --- | --- | --- | --- | --- | --- | --- |
| 1 | 0.3 | -0.6 | -0.1 | -8.5 | -6.6 | 3.6 |
| 3 | -1.7 | 0.1 | 0.6 | -0.9 | 2.8 | -2.3 |
| 5 | 1.4 | 0.6 | -0.5 | 9.4 | 3.8 | -1.2 |
| 7 | -4.2 | -0.4 | 2.6 | 12.0 | 14.2 | -1.6 |
| 9 | -4.4 | -3.4 | 2.5 | 8.4 | 17.5 | 6.9 |
| 11 | -5.6 | -0.5 | 1.5 | 12.3 | 12.9 | 8.7 |
| 13 | -5.9 | -1.7 | 1.3 | 15.1 | 19.7 | 7.9 |
| 15 | -3.4 | 0.3 | 6.6 | 21.3 | 18.0 | 4.0 |
| 17 | -11.6 | -2.1 | 6.0 | 19.1 | 23.8 | 5.5 |
| 19 | -8.9 | 3.1 | 8.7 | 24.0 | 14.6 | 11.6 |
| 21 | -9.4 | 2.3 | 10.8 | 20.9 | 16.5 | 8.0 |
| 23 | -6.2 | -3.6 | 8.7 | 21.6 | 18.3 | 8.0 |
| 25 | -4.2 | 0.5 | 7.4 | 30.6 | 8.5 | 7.2 |
| 27 | -7.5 | 0.5 | 7.6 | 30.9 | 18.0 | 4.7 |
| 29 | -6.7 | 1.4 | 12.9 | 35.8 | 12.9 | 7.8 |
| 31 | -5.8 | 0.0 | 12.3 | 37.9 | 11.4 | 11.5 |
| 33 | -6.2 | -0.2 | 18.5 | 30.5 | 23.4 | 11.1 |
| 35 | -6.1 | 0.9 | 18.5 | 31.3 | 26.9 | 2.4 |
| 37 | -7.8 | 3.1 | 18.4 | 34.5 | 24.9 | 10.5 |
| 39 | -3.6 | 1.0 | 22.4 | 33.0 | 26.6 | 11.3 |

The mean of the last three values, over the heat of melting of 91 meV per atom, is the run's rise, which is about the share of the box that melted between those times. It misses what melted sooner, so it can be small in a hot run whose slab has gone. Its error is from the scatter between successive values, taken 1.6 times since they are correlated. The table also gives the share of each element's atoms in the slab that ended within 1.5 Å of where they began, and the share of the melt's atoms within 0.7 Å of the crystal's lattice, carried on beyond its faces, at the start and at the end. A run melts if its rise is over 6% and over twice its error. If instead no element kept 30% of its places, its slab counts as gone, by melting while it settled, provided that a colder run melted. Otherwise it has only left its places, as sliding would do too. It grows if half the melt ends on the lattice, or if the enthalpy fell by 6% and the share on the lattice rose by 10 points, since a cold melt also gives out heat by relaxing.

| T (K) | Rise (%) | Na kept (%) | Zn kept (%) | Ag kept (%) | Au kept (%) | Hg kept (%) | Tl kept (%) | Melt on the lattice (%) | Verdict |
| --- | --- | --- | --- | --- | --- | --- | --- | --- | --- |
| 760 | -6 ± 3 | 91 | 98 | 100 | 96 | 98 | 91 | 7 to 10 | steady |
| 850 | 2 ± 3 | 86 | 93 | 94 | 90 | 85 | 88 | 8 to 4 | steady |
| 950 | 22 ± 3 | 39 | 46 | 40 | 44 | 48 | 25 | 3 to 4 | melts |
| 1040 | 36 ± 5 | 3 | 5 | 6 | 3 | 4 | 0 | 5 to 3 | melts |
| 1140 | 29 ± 6 | 0 | 2 | 0 | 3 | 2 | 0 | 4 to 4 | melts |
| 1230 | 9 ± 4 | 2 | 2 | 2 | 1 | 0 | 0 | 3 to 5 | melts |

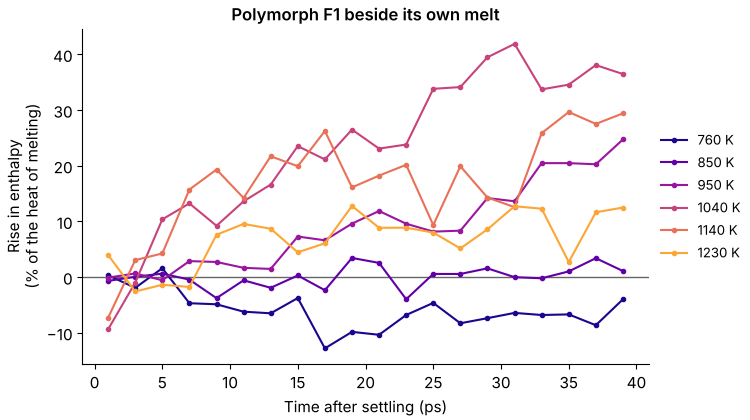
The enthalpy of a box of polymorph F1 and its melt against time, at 6 temperatures, from each run's start and as a share of the heat of melting. A rising line is melting, and a falling one is growth or a relaxing melt. A level line is a slab that neither melts nor grows, or one that has already gone.

Beside its own melt it melted from 950 K, and at 850 K did not clearly melt in 40 ps. It was never seen to grow, so the melting point may be well below 950 K, and below runs in which the slab stood. A complex crystal grows far more slowly than it melts, and a slab this thin can melt a little below the bulk. This is melting to a liquid of the same composition, and a real sample may first split into other compounds, which takes longer than any of these runs.

### Runs at fixed temperatures

Independent runs began from the crystal at rest. Each settled for 10 ps and was measured for 20 ps at zero pressure, and then ran for 20 ps in its mean cell with a weak thermostat, so that the vibrations are undisturbed. The temperatures were chosen from the runs above. The enthalpy is measured from the crystal at rest, and errors are from five blocks.

| T set (K) | T found (K) | Enthalpy (meV/atom) | V (Å³/atom) | a (Å) | b (Å) | c (Å) | α (°) | β (°) | γ (°) |
| --- | --- | --- | --- | --- | --- | --- | --- | --- | --- |
| 300 | 302 | 79.6 ± 0.6 | 17.005 ± 0.004 | 9.761 ± 0.010 | 10.392 ± 0.006 | 10.656 ± 0.014 | 84.40 ± 0.07 | 74.03 ± 0.13 | 79.48 ± 0.18 |
| 450 | 450 | 119.9 ± 1.0 | 17.168 ± 0.002 | 9.786 ± 0.005 | 10.425 ± 0.006 | 10.686 ± 0.015 | 84.50 ± 0.06 | 74.37 ± 0.13 | 79.23 ± 0.05 |
| 600 | 599 | 162.1 ± 0.9 | 17.337 ± 0.003 | 9.755 ± 0.011 | 10.463 ± 0.002 | 10.811 ± 0.006 | 84.65 ± 0.08 | 73.14 ± 0.09 | 80.48 ± 0.14 |
| 725 | 724 | 198.7 ± 1.1 | 17.529 ± 0.010 | 9.815 ± 0.015 | 10.512 ± 0.010 | 10.813 ± 0.007 | 84.49 ± 0.08 | 73.21 ± 0.11 | 80.39 ± 0.11 |
| 875 | 887 | 249.5 ± 3.2 | 17.773 ± 0.016 | 9.802 ± 0.011 | 10.532 ± 0.018 | 10.974 ± 0.007 | 84.83 ± 0.23 | 72.17 ± 0.26 | 82.03 ± 0.26 |

A run that is still changing shows a drift. These are successive tenths of each measured stretch, as the enthalpy in meV per atom and V in Å³ per atom.

| Tenth | 300 K | 450 K | 600 K | 725 K | 875 K |
| --- | --- | --- | --- | --- | --- |
| 1 | 78.2, 17.021 | 117.8, 17.148 | 160.6, 17.351 | 201.4, 17.542 | 247.0, 17.754 |
| 2 | 79.1, 17.006 | 115.9, 17.172 | 158.9, 17.313 | 200.1, 17.540 | 258.7, 17.848 |
| 3 | 81.8, 17.022 | 118.7, 17.175 | 157.1, 17.331 | 202.0, 17.555 | 265.2, 17.850 |
| 4 | 80.3, 17.001 | 122.9, 17.162 | 167.6, 17.355 | 198.6, 17.563 | 255.1, 17.770 |
| 5 | 82.2, 17.010 | 123.2, 17.174 | 162.1, 17.312 | 198.0, 17.517 | 248.6, 17.766 |
| 6 | 79.6, 17.005 | 121.7, 17.173 | 161.0, 17.349 | 202.2, 17.548 | 245.6, 17.791 |
| 7 | 79.8, 16.998 | 122.1, 17.184 | 164.5, 17.348 | 197.6, 17.517 | 244.9, 17.690 |
| 8 | 77.6, 17.008 | 120.3, 17.158 | 165.8, 17.342 | 197.0, 17.486 | 240.6, 17.763 |
| 9 | 77.3, 16.981 | 118.7, 17.152 | 160.6, 17.304 | 191.5, 17.496 | 247.6, 17.764 |
| 10 | 79.6, 16.998 | 117.5, 17.185 | 163.2, 17.364 | 198.3, 17.528 | 241.8, 17.733 |

Straight lines were put through the runs at 300, 450, 600, 725 and 875 K. They take the two coldest runs, and further ones for as long as the framework stands, no element diffuses and the relaxed frame stays within 3 meV per atom of the coldest's (below). A line's slope is Σ (T − T̄) y / Σ (T − T̄)², where T is the temperature found and Σ (T − T̄)² = 208761 K². With y = ln V, the volume's expansion is 15.777/208761 = 76 ± 3 × 10⁻⁶/K. The same for a, b and c gives 8 ± 5, 24 ± 3 and 49 ± 8 × 10⁻⁶/K. With y the enthalpy in meV, the heat capacity is 60550/208761 = 0.2900 meV/K per atom, or 3.37 ± 0.05 k. The errors are from the blocks' errors, or from the points' scatter about the line where that is larger. These are means over that range with classical nuclei, and a classical harmonic crystal has exactly 3 k.

### Whether it survives

The last frame of each run was relaxed at 0 K, cell and all. A crystal that only vibrated returns to its starting energy, one that gathered defects ends above it, and an end below it is a lower structure or distortion that this box can hold. The framework counts as standing if the order's mean over the atoms is over 0.2 and some element's is over 0.3.

| T (K) | Na order | Zn order | Ag order | Au order | Hg order | Tl order | Mean order | Relaxed energy (meV/atom) | Relaxed V (Å³/atom) | Atoms off their sites |
| --- | --- | --- | --- | --- | --- | --- | --- | --- | --- | --- |
| 300 | 0.98 | 0.97 | 0.98 | 0.94 | 0.99 | 0.99 | 0.96 | 0.0 | 16.703 | 0 |
| 450 | 0.97 | 0.95 | 0.97 | 0.91 | 0.98 | 0.98 | 0.93 | 0.0 | 16.703 | 0 |
| 600 | 0.95 | 0.93 | 0.95 | 0.87 | 0.97 | 0.97 | 0.90 | 0.0 | 16.703 | 0 |
| 725 | 0.94 | 0.90 | 0.94 | 0.84 | 0.96 | 0.96 | 0.87 | 0.0 | 16.703 | 0 |
| 875 | 0.92 | 0.87 | 0.92 | 0.76 | 0.95 | 0.95 | 0.82 | 0.0 | 16.703 | 0 |

The framework stood for 50 ps at 300, 450, 600, 725 and 875 K. Relaxed at 0 K, the last frame from 300, 450, 600, 725 and 875 K returned to the starting structure. No element's own diffusion was resolved while the framework stood.

### Thermal motion

The atoms' paths were followed over the last 40 ps of each run.

The mean squared displacement of Na, in Å²:

| Time (ps) | 300 K | 450 K | 600 K | 725 K | 875 K |
| --- | --- | --- | --- | --- | --- |
| 0.05 | 0.058 | 0.083 | 0.112 | 0.134 | 0.172 |
| 0.10 | 0.059 | 0.090 | 0.128 | 0.162 | 0.222 |
| 0.15 | 0.033 | 0.053 | 0.076 | 0.099 | 0.137 |
| 0.26 | 0.073 | 0.116 | 0.166 | 0.214 | 0.285 |
| 0.46 | 0.069 | 0.102 | 0.147 | 0.192 | 0.279 |
| 0.77 | 0.078 | 0.111 | 0.156 | 0.200 | 0.308 |
| 1.33 | 0.073 | 0.107 | 0.155 | 0.201 | 0.300 |
| 2.29 | 0.066 | 0.108 | 0.153 | 0.193 | 0.279 |
| 3.98 | 0.069 | 0.106 | 0.155 | 0.195 | 0.286 |
| 6.02 | 0.074 | 0.106 | 0.151 | 0.199 | 0.289 |
| 8.01 | 0.069 | 0.107 | 0.151 | 0.193 | 0.287 |
| 10.00 | 0.069 | 0.106 | 0.152 | 0.193 | 0.297 |
| 11.98 | 0.070 | 0.102 | 0.162 | 0.197 | 0.292 |
| 13.97 | 0.075 | 0.105 | 0.147 | 0.194 | 0.278 |
| 16.01 | 0.073 | 0.106 | 0.154 | 0.199 | 0.292 |

The mean squared displacement of Zn, in Å²:

| Time (ps) | 300 K | 450 K | 600 K | 725 K | 875 K |
| --- | --- | --- | --- | --- | --- |
| 0.05 | 0.025 | 0.038 | 0.050 | 0.061 | 0.074 |
| 0.10 | 0.060 | 0.092 | 0.123 | 0.150 | 0.184 |
| 0.15 | 0.063 | 0.100 | 0.137 | 0.173 | 0.221 |
| 0.26 | 0.070 | 0.109 | 0.157 | 0.200 | 0.268 |
| 0.46 | 0.073 | 0.114 | 0.171 | 0.223 | 0.323 |
| 0.77 | 0.069 | 0.108 | 0.166 | 0.220 | 0.337 |
| 1.33 | 0.062 | 0.100 | 0.159 | 0.210 | 0.324 |
| 2.29 | 0.066 | 0.106 | 0.153 | 0.201 | 0.302 |
| 3.98 | 0.065 | 0.105 | 0.155 | 0.200 | 0.311 |
| 6.02 | 0.067 | 0.103 | 0.156 | 0.206 | 0.310 |
| 8.01 | 0.066 | 0.103 | 0.157 | 0.207 | 0.307 |
| 10.00 | 0.068 | 0.105 | 0.158 | 0.206 | 0.312 |
| 11.98 | 0.068 | 0.106 | 0.159 | 0.203 | 0.309 |
| 13.97 | 0.065 | 0.102 | 0.157 | 0.205 | 0.303 |
| 16.01 | 0.065 | 0.105 | 0.163 | 0.212 | 0.323 |

The mean squared displacement of Ag, in Å²:

| Time (ps) | 300 K | 450 K | 600 K | 725 K | 875 K |
| --- | --- | --- | --- | --- | --- |
| 0.05 | 0.016 | 0.025 | 0.033 | 0.040 | 0.048 |
| 0.10 | 0.048 | 0.073 | 0.099 | 0.120 | 0.144 |
| 0.15 | 0.068 | 0.106 | 0.143 | 0.177 | 0.216 |
| 0.26 | 0.071 | 0.111 | 0.155 | 0.201 | 0.262 |
| 0.46 | 0.069 | 0.110 | 0.163 | 0.214 | 0.307 |
| 0.77 | 0.069 | 0.105 | 0.157 | 0.210 | 0.318 |
| 1.33 | 0.062 | 0.101 | 0.156 | 0.205 | 0.305 |
| 2.29 | 0.066 | 0.104 | 0.151 | 0.194 | 0.280 |
| 3.98 | 0.067 | 0.106 | 0.153 | 0.206 | 0.299 |
| 6.02 | 0.068 | 0.104 | 0.152 | 0.203 | 0.286 |
| 8.01 | 0.061 | 0.098 | 0.158 | 0.193 | 0.293 |
| 10.00 | 0.066 | 0.109 | 0.150 | 0.192 | 0.293 |
| 11.98 | 0.066 | 0.100 | 0.156 | 0.211 | 0.313 |
| 13.97 | 0.069 | 0.103 | 0.159 | 0.196 | 0.313 |
| 16.01 | 0.066 | 0.101 | 0.159 | 0.189 | 0.295 |

The mean squared displacement of Au, in Å²:

| Time (ps) | 300 K | 450 K | 600 K | 725 K | 875 K |
| --- | --- | --- | --- | --- | --- |
| 0.05 | 0.009 | 0.014 | 0.019 | 0.023 | 0.028 |
| 0.10 | 0.032 | 0.047 | 0.063 | 0.077 | 0.093 |
| 0.15 | 0.055 | 0.083 | 0.112 | 0.138 | 0.169 |
| 0.26 | 0.084 | 0.127 | 0.178 | 0.223 | 0.283 |
| 0.46 | 0.073 | 0.116 | 0.176 | 0.234 | 0.336 |
| 0.77 | 0.070 | 0.105 | 0.160 | 0.210 | 0.324 |
| 1.33 | 0.061 | 0.096 | 0.153 | 0.203 | 0.316 |
| 2.29 | 0.063 | 0.103 | 0.149 | 0.196 | 0.295 |
| 3.98 | 0.065 | 0.101 | 0.150 | 0.197 | 0.305 |
| 6.02 | 0.067 | 0.100 | 0.153 | 0.200 | 0.299 |
| 8.01 | 0.064 | 0.100 | 0.154 | 0.201 | 0.305 |
| 10.00 | 0.065 | 0.103 | 0.151 | 0.199 | 0.304 |
| 11.98 | 0.066 | 0.100 | 0.152 | 0.200 | 0.308 |
| 13.97 | 0.067 | 0.099 | 0.151 | 0.200 | 0.298 |
| 16.01 | 0.064 | 0.102 | 0.157 | 0.205 | 0.310 |

The mean squared displacement of Hg, in Å²:

| Time (ps) | 300 K | 450 K | 600 K | 725 K | 875 K |
| --- | --- | --- | --- | --- | --- |
| 0.05 | 0.009 | 0.014 | 0.019 | 0.023 | 0.027 |
| 0.10 | 0.032 | 0.048 | 0.063 | 0.078 | 0.092 |
| 0.15 | 0.058 | 0.086 | 0.115 | 0.142 | 0.167 |
| 0.26 | 0.089 | 0.137 | 0.183 | 0.231 | 0.279 |
| 0.46 | 0.077 | 0.123 | 0.175 | 0.237 | 0.323 |
| 0.77 | 0.078 | 0.115 | 0.168 | 0.219 | 0.312 |
| 1.33 | 0.064 | 0.106 | 0.157 | 0.212 | 0.297 |
| 2.29 | 0.066 | 0.109 | 0.152 | 0.202 | 0.284 |
| 3.98 | 0.068 | 0.108 | 0.154 | 0.201 | 0.287 |
| 6.02 | 0.070 | 0.106 | 0.152 | 0.202 | 0.281 |
| 8.01 | 0.064 | 0.110 | 0.151 | 0.194 | 0.296 |
| 10.00 | 0.068 | 0.109 | 0.155 | 0.204 | 0.294 |
| 11.98 | 0.070 | 0.106 | 0.147 | 0.211 | 0.300 |
| 13.97 | 0.072 | 0.109 | 0.161 | 0.202 | 0.277 |
| 16.01 | 0.069 | 0.109 | 0.148 | 0.214 | 0.283 |

The mean squared displacement of Tl, in Å²:

| Time (ps) | 300 K | 450 K | 600 K | 725 K | 875 K |
| --- | --- | --- | --- | --- | --- |
| 0.05 | 0.009 | 0.014 | 0.018 | 0.022 | 0.026 |
| 0.10 | 0.031 | 0.047 | 0.063 | 0.077 | 0.090 |
| 0.15 | 0.056 | 0.085 | 0.113 | 0.140 | 0.165 |
| 0.26 | 0.085 | 0.132 | 0.179 | 0.225 | 0.271 |
| 0.46 | 0.079 | 0.126 | 0.185 | 0.243 | 0.319 |
| 0.77 | 0.072 | 0.110 | 0.161 | 0.218 | 0.302 |
| 1.33 | 0.064 | 0.101 | 0.154 | 0.208 | 0.300 |
| 2.29 | 0.065 | 0.111 | 0.150 | 0.204 | 0.275 |
| 3.98 | 0.066 | 0.108 | 0.152 | 0.204 | 0.295 |
| 6.02 | 0.073 | 0.105 | 0.154 | 0.200 | 0.283 |
| 8.01 | 0.064 | 0.107 | 0.148 | 0.196 | 0.294 |
| 10.00 | 0.073 | 0.105 | 0.147 | 0.200 | 0.295 |
| 11.98 | 0.068 | 0.102 | 0.153 | 0.190 | 0.288 |
| 13.97 | 0.078 | 0.105 | 0.142 | 0.181 | 0.269 |
| 16.01 | 0.069 | 0.114 | 0.154 | 0.215 | 0.271 |

U is the variance of an atom's position along one direction, for the atoms that kept to one site, with their mean position over each picosecond within 1 Å of it, and B = 8π²U is the thermal factor that diffraction would measure. Their errors are from the scatter among copies of one site, and from how far the run was off its temperature, and are doubled, since the copies don't move independently. The counts and the furthest move compare an atom's mean position in the last picosecond with that in the first, so they leave out vibration and fast turning. D is a sixth of the slope of the mean squared displacement, between a tenth and four tenths of the run. It is resolved if it's over three times its error, from resampling the atoms, and ten atoms went beyond 2 Å, or if it's over twice its error and five went beyond 6 Å. The element then diffuses if two went beyond 6 Å, and otherwise D is an upper limit. Short of that, it changes place if any atom went beyond 2 Å, and strays if over a quarter of its atoms didn't keep to one site. Otherwise it vibrates, off its site if half its atoms ended over 0.5 Å from any.

| T (K) | Element | Atoms | Kept one site | Median from a site (Å) | U (Å²) | B (Å²) | Over 2 Å | Over 6 Å | Furthest (Å) | D (cm²/s) | Verdict |
| --- | --- | --- | --- | --- | --- | --- | --- | --- | --- | --- | --- |
| 300 | Na | 32 | 32 | 0.04 | 0.0117 ± 0.0010 | 0.92 ± 0.08 | 0 | 0 | 0.1 | not resolved | vibrates |
| 300 | Zn | 96 | 96 | 0.05 | 0.0110 ± 0.0002 | 0.86 ± 0.01 | 0 | 0 | 0.1 | not resolved | vibrates |
| 300 | Ag | 24 | 24 | 0.05 | 0.0109 ± 0.0003 | 0.86 ± 0.02 | 0 | 0 | 0.2 | not resolved | vibrates |
| 300 | Au | 288 | 288 | 0.05 | 0.0108 ± 0.0001 | 0.85 ± 0.01 | 0 | 0 | 0.2 | not resolved | vibrates |
| 300 | Hg | 24 | 24 | 0.05 | 0.0114 ± 0.0003 | 0.90 ± 0.03 | 0 | 0 | 0.1 | not resolved | vibrates |
| 300 | Tl | 16 | 16 | 0.06 | 0.0112 ± 0.0004 | 0.88 ± 0.03 | 0 | 0 | 0.1 | not resolved | vibrates |
| 450 | Na | 32 | 32 | 0.05 | 0.0175 ± 0.0008 | 1.39 ± 0.06 | 0 | 0 | 0.1 | not resolved | vibrates |
| 450 | Zn | 96 | 96 | 0.06 | 0.0172 ± 0.0002 | 1.36 ± 0.01 | 0 | 0 | 0.2 | not resolved | vibrates |
| 450 | Ag | 24 | 24 | 0.06 | 0.0171 ± 0.0004 | 1.35 ± 0.03 | 0 | 0 | 0.2 | not resolved | vibrates |
| 450 | Au | 288 | 288 | 0.06 | 0.0167 ± 0.0001 | 1.32 ± 0.01 | 0 | 0 | 0.2 | not resolved | vibrates |
| 450 | Hg | 24 | 24 | 0.06 | 0.0178 ± 0.0005 | 1.40 ± 0.04 | 0 | 0 | 0.2 | not resolved | vibrates |
| 450 | Tl | 16 | 16 | 0.06 | 0.0175 ± 0.0005 | 1.39 ± 0.04 | 0 | 0 | 0.1 | not resolved | vibrates |
| 600 | Na | 32 | 32 | 0.08 | 0.0258 ± 0.0011 | 2.03 ± 0.08 | 0 | 0 | 0.2 | not resolved | vibrates |
| 600 | Zn | 96 | 96 | 0.09 | 0.0261 ± 0.0003 | 2.06 ± 0.03 | 0 | 0 | 0.2 | not resolved | vibrates |
| 600 | Ag | 24 | 24 | 0.08 | 0.0252 ± 0.0005 | 1.99 ± 0.04 | 0 | 0 | 0.2 | not resolved | vibrates |
| 600 | Au | 288 | 288 | 0.09 | 0.0254 ± 0.0002 | 2.01 ± 0.02 | 0 | 0 | 0.3 | not resolved | vibrates |
| 600 | Hg | 24 | 24 | 0.09 | 0.0258 ± 0.0006 | 2.04 ± 0.05 | 0 | 0 | 0.2 | not resolved | vibrates |
| 600 | Tl | 16 | 16 | 0.08 | 0.0257 ± 0.0009 | 2.03 ± 0.07 | 0 | 0 | 0.2 | not resolved | vibrates |
| 725 | Na | 32 | 32 | 0.10 | 0.0330 ± 0.0018 | 2.60 ± 0.14 | 0 | 0 | 0.2 | not resolved | vibrates |
| 725 | Zn | 96 | 96 | 0.11 | 0.0343 ± 0.0004 | 2.71 ± 0.03 | 0 | 0 | 0.4 | not resolved | vibrates |
| 725 | Ag | 24 | 24 | 0.10 | 0.0333 ± 0.0008 | 2.63 ± 0.06 | 0 | 0 | 0.4 | not resolved | vibrates |
| 725 | Au | 288 | 288 | 0.11 | 0.0335 ± 0.0003 | 2.64 ± 0.02 | 0 | 0 | 0.4 | not resolved | vibrates |
| 725 | Hg | 24 | 24 | 0.12 | 0.0340 ± 0.0010 | 2.68 ± 0.08 | 0 | 0 | 0.4 | not resolved | vibrates |
| 725 | Tl | 16 | 16 | 0.11 | 0.0340 ± 0.0009 | 2.69 ± 0.07 | 0 | 0 | 0.3 | not resolved | vibrates |
| 875 | Na | 32 | 32 | 0.11 | 0.0478 ± 0.0020 | 3.77 ± 0.16 | 0 | 0 | 0.4 | not resolved | vibrates |
| 875 | Zn | 96 | 96 | 0.13 | 0.0515 ± 0.0016 | 4.06 ± 0.12 | 0 | 0 | 0.4 | not resolved | vibrates |
| 875 | Ag | 24 | 24 | 0.12 | 0.0483 ± 0.0017 | 3.82 ± 0.13 | 0 | 0 | 0.4 | not resolved | vibrates |
| 875 | Au | 288 | 288 | 0.13 | 0.0501 ± 0.0014 | 3.96 ± 0.11 | 0 | 0 | 0.6 | not resolved | vibrates |
| 875 | Hg | 24 | 24 | 0.11 | 0.0478 ± 0.0017 | 3.78 ± 0.14 | 0 | 0 | 0.4 | not resolved | vibrates |
| 875 | Tl | 16 | 16 | 0.15 | 0.0473 ± 0.0020 | 3.73 ± 0.16 | 0 | 0 | 0.5 | not resolved | vibrates |

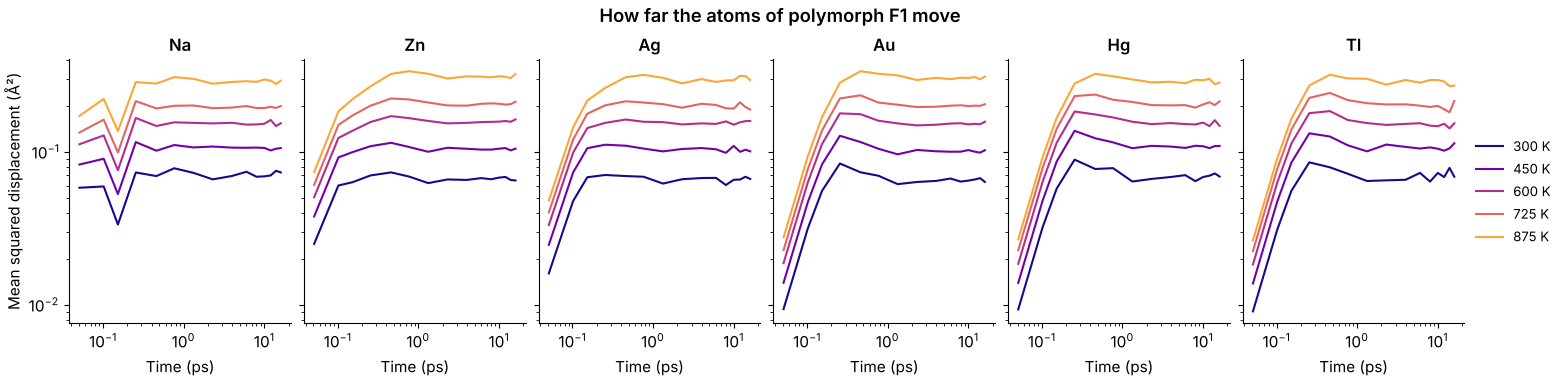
Each element's mean squared displacement against time in polymorph F1, with no defects put in. A level line is bounded motion, such as vibration or a group's turning, and one that keeps rising is hopping, diffusion or the sliding of layers or chains.

### Radial distributions

g(r) is the density of one element's atoms at a distance r from another's, over their mean density. It was gathered in the mean cell in steps of 0.05 Å, and is printed in steps of 0.1 Å from the first that isn't empty.

At 300 K:

| r (Å) | Na–Na | Na–Zn | Na–Ag | Na–Au | Na–Hg | Na–Tl | Zn–Zn | Zn–Ag | Zn–Au | Zn–Hg | Zn–Tl | Ag–Ag | Ag–Au | Ag–Hg | Ag–Tl | Au–Au | Au–Hg | Au–Tl | Hg–Hg | Hg–Tl | Tl–Tl |
| --- | --- | --- | --- | --- | --- | --- | --- | --- | --- | --- | --- | --- | --- | --- | --- | --- | --- | --- | --- | --- | --- |
| 2.45 | 0 | 0 | 0 | 0 | 0 | 0 | 0 | 0 | 0.24 | 0 | 0 | 0 | 0 | 0 | 0 | 0 | 0 | 0 | 0 | 0 | 0 |
| 2.55 | 0 | 0 | 0.24 | 0.02 | 0 | 0 | 0.03 | 0 | 2.91 | 0 | 0 | 0 | 0.01 | 0.14 | 0 | 0 | 0 | 0 | 0 | 0 | 0 |
| 2.65 | 0 | 0 | 0.81 | 0.22 | 0.80 | 0.62 | 0.29 | 0 | 8.21 | 0 | 0 | 0.91 | 0.37 | 2.14 | 0.14 | 0.20 | 0.13 | 0.07 | 0 | 0 | 0 |
| 2.75 | 0 | 0 | 2.67 | 1.69 | 4.39 | 4.41 | 1.41 | 0 | 8.42 | 0 | 0 | 5.50 | 2.73 | 8.97 | 1.04 | 1.96 | 1.59 | 1.08 | 0 | 0 | 0 |
| 2.85 | 0 | 0 | 2.85 | 4.76 | 13.98 | 15.20 | 3.63 | 0 | 4.65 | 0 | 0 | 13.51 | 5.96 | 7.91 | 5.49 | 4.93 | 4.88 | 4.07 | 0 | 0 | 0 |
| 2.95 | 0 | 0 | 1.46 | 6.19 | 18.69 | 15.32 | 4.56 | 0 | 1.81 | 0 | 0 | 13.70 | 6.21 | 3.23 | 11.11 | 4.90 | 6.72 | 6.32 | 0 | 0 | 0 |
| 3.05 | 0 | 0 | 0.41 | 5.18 | 11.29 | 8.63 | 3.97 | 0 | 0.61 | 0 | 0 | 6.85 | 4.32 | 0.40 | 7.92 | 2.74 | 5.16 | 5.29 | 0 | 0 | 0 |
| 3.15 | 0 | 0 | 0.07 | 2.78 | 4.20 | 2.47 | 2.42 | 0 | 0.18 | 0 | 0 | 1.63 | 2.29 | 0.05 | 3.72 | 1.14 | 2.74 | 3.32 | 0 | 0 | 0 |
| 3.25 | 0 | 0.01 | 0 | 1.34 | 1.05 | 0.57 | 1.86 | 0 | 0.03 | 0 | 0.01 | 0.35 | 0.91 | 0 | 0.82 | 0.41 | 1.09 | 1.55 | 0 | 0 | 0 |
| 3.35 | 0 | 0.03 | 0 | 0.43 | 0.06 | 0.05 | 1.60 | 0.01 | 0.01 | 0.02 | 0.03 | 0 | 0.31 | 0 | 0.12 | 0.18 | 0.37 | 0.51 | 0 | 0 | 0 |
| 3.45 | 0 | 0.17 | 0 | 0.08 | 0 | 0.02 | 1.14 | 0.09 | 0 | 0.09 | 0.11 | 0 | 0.08 | 0 | 0 | 0.10 | 0.07 | 0.12 | 0 | 0 | 0 |
| 3.55 | 0.02 | 0.40 | 0 | 0.02 | 0 | 0 | 0.51 | 0.40 | 0 | 0.28 | 0.36 | 0 | 0.02 | 0 | 0 | 0.15 | 0.02 | 0.04 | 0 | 0.03 | 0 |
| 3.65 | 0.02 | 0.92 | 0.06 | 0 | 0 | 0 | 0.15 | 0.81 | 0 | 0.79 | 0.92 | 0 | 0 | 0.02 | 0 | 0.25 | 0 | 0.01 | 0 | 0.08 | 0 |
| 3.75 | 0.15 | 1.58 | 0.47 | 0.01 | 0 | 0 | 0.03 | 1.56 | 0.02 | 1.57 | 1.74 | 0 | 0.01 | 0.18 | 0 | 0.38 | 0 | 0 | 0 | 0.61 | 0 |
| 3.85 | 0.49 | 1.96 | 1.54 | 0.04 | 0 | 0 | 0 | 2.05 | 0.10 | 2.31 | 1.78 | 0 | 0.02 | 0.54 | 0 | 0.47 | 0.03 | 0.02 | 0 | 1.88 | 0 |
| 3.95 | 1.77 | 1.97 | 2.55 | 0.15 | 0 | 0 | 0.01 | 2.00 | 0.30 | 2.02 | 1.90 | 0 | 0.11 | 1.56 | 0 | 0.67 | 0.13 | 0.17 | 0 | 4.81 | 0 |
| 4.05 | 2.92 | 1.18 | 4.16 | 0.36 | 0 | 0 | 0.04 | 1.33 | 0.62 | 1.21 | 1.23 | 0 | 0.32 | 2.90 | 0 | 1.02 | 0.36 | 0.35 | 0 | 7.86 | 0 |
| 4.15 | 3.13 | 0.58 | 3.58 | 0.64 | 0 | 0 | 0.24 | 0.50 | 0.74 | 0.55 | 0.67 | 0 | 0.62 | 2.86 | 0 | 1.21 | 0.66 | 0.69 | 0 | 8.41 | 0 |
| 4.25 | 2.37 | 0.20 | 2.51 | 0.68 | 0 | 0 | 0.66 | 0.20 | 0.53 | 0.13 | 0.17 | 0 | 0.69 | 1.81 | 0 | 1.07 | 0.68 | 0.65 | 0 | 5.54 | 0 |
| 4.35 | 0.86 | 0.03 | 1.06 | 0.42 | 0 | 0 | 1.49 | 0.04 | 0.25 | 0.04 | 0.09 | 0 | 0.46 | 0.59 | 0 | 0.86 | 0.44 | 0.46 | 0 | 2.16 | 0 |
| 4.45 | 0.18 | 0.07 | 0.25 | 0.19 | 0 | 0 | 2.10 | 0.07 | 0.12 | 0.08 | 0.09 | 0 | 0.23 | 0.17 | 0 | 0.77 | 0.18 | 0.15 | 0 | 0.58 | 0 |
| 4.55 | 0.05 | 0.33 | 0.01 | 0.07 | 0 | 0.01 | 1.88 | 0.34 | 0.22 | 0.35 | 0.41 | 0 | 0.08 | 0.06 | 0 | 0.71 | 0.07 | 0.06 | 0 | 0.10 | 0 |
| 4.65 | 0.01 | 1.25 | 0.01 | 0.15 | 0 | 0 | 1.72 | 1.31 | 0.53 | 1.30 | 1.42 | 0 | 0.13 | 0 | 0 | 0.68 | 0.14 | 0.11 | 0 | 0 | 0 |
| 4.75 | 0 | 3.31 | 0.02 | 0.44 | 0 | 0.07 | 1.77 | 3.41 | 1.07 | 3.07 | 3.15 | 0 | 0.44 | 0.09 | 0 | 0.76 | 0.50 | 0.45 | 0 | 0.06 | 0 |
| 4.85 | 0.04 | 5.14 | 0.28 | 1.17 | 0.03 | 0.24 | 1.56 | 5.27 | 1.88 | 5.36 | 5.19 | 0 | 1.40 | 0.49 | 0 | 1.06 | 1.24 | 1.19 | 0 | 0.26 | 0 |
| 4.95 | 0.24 | 5.77 | 1.08 | 2.07 | 0.18 | 0.84 | 0.87 | 5.67 | 2.54 | 5.79 | 5.54 | 0 | 2.47 | 1.23 | 0 | 1.73 | 2.16 | 2.18 | 0 | 0.73 | 0 |
| 5.05 | 0.65 | 3.94 | 1.89 | 2.77 | 0.49 | 1.72 | 0.32 | 3.93 | 2.59 | 4.00 | 3.86 | 0 | 2.85 | 2.30 | 0 | 2.31 | 2.80 | 3.00 | 0 | 2.16 | 0 |
| 5.15 | 0.99 | 1.88 | 2.13 | 2.58 | 0.73 | 2.09 | 0.07 | 1.70 | 1.92 | 1.79 | 1.94 | 0 | 2.49 | 2.75 | 0 | 2.32 | 2.58 | 2.63 | 0 | 3.06 | 0 |
| 5.25 | 0.88 | 0.54 | 1.55 | 1.81 | 0.62 | 1.51 | 0.01 | 0.55 | 1.11 | 0.51 | 0.61 | 0 | 1.51 | 2.27 | 0 | 1.82 | 1.68 | 1.71 | 0 | 2.11 | 0 |
| 5.35 | 0.62 | 0.13 | 0.64 | 0.87 | 0.34 | 0.74 | 0 | 0.15 | 0.62 | 0.14 | 0.15 | 0 | 0.70 | 0.77 | 0 | 1.33 | 0.80 | 0.71 | 0.02 | 1.28 | 0 |
| 5.45 | 0.25 | 0.21 | 0.11 | 0.32 | 0.09 | 0.33 | 0 | 0.27 | 0.66 | 0.21 | 0.13 | 0.05 | 0.34 | 0.32 | 0.01 | 0.88 | 0.33 | 0.28 | 0 | 0.34 | 0 |
| 5.55 | 0.15 | 0.71 | 0.01 | 0.36 | 0.02 | 0.08 | 0.03 | 0.91 | 0.92 | 0.80 | 0.66 | 0.18 | 0.43 | 0.02 | 0.06 | 0.53 | 0.38 | 0.36 | 0.09 | 0.12 | 0 |
| 5.65 | 0.38 | 1.57 | 0.06 | 0.85 | 0.01 | 0 | 0.20 | 1.74 | 0.94 | 1.66 | 1.61 | 0.76 | 1.04 | 0.01 | 0.40 | 0.39 | 0.96 | 0.82 | 0.59 | 0.02 | 0.13 |
| 5.75 | 1.24 | 2.12 | 0.40 | 1.49 | 0 | 0 | 0.57 | 2.29 | 0.64 | 2.35 | 2.13 | 1.18 | 1.63 | 0 | 1.28 | 0.55 | 1.53 | 1.50 | 2.49 | 0 | 0.94 |
| 5.85 | 2.33 | 1.99 | 0.79 | 1.79 | 0 | 0 | 0.98 | 1.72 | 0.40 | 1.69 | 1.99 | 1.56 | 1.70 | 0 | 2.14 | 0.85 | 1.78 | 1.76 | 3.79 | 0 | 2.72 |
| 5.95 | 2.27 | 1.09 | 1.14 | 1.61 | 0 | 0 | 1.01 | 0.83 | 0.35 | 0.99 | 1.07 | 1.01 | 1.42 | 0 | 2.22 | 1.01 | 1.53 | 1.61 | 4.20 | 0 | 3.46 |

At 450 K:

| r (Å) | Na–Na | Na–Zn | Na–Ag | Na–Au | Na–Hg | Na–Tl | Zn–Zn | Zn–Ag | Zn–Au | Zn–Hg | Zn–Tl | Ag–Ag | Ag–Au | Ag–Hg | Ag–Tl | Au–Au | Au–Hg | Au–Tl | Hg–Hg | Hg–Tl | Tl–Tl |
| --- | --- | --- | --- | --- | --- | --- | --- | --- | --- | --- | --- | --- | --- | --- | --- | --- | --- | --- | --- | --- | --- |
| 2.35 | 0 | 0 | 0 | 0 | 0 | 0 | 0 | 0 | 0.02 | 0 | 0 | 0 | 0 | 0 | 0 | 0 | 0 | 0 | 0 | 0 | 0 |
| 2.45 | 0 | 0 | 0.03 | 0 | 0 | 0 | 0.01 | 0 | 0.64 | 0 | 0 | 0 | 0 | 0 | 0 | 0 | 0 | 0 | 0 | 0 | 0 |
| 2.55 | 0 | 0 | 0.27 | 0.04 | 0.08 | 0.04 | 0.14 | 0 | 3.52 | 0 | 0 | 0.14 | 0.03 | 0.35 | 0 | 0.02 | 0.02 | 0 | 0 | 0 | 0 |
| 2.65 | 0 | 0 | 1.28 | 0.45 | 0.79 | 1.07 | 0.58 | 0 | 7.05 | 0 | 0 | 1.64 | 0.77 | 3.12 | 0.29 | 0.47 | 0.29 | 0.21 | 0 | 0 | 0 |
| 2.75 | 0 | 0 | 1.71 | 2.10 | 6.20 | 4.92 | 1.92 | 0 | 7.35 | 0 | 0 | 6.48 | 3.01 | 7.53 | 2.39 | 2.33 | 1.96 | 1.54 | 0 | 0 | 0 |
| 2.85 | 0 | 0 | 2.73 | 4.29 | 13.41 | 11.83 | 3.36 | 0 | 4.75 | 0 | 0 | 12.76 | 5.35 | 6.94 | 6.76 | 4.38 | 4.74 | 3.93 | 0 | 0 | 0 |
| 2.95 | 0 | 0 | 1.36 | 5.48 | 16.20 | 14.71 | 4.06 | 0 | 2.33 | 0 | 0 | 11.38 | 5.38 | 3.52 | 7.87 | 4.21 | 5.67 | 5.24 | 0 | 0 | 0 |
| 3.05 | 0 | 0 | 0.83 | 4.60 | 10.86 | 9.65 | 3.66 | 0 | 0.93 | 0 | 0 | 6.83 | 4.13 | 1.33 | 7.49 | 2.74 | 4.64 | 4.86 | 0 | 0 | 0 |
| 3.15 | 0 | 0 | 0.20 | 3.12 | 5.15 | 3.69 | 2.48 | 0 | 0.38 | 0 | 0 | 2.68 | 2.49 | 0.12 | 4.09 | 1.37 | 2.95 | 3.31 | 0 | 0 | 0 |
| 3.25 | 0 | 0.01 | 0.08 | 1.65 | 1.78 | 1.09 | 1.94 | 0.02 | 0.12 | 0.01 | 0.02 | 0.71 | 1.28 | 0.02 | 1.43 | 0.64 | 1.47 | 1.97 | 0 | 0 | 0 |
| 3.35 | 0 | 0.07 | 0 | 0.69 | 0.41 | 0.21 | 1.46 | 0.05 | 0.03 | 0.06 | 0.05 | 0.25 | 0.57 | 0 | 0.28 | 0.29 | 0.68 | 0.78 | 0 | 0 | 0 |
| 3.45 | 0.02 | 0.18 | 0.03 | 0.26 | 0.01 | 0.07 | 1.09 | 0.13 | 0.01 | 0.15 | 0.18 | 0 | 0.19 | 0.02 | 0.12 | 0.17 | 0.28 | 0.34 | 0 | 0 | 0 |
| 3.55 | 0 | 0.42 | 0.10 | 0.08 | 0 | 0 | 0.68 | 0.38 | 0 | 0.44 | 0.41 | 0 | 0.07 | 0 | 0 | 0.18 | 0.07 | 0.14 | 0 | 0.14 | 0 |
| 3.65 | 0.08 | 0.89 | 0.29 | 0.02 | 0 | 0 | 0.28 | 0.77 | 0.01 | 0.74 | 0.89 | 0 | 0.01 | 0.14 | 0 | 0.24 | 0.02 | 0.03 | 0 | 0.39 | 0 |
| 3.75 | 0.24 | 1.38 | 1.04 | 0.04 | 0 | 0 | 0.11 | 1.28 | 0.05 | 1.42 | 1.33 | 0 | 0.02 | 0.23 | 0 | 0.36 | 0.03 | 0.04 | 0 | 0.86 | 0 |
| 3.85 | 0.74 | 1.63 | 1.37 | 0.09 | 0 | 0 | 0.03 | 1.86 | 0.15 | 1.65 | 1.70 | 0 | 0.07 | 0.86 | 0 | 0.50 | 0.07 | 0.08 | 0 | 2.84 | 0 |
| 3.95 | 1.51 | 1.73 | 2.40 | 0.21 | 0 | 0 | 0.03 | 1.65 | 0.34 | 1.80 | 1.60 | 0 | 0.18 | 1.78 | 0 | 0.71 | 0.18 | 0.22 | 0 | 4.89 | 0 |
| 4.05 | 2.82 | 1.29 | 3.14 | 0.37 | 0 | 0 | 0.11 | 1.42 | 0.53 | 1.28 | 1.26 | 0 | 0.35 | 2.36 | 0 | 0.94 | 0.39 | 0.33 | 0 | 6.89 | 0 |
| 4.15 | 2.32 | 0.88 | 3.10 | 0.55 | 0 | 0 | 0.35 | 0.84 | 0.60 | 0.79 | 0.84 | 0 | 0.49 | 2.30 | 0 | 1.09 | 0.55 | 0.58 | 0 | 6.29 | 0 |
| 4.25 | 2.26 | 0.33 | 2.43 | 0.56 | 0 | 0 | 0.87 | 0.40 | 0.50 | 0.45 | 0.45 | 0 | 0.58 | 1.64 | 0 | 1.04 | 0.52 | 0.55 | 0 | 4.93 | 0 |
| 4.35 | 1.22 | 0.17 | 1.51 | 0.40 | 0 | 0 | 1.37 | 0.15 | 0.32 | 0.18 | 0.25 | 0 | 0.46 | 1.01 | 0 | 0.89 | 0.46 | 0.47 | 0 | 3.08 | 0 |
| 4.45 | 0.48 | 0.16 | 0.59 | 0.24 | 0 | 0 | 1.67 | 0.11 | 0.22 | 0.18 | 0.26 | 0 | 0.25 | 0.39 | 0 | 0.77 | 0.24 | 0.20 | 0 | 1.34 | 0 |
| 4.55 | 0.29 | 0.47 | 0.27 | 0.15 | 0.01 | 0 | 1.79 | 0.54 | 0.28 | 0.55 | 0.61 | 0 | 0.16 | 0.09 | 0 | 0.73 | 0.17 | 0.12 | 0 | 0.52 | 0 |
| 4.65 | 0.04 | 1.44 | 0.06 | 0.24 | 0.02 | 0.01 | 1.80 | 1.52 | 0.60 | 1.50 | 1.61 | 0 | 0.22 | 0.10 | 0 | 0.72 | 0.26 | 0.23 | 0 | 0.18 | 0 |
| 4.75 | 0.03 | 3.04 | 0.21 | 0.54 | 0.02 | 0.13 | 1.63 | 3.08 | 1.15 | 2.90 | 2.97 | 0 | 0.64 | 0.23 | 0 | 0.84 | 0.61 | 0.54 | 0 | 0.18 | 0 |
| 4.85 | 0.08 | 4.54 | 0.55 | 1.16 | 0.07 | 0.46 | 1.38 | 4.58 | 1.83 | 4.34 | 4.10 | 0 | 1.40 | 0.65 | 0 | 1.15 | 1.25 | 1.24 | 0 | 0.37 | 0 |
| 4.95 | 0.35 | 4.73 | 1.08 | 1.88 | 0.30 | 0.80 | 0.93 | 4.90 | 2.30 | 4.78 | 4.60 | 0 | 2.10 | 1.24 | 0 | 1.65 | 2.00 | 2.05 | 0 | 0.97 | 0 |
| 5.05 | 0.60 | 4.00 | 1.48 | 2.36 | 0.31 | 1.44 | 0.54 | 3.74 | 2.28 | 4.12 | 3.90 | 0 | 2.52 | 2.08 | 0 | 2.07 | 2.42 | 2.47 | 0 | 1.78 | 0 |
| 5.15 | 0.80 | 2.43 | 1.76 | 2.42 | 0.54 | 1.60 | 0.21 | 2.36 | 1.86 | 2.44 | 2.55 | 0 | 2.34 | 2.00 | 0 | 2.12 | 2.28 | 2.36 | 0 | 2.30 | 0 |
| 5.25 | 0.71 | 1.11 | 1.46 | 1.82 | 0.57 | 1.55 | 0.08 | 1.13 | 1.27 | 1.08 | 1.18 | 0.02 | 1.60 | 1.90 | 0 | 1.82 | 1.73 | 1.75 | 0 | 2.10 | 0 |
| 5.35 | 0.70 | 0.45 | 0.74 | 1.11 | 0.37 | 0.97 | 0.02 | 0.49 | 0.84 | 0.53 | 0.54 | 0 | 0.95 | 1.22 | 0 | 1.40 | 1.01 | 1.03 | 0.02 | 1.20 | 0 |
| 5.45 | 0.36 | 0.36 | 0.37 | 0.55 | 0.18 | 0.49 | 0.03 | 0.49 | 0.76 | 0.45 | 0.38 | 0.06 | 0.54 | 0.64 | 0.03 | 0.99 | 0.62 | 0.53 | 0.06 | 0.80 | 0 |
| 5.55 | 0.20 | 0.72 | 0.13 | 0.52 | 0.11 | 0.14 | 0.10 | 0.82 | 0.85 | 0.84 | 0.78 | 0.44 | 0.59 | 0.19 | 0.18 | 0.67 | 0.57 | 0.51 | 0.30 | 0.28 | 0 |
| 5.65 | 0.67 | 1.35 | 0.11 | 0.80 | 0.03 | 0.08 | 0.30 | 1.47 | 0.82 | 1.42 | 1.26 | 0.77 | 0.93 | 0.07 | 0.60 | 0.56 | 0.85 | 0.86 | 1.01 | 0.12 | 0.46 |
| 5.75 | 1.22 | 1.78 | 0.43 | 1.29 | 0.01 | 0.02 | 0.55 | 1.89 | 0.68 | 1.73 | 1.83 | 1.39 | 1.31 | 0.01 | 1.35 | 0.61 | 1.31 | 1.29 | 2.40 | 0.03 | 1.14 |
| 5.85 | 1.96 | 1.74 | 0.73 | 1.57 | 0 | 0 | 0.84 | 1.51 | 0.49 | 1.59 | 1.63 | 1.02 | 1.55 | 0 | 2.10 | 0.76 | 1.47 | 1.46 | 3.53 | 0 | 2.23 |
| 5.95 | 2.23 | 1.25 | 0.96 | 1.56 | 0 | 0.02 | 0.92 | 1.12 | 0.41 | 1.17 | 1.22 | 0.84 | 1.39 | 0.02 | 1.75 | 0.84 | 1.49 | 1.42 | 3.71 | 0 | 2.65 |

At 600 K:

| r (Å) | Na–Na | Na–Zn | Na–Ag | Na–Au | Na–Hg | Na–Tl | Zn–Zn | Zn–Ag | Zn–Au | Zn–Hg | Zn–Tl | Ag–Ag | Ag–Au | Ag–Hg | Ag–Tl | Au–Au | Au–Hg | Au–Tl | Hg–Hg | Hg–Tl | Tl–Tl |
| --- | --- | --- | --- | --- | --- | --- | --- | --- | --- | --- | --- | --- | --- | --- | --- | --- | --- | --- | --- | --- | --- |
| 2.25 | 0 | 0 | 0 | 0 | 0 | 0 | 0 | 0 | 0.01 | 0 | 0 | 0 | 0 | 0 | 0 | 0 | 0 | 0 | 0 | 0 | 0 |
| 2.35 | 0 | 0 | 0 | 0 | 0 | 0 | 0.02 | 0 | 0.10 | 0 | 0 | 0 | 0 | 0 | 0 | 0 | 0 | 0 | 0 | 0 | 0 |
| 2.45 | 0 | 0 | 0.03 | 0.01 | 0 | 0.04 | 0.03 | 0 | 1.17 | 0 | 0 | 0 | 0.02 | 0.04 | 0 | 0 | 0 | 0 | 0 | 0 | 0 |
| 2.55 | 0 | 0 | 0.22 | 0.16 | 0.24 | 0.24 | 0.18 | 0 | 4.05 | 0 | 0 | 0.21 | 0.19 | 0.68 | 0 | 0.08 | 0.07 | 0.05 | 0 | 0 | 0 |
| 2.65 | 0 | 0 | 1.59 | 0.80 | 1.59 | 0.86 | 0.61 | 0 | 6.47 | 0 | 0 | 1.19 | 1.16 | 2.49 | 0.65 | 0.77 | 0.63 | 0.43 | 0 | 0 | 0 |
| 2.75 | 0 | 0 | 1.99 | 2.36 | 4.21 | 5.39 | 1.34 | 0 | 6.35 | 0 | 0 | 5.25 | 3.42 | 6.18 | 2.13 | 2.37 | 2.56 | 1.93 | 0 | 0 | 0 |
| 2.85 | 0 | 0 | 2.19 | 4.19 | 9.15 | 9.57 | 2.53 | 0 | 4.39 | 0 | 0 | 7.72 | 5.07 | 6.80 | 4.50 | 3.65 | 4.53 | 3.73 | 0 | 0 | 0 |
| 2.95 | 0 | 0.01 | 1.55 | 4.80 | 12.78 | 11.56 | 3.42 | 0 | 2.49 | 0.01 | 0 | 11.42 | 4.91 | 4.34 | 6.18 | 3.64 | 5.09 | 4.90 | 0 | 0 | 0 |
| 3.05 | 0 | 0.01 | 0.61 | 4.21 | 11.69 | 8.84 | 3.33 | 0.01 | 1.26 | 0 | 0 | 7.43 | 3.76 | 1.75 | 6.35 | 2.66 | 4.20 | 4.44 | 0 | 0 | 0 |
| 3.15 | 0 | 0.07 | 0.23 | 3.02 | 7.34 | 5.68 | 3.27 | 0.02 | 0.60 | 0.02 | 0.02 | 4.56 | 2.43 | 0.45 | 5.11 | 1.65 | 2.73 | 3.14 | 0 | 0 | 0 |
| 3.25 | 0 | 0.10 | 0.17 | 1.85 | 3.95 | 2.68 | 2.21 | 0.11 | 0.26 | 0.09 | 0.06 | 2.45 | 1.39 | 0.11 | 2.60 | 0.94 | 1.77 | 1.99 | 0 | 0 | 0 |
| 3.35 | 0 | 0.35 | 0.02 | 0.92 | 1.84 | 1.19 | 1.70 | 0.21 | 0.11 | 0.19 | 0.23 | 0.79 | 0.68 | 0.02 | 1.60 | 0.54 | 0.84 | 1.06 | 0 | 0.06 | 0 |
| 3.45 | 0.02 | 0.55 | 0.03 | 0.40 | 0.51 | 0.42 | 1.22 | 0.45 | 0.04 | 0.42 | 0.50 | 0.47 | 0.34 | 0.02 | 0.65 | 0.37 | 0.37 | 0.51 | 0 | 0 | 0 |
| 3.55 | 0.04 | 0.74 | 0.11 | 0.16 | 0.13 | 0.13 | 0.78 | 0.80 | 0.02 | 0.72 | 0.87 | 0.11 | 0.11 | 0.06 | 0.14 | 0.28 | 0.15 | 0.22 | 0 | 0.11 | 0 |
| 3.65 | 0.08 | 1.12 | 0.18 | 0.07 | 0.07 | 0.02 | 0.40 | 1.10 | 0.03 | 1.20 | 1.11 | 0.04 | 0.05 | 0.16 | 0 | 0.32 | 0.06 | 0.11 | 0 | 0.50 | 0 |
| 3.75 | 0.22 | 1.46 | 0.82 | 0.05 | 0 | 0 | 0.25 | 1.51 | 0.06 | 1.45 | 1.28 | 0 | 0.05 | 0.35 | 0 | 0.35 | 0.05 | 0.06 | 0 | 0.90 | 0 |
| 3.85 | 0.83 | 1.40 | 1.21 | 0.09 | 0 | 0 | 0.10 | 1.39 | 0.14 | 1.56 | 1.52 | 0 | 0.06 | 0.74 | 0 | 0.46 | 0.08 | 0.06 | 0 | 2.14 | 0 |
| 3.95 | 1.32 | 1.37 | 1.89 | 0.18 | 0 | 0 | 0.10 | 1.36 | 0.26 | 1.49 | 1.37 | 0 | 0.12 | 1.55 | 0 | 0.60 | 0.16 | 0.16 | 0 | 3.65 | 0 |
| 4.05 | 1.70 | 0.97 | 2.50 | 0.32 | 0 | 0 | 0.14 | 1.04 | 0.38 | 1.03 | 1.02 | 0 | 0.25 | 1.58 | 0 | 0.79 | 0.29 | 0.32 | 0 | 4.88 | 0 |
| 4.15 | 2.13 | 0.72 | 2.85 | 0.39 | 0 | 0 | 0.34 | 0.72 | 0.48 | 0.66 | 0.69 | 0 | 0.38 | 2.15 | 0 | 0.92 | 0.41 | 0.40 | 0 | 5.58 | 0 |
| 4.25 | 1.87 | 0.36 | 2.59 | 0.46 | 0 | 0 | 0.65 | 0.45 | 0.49 | 0.36 | 0.52 | 0 | 0.43 | 1.73 | 0 | 1.03 | 0.45 | 0.42 | 0 | 5.44 | 0 |
| 4.35 | 1.79 | 0.28 | 1.89 | 0.44 | 0 | 0 | 1.16 | 0.29 | 0.45 | 0.25 | 0.33 | 0 | 0.46 | 1.09 | 0 | 1.02 | 0.50 | 0.45 | 0 | 4.63 | 0 |
| 4.45 | 0.84 | 0.47 | 1.02 | 0.32 | 0 | 0 | 1.40 | 0.51 | 0.42 | 0.45 | 0.54 | 0 | 0.38 | 0.83 | 0 | 0.93 | 0.35 | 0.35 | 0 | 2.22 | 0 |
| 4.55 | 0.64 | 1.07 | 0.66 | 0.30 | 0 | 0 | 1.77 | 1.01 | 0.46 | 0.91 | 1.00 | 0 | 0.35 | 0.35 | 0 | 0.85 | 0.28 | 0.31 | 0 | 1.06 | 0 |
| 4.65 | 0.24 | 1.96 | 0.20 | 0.38 | 0.02 | 0.04 | 1.79 | 1.97 | 0.65 | 1.97 | 1.97 | 0 | 0.40 | 0.16 | 0 | 0.80 | 0.39 | 0.35 | 0 | 0.57 | 0 |
| 4.75 | 0.20 | 3.01 | 0.35 | 0.62 | 0.02 | 0.19 | 1.63 | 2.96 | 0.96 | 3.03 | 2.92 | 0 | 0.75 | 0.31 | 0 | 0.87 | 0.65 | 0.64 | 0 | 0.33 | 0 |
| 4.85 | 0.16 | 3.90 | 0.59 | 1.04 | 0.10 | 0.40 | 1.40 | 4.00 | 1.38 | 4.02 | 3.86 | 0 | 1.21 | 0.49 | 0 | 1.14 | 1.09 | 1.05 | 0 | 0.37 | 0 |
| 4.95 | 0.34 | 4.06 | 1.00 | 1.56 | 0.24 | 0.95 | 1.03 | 4.11 | 1.82 | 4.20 | 3.95 | 0 | 1.69 | 1.12 | 0 | 1.48 | 1.65 | 1.66 | 0 | 1.03 | 0 |
| 5.05 | 0.56 | 3.39 | 1.41 | 1.88 | 0.32 | 1.23 | 0.65 | 3.30 | 2.01 | 3.37 | 3.36 | 0 | 2.04 | 1.75 | 0 | 1.81 | 1.89 | 2.02 | 0 | 1.57 | 0 |
| 5.15 | 0.65 | 2.44 | 1.45 | 1.99 | 0.60 | 1.53 | 0.39 | 2.47 | 1.88 | 2.36 | 2.35 | 0 | 2.07 | 2.08 | 0 | 1.92 | 2.05 | 2.10 | 0 | 1.98 | 0 |
| 5.25 | 0.75 | 1.39 | 1.33 | 1.85 | 0.49 | 1.23 | 0.18 | 1.38 | 1.54 | 1.38 | 1.38 | 0.02 | 1.74 | 1.68 | 0 | 1.79 | 1.79 | 1.76 | 0 | 1.82 | 0 |
| 5.35 | 0.58 | 0.78 | 0.85 | 1.43 | 0.39 | 1.05 | 0.08 | 0.79 | 1.23 | 0.81 | 0.95 | 0 | 1.29 | 1.31 | 0 | 1.49 | 1.37 | 1.37 | 0 | 1.56 | 0 |
| 5.45 | 0.39 | 0.68 | 0.47 | 1.13 | 0.18 | 0.51 | 0.05 | 0.90 | 1.03 | 0.78 | 0.76 | 0.08 | 1.03 | 0.79 | 0.04 | 1.11 | 1.08 | 1.05 | 0.06 | 0.95 | 0 |
| 5.55 | 0.29 | 0.89 | 0.33 | 0.96 | 0.11 | 0.34 | 0.08 | 1.12 | 0.93 | 0.99 | 0.84 | 0.11 | 1.00 | 0.48 | 0.07 | 0.80 | 0.99 | 0.92 | 0.21 | 0.41 | 0.07 |
| 5.65 | 0.28 | 1.27 | 0.21 | 1.20 | 0.04 | 0.18 | 0.17 | 1.43 | 0.83 | 1.34 | 1.37 | 0.50 | 1.19 | 0.15 | 0.37 | 0.65 | 1.20 | 1.13 | 0.64 | 0.21 | 0.13 |
| 5.75 | 0.78 | 1.61 | 0.21 | 1.36 | 0.02 | 0.05 | 0.31 | 1.44 | 0.71 | 1.60 | 1.52 | 0.72 | 1.42 | 0.03 | 0.70 | 0.65 | 1.36 | 1.38 | 0.92 | 0.02 | 0.51 |
| 5.85 | 1.22 | 1.43 | 0.35 | 1.46 | 0.02 | 0.02 | 0.50 | 1.39 | 0.61 | 1.38 | 1.51 | 0.75 | 1.43 | 0.03 | 1.10 | 0.73 | 1.47 | 1.39 | 1.85 | 0.02 | 1.33 |
| 5.95 | 1.58 | 1.13 | 0.61 | 1.42 | 0.01 | 0.01 | 0.70 | 1.09 | 0.61 | 1.11 | 1.12 | 1.06 | 1.38 | 0.04 | 1.50 | 0.81 | 1.38 | 1.38 | 2.81 | 0.01 | 1.88 |

At 725 K:

| r (Å) | Na–Na | Na–Zn | Na–Ag | Na–Au | Na–Hg | Na–Tl | Zn–Zn | Zn–Ag | Zn–Au | Zn–Hg | Zn–Tl | Ag–Ag | Ag–Au | Ag–Hg | Ag–Tl | Au–Au | Au–Hg | Au–Tl | Hg–Hg | Hg–Tl | Tl–Tl |
| --- | --- | --- | --- | --- | --- | --- | --- | --- | --- | --- | --- | --- | --- | --- | --- | --- | --- | --- | --- | --- | --- |
| 2.35 | 0 | 0 | 0 | 0 | 0 | 0 | 0.01 | 0 | 0.19 | 0 | 0 | 0 | 0 | 0 | 0 | 0 | 0 | 0 | 0 | 0 | 0 |
| 2.45 | 0 | 0 | 0.03 | 0.04 | 0.03 | 0 | 0.11 | 0 | 1.44 | 0 | 0 | 0 | 0.02 | 0 | 0 | 0.01 | 0 | 0 | 0 | 0 | 0 |
| 2.55 | 0 | 0 | 0.30 | 0.24 | 0.35 | 0.37 | 0.38 | 0 | 4.05 | 0 | 0 | 0.22 | 0.27 | 0.76 | 0 | 0.14 | 0.11 | 0.05 | 0 | 0 | 0 |
| 2.65 | 0 | 0 | 0.98 | 0.92 | 1.87 | 1.78 | 0.91 | 0 | 6.08 | 0 | 0 | 2.29 | 1.39 | 3.49 | 0.25 | 0.94 | 0.86 | 0.66 | 0 | 0 | 0 |
| 2.75 | 0 | 0 | 1.76 | 2.45 | 5.08 | 4.95 | 1.70 | 0 | 5.78 | 0 | 0 | 5.70 | 3.40 | 5.58 | 2.58 | 2.40 | 2.65 | 2.09 | 0 | 0 | 0 |
| 2.85 | 0 | 0.01 | 1.89 | 3.74 | 9.20 | 9.84 | 2.42 | 0.01 | 4.26 | 0 | 0 | 8.53 | 4.64 | 5.51 | 4.40 | 3.43 | 4.15 | 3.63 | 0 | 0 | 0 |
| 2.95 | 0 | 0 | 1.58 | 4.46 | 11.66 | 9.94 | 2.83 | 0.01 | 2.61 | 0 | 0 | 7.11 | 4.47 | 4.34 | 6.18 | 3.32 | 4.62 | 4.30 | 0 | 0 | 0 |
| 3.05 | 0 | 0.02 | 1.17 | 3.95 | 10.29 | 8.73 | 2.97 | 0.03 | 1.47 | 0.02 | 0.05 | 7.66 | 3.59 | 1.92 | 6.05 | 2.55 | 3.88 | 4.05 | 0 | 0 | 0 |
| 3.15 | 0 | 0.07 | 0.49 | 3.08 | 7.13 | 5.72 | 2.84 | 0.06 | 0.80 | 0.05 | 0.08 | 5.76 | 2.48 | 0.77 | 4.64 | 1.70 | 2.75 | 3.25 | 0 | 0 | 0 |
| 3.25 | 0 | 0.19 | 0.20 | 1.98 | 4.74 | 3.62 | 2.28 | 0.18 | 0.39 | 0.12 | 0.18 | 2.34 | 1.65 | 0.40 | 3.20 | 1.05 | 1.94 | 2.00 | 0 | 0 | 0 |
| 3.35 | 0 | 0.28 | 0.13 | 1.09 | 2.29 | 1.22 | 1.74 | 0.26 | 0.20 | 0.24 | 0.28 | 1.35 | 0.86 | 0.11 | 1.85 | 0.64 | 1.02 | 1.28 | 0 | 0.03 | 0 |
| 3.45 | 0.09 | 0.48 | 0.06 | 0.60 | 0.72 | 0.59 | 1.39 | 0.41 | 0.09 | 0.43 | 0.37 | 0.68 | 0.47 | 0.10 | 0.66 | 0.45 | 0.57 | 0.69 | 0 | 0.15 | 0 |
| 3.55 | 0.04 | 0.79 | 0.24 | 0.26 | 0.43 | 0.13 | 0.92 | 0.65 | 0.04 | 0.73 | 0.76 | 0.23 | 0.22 | 0.11 | 0.11 | 0.34 | 0.30 | 0.34 | 0 | 0.11 | 0 |
| 3.65 | 0.28 | 1.05 | 0.47 | 0.16 | 0.12 | 0.10 | 0.56 | 1.08 | 0.04 | 1.05 | 1.09 | 0.11 | 0.12 | 0.27 | 0.13 | 0.34 | 0.14 | 0.17 | 0 | 0.56 | 0 |
| 3.75 | 0.30 | 1.26 | 0.58 | 0.08 | 0 | 0 | 0.30 | 1.26 | 0.08 | 1.27 | 1.20 | 0 | 0.08 | 0.32 | 0 | 0.39 | 0.08 | 0.12 | 0 | 1.31 | 0 |
| 3.85 | 0.75 | 1.30 | 1.07 | 0.12 | 0.01 | 0 | 0.17 | 1.36 | 0.16 | 1.38 | 1.20 | 0 | 0.08 | 0.82 | 0.02 | 0.47 | 0.10 | 0.13 | 0 | 2.30 | 0 |
| 3.95 | 1.45 | 1.30 | 1.80 | 0.21 | 0 | 0 | 0.17 | 1.38 | 0.25 | 1.35 | 1.31 | 0 | 0.16 | 1.14 | 0 | 0.60 | 0.19 | 0.18 | 0 | 3.69 | 0 |
| 4.05 | 1.68 | 0.98 | 2.36 | 0.27 | 0 | 0 | 0.20 | 1.14 | 0.35 | 1.14 | 0.97 | 0 | 0.27 | 1.75 | 0 | 0.77 | 0.28 | 0.27 | 0 | 4.61 | 0 |
| 4.15 | 1.64 | 0.80 | 2.60 | 0.37 | 0 | 0 | 0.38 | 0.73 | 0.42 | 0.75 | 0.87 | 0 | 0.35 | 1.80 | 0 | 0.90 | 0.37 | 0.39 | 0 | 5.72 | 0 |
| 4.25 | 1.61 | 0.58 | 2.47 | 0.39 | 0 | 0 | 0.68 | 0.47 | 0.46 | 0.56 | 0.61 | 0 | 0.40 | 1.51 | 0 | 0.97 | 0.42 | 0.42 | 0 | 4.51 | 0 |
| 4.35 | 1.51 | 0.44 | 1.77 | 0.41 | 0 | 0 | 1.01 | 0.44 | 0.45 | 0.43 | 0.53 | 0 | 0.43 | 1.43 | 0 | 0.97 | 0.44 | 0.39 | 0 | 3.48 | 0 |
| 4.45 | 1.23 | 0.62 | 1.42 | 0.38 | 0 | 0.03 | 1.34 | 0.67 | 0.46 | 0.59 | 0.68 | 0 | 0.38 | 0.83 | 0 | 0.93 | 0.35 | 0.37 | 0 | 2.61 | 0 |
| 4.55 | 0.76 | 1.16 | 0.77 | 0.36 | 0 | 0.04 | 1.63 | 1.04 | 0.52 | 1.06 | 1.11 | 0 | 0.37 | 0.48 | 0 | 0.86 | 0.39 | 0.35 | 0 | 1.60 | 0 |
| 4.65 | 0.37 | 1.72 | 0.47 | 0.42 | 0.01 | 0.15 | 1.64 | 1.84 | 0.71 | 1.80 | 1.72 | 0 | 0.47 | 0.31 | 0 | 0.86 | 0.46 | 0.46 | 0 | 1.05 | 0 |
| 4.75 | 0.23 | 2.85 | 0.43 | 0.64 | 0.04 | 0.19 | 1.68 | 2.92 | 1.01 | 2.82 | 2.66 | 0 | 0.74 | 0.37 | 0 | 0.93 | 0.72 | 0.70 | 0 | 0.63 | 0 |
| 4.85 | 0.18 | 3.53 | 0.52 | 1.00 | 0.14 | 0.49 | 1.37 | 3.56 | 1.36 | 3.61 | 3.42 | 0 | 1.17 | 0.63 | 0 | 1.15 | 1.08 | 1.04 | 0 | 0.61 | 0 |
| 4.95 | 0.36 | 3.59 | 0.98 | 1.45 | 0.20 | 0.75 | 1.02 | 3.78 | 1.67 | 3.70 | 3.66 | 0 | 1.58 | 1.26 | 0 | 1.42 | 1.48 | 1.54 | 0 | 0.84 | 0 |
| 5.05 | 0.57 | 3.34 | 1.16 | 1.76 | 0.31 | 1.09 | 0.73 | 3.22 | 1.86 | 3.23 | 3.46 | 0 | 1.85 | 1.40 | 0 | 1.68 | 1.77 | 1.78 | 0 | 1.38 | 0 |
| 5.15 | 0.66 | 2.50 | 1.25 | 1.85 | 0.49 | 1.23 | 0.45 | 2.42 | 1.71 | 2.47 | 2.48 | 0 | 1.91 | 1.59 | 0 | 1.79 | 1.86 | 1.93 | 0 | 1.52 | 0 |
| 5.25 | 0.62 | 1.76 | 1.14 | 1.77 | 0.37 | 1.32 | 0.27 | 1.77 | 1.54 | 1.77 | 1.60 | 0 | 1.71 | 1.71 | 0 | 1.73 | 1.73 | 1.73 | 0 | 1.64 | 0 |
| 5.35 | 0.49 | 1.12 | 1.02 | 1.48 | 0.43 | 1.03 | 0.15 | 1.16 | 1.30 | 1.16 | 1.25 | 0.02 | 1.40 | 1.51 | 0 | 1.51 | 1.46 | 1.43 | 0 | 1.54 | 0 |
| 5.45 | 0.54 | 0.92 | 0.64 | 1.21 | 0.27 | 0.74 | 0.10 | 1.01 | 1.10 | 1.00 | 0.98 | 0.11 | 1.21 | 0.92 | 0.11 | 1.18 | 1.16 | 1.19 | 0.10 | 1.14 | 0 |
| 5.55 | 0.38 | 0.92 | 0.43 | 1.11 | 0.14 | 0.42 | 0.11 | 1.01 | 0.98 | 1.05 | 1.00 | 0.26 | 1.13 | 0.49 | 0.06 | 0.93 | 1.16 | 1.08 | 0.32 | 0.72 | 0.07 |
| 5.65 | 0.35 | 1.18 | 0.28 | 1.16 | 0.07 | 0.17 | 0.20 | 1.27 | 0.85 | 1.27 | 1.21 | 0.44 | 1.17 | 0.19 | 0.41 | 0.77 | 1.16 | 1.09 | 0.70 | 0.29 | 0.17 |
| 5.75 | 0.82 | 1.43 | 0.36 | 1.30 | 0.06 | 0.11 | 0.34 | 1.40 | 0.74 | 1.36 | 1.45 | 0.74 | 1.32 | 0.12 | 0.84 | 0.71 | 1.28 | 1.30 | 1.30 | 0.13 | 0.71 |
| 5.85 | 1.26 | 1.42 | 0.46 | 1.38 | 0.01 | 0.02 | 0.49 | 1.30 | 0.66 | 1.30 | 1.32 | 0.79 | 1.31 | 0.04 | 0.88 | 0.73 | 1.39 | 1.32 | 1.83 | 0.03 | 1.31 |
| 5.95 | 1.33 | 1.15 | 0.48 | 1.37 | 0.02 | 0.05 | 0.70 | 1.07 | 0.62 | 1.08 | 1.10 | 0.71 | 1.27 | 0.05 | 1.43 | 0.75 | 1.31 | 1.29 | 2.40 | 0.08 | 1.93 |

At 875 K:

| r (Å) | Na–Na | Na–Zn | Na–Ag | Na–Au | Na–Hg | Na–Tl | Zn–Zn | Zn–Ag | Zn–Au | Zn–Hg | Zn–Tl | Ag–Ag | Ag–Au | Ag–Hg | Ag–Tl | Au–Au | Au–Hg | Au–Tl | Hg–Hg | Hg–Tl | Tl–Tl |
| --- | --- | --- | --- | --- | --- | --- | --- | --- | --- | --- | --- | --- | --- | --- | --- | --- | --- | --- | --- | --- | --- |
| 2.25 | 0 | 0 | 0 | 0 | 0 | 0 | 0 | 0 | 0.02 | 0 | 0 | 0 | 0 | 0 | 0 | 0 | 0 | 0 | 0 | 0 | 0 |
| 2.35 | 0 | 0 | 0.03 | 0.01 | 0 | 0 | 0.02 | 0 | 0.40 | 0 | 0 | 0 | 0 | 0 | 0 | 0 | 0 | 0 | 0 | 0 | 0 |
| 2.45 | 0 | 0 | 0.18 | 0.06 | 0.06 | 0.04 | 0.10 | 0 | 1.83 | 0 | 0 | 0.08 | 0.04 | 0.16 | 0 | 0.02 | 0.01 | 0 | 0 | 0 | 0 |
| 2.55 | 0 | 0 | 0.36 | 0.36 | 0.36 | 0.53 | 0.27 | 0 | 4.20 | 0 | 0 | 0.37 | 0.47 | 1.06 | 0.16 | 0.25 | 0.22 | 0.15 | 0 | 0 | 0 |
| 2.65 | 0 | 0 | 1.00 | 1.22 | 1.66 | 1.45 | 0.74 | 0.01 | 5.44 | 0.01 | 0 | 2.32 | 1.84 | 3.28 | 0.51 | 1.11 | 1.20 | 0.83 | 0 | 0 | 0 |
| 2.75 | 0 | 0.02 | 1.51 | 2.40 | 4.07 | 4.03 | 1.32 | 0.01 | 5.25 | 0 | 0.01 | 3.69 | 3.52 | 5.40 | 1.48 | 2.36 | 2.85 | 2.47 | 0 | 0 | 0 |
| 2.85 | 0 | 0.04 | 1.60 | 3.59 | 6.95 | 6.85 | 2.00 | 0.04 | 4.04 | 0.03 | 0.04 | 6.39 | 4.33 | 5.79 | 3.05 | 3.12 | 4.08 | 3.44 | 0 | 0 | 0 |
| 2.95 | 0 | 0.09 | 1.31 | 3.91 | 9.14 | 9.08 | 2.50 | 0.15 | 2.60 | 0.04 | 0.07 | 7.57 | 4.20 | 3.18 | 4.48 | 2.92 | 4.16 | 4.11 | 0 | 0 | 0 |
| 3.05 | 0 | 0.11 | 1.11 | 3.67 | 8.80 | 8.52 | 2.80 | 0.17 | 1.65 | 0.08 | 0.12 | 6.42 | 3.31 | 2.67 | 4.96 | 2.33 | 3.55 | 3.71 | 0 | 0 | 0 |
| 3.15 | 0 | 0.25 | 0.79 | 2.97 | 8.06 | 6.78 | 2.51 | 0.25 | 0.97 | 0.22 | 0.25 | 5.15 | 2.29 | 1.12 | 4.86 | 1.69 | 2.56 | 2.87 | 0 | 0 | 0 |
| 3.25 | 0.03 | 0.39 | 0.31 | 2.08 | 5.68 | 4.05 | 2.41 | 0.41 | 0.55 | 0.34 | 0.33 | 4.05 | 1.59 | 0.39 | 3.32 | 1.23 | 1.82 | 1.95 | 0 | 0.03 | 0 |
| 3.35 | 0 | 0.54 | 0.31 | 1.25 | 3.37 | 2.49 | 2.05 | 0.53 | 0.31 | 0.43 | 0.44 | 1.93 | 0.95 | 0.15 | 2.54 | 0.87 | 1.24 | 1.42 | 0 | 0.06 | 0 |
| 3.45 | 0.07 | 0.70 | 0.24 | 0.83 | 2.23 | 1.28 | 1.65 | 0.70 | 0.17 | 0.79 | 0.67 | 1.62 | 0.61 | 0.12 | 1.73 | 0.61 | 0.76 | 0.81 | 0 | 0.12 | 0 |
| 3.55 | 0.11 | 0.95 | 0.26 | 0.43 | 1.18 | 0.60 | 1.03 | 0.79 | 0.11 | 0.89 | 0.84 | 0.46 | 0.37 | 0.13 | 0.81 | 0.51 | 0.40 | 0.52 | 0 | 0.17 | 0 |
| 3.65 | 0.14 | 1.05 | 0.53 | 0.27 | 0.57 | 0.26 | 0.79 | 0.98 | 0.08 | 1.09 | 1.16 | 0.36 | 0.22 | 0.23 | 0.65 | 0.45 | 0.24 | 0.33 | 0 | 0.78 | 0 |
| 3.75 | 0.33 | 1.19 | 0.71 | 0.16 | 0.21 | 0.10 | 0.46 | 1.11 | 0.09 | 1.30 | 1.08 | 0.28 | 0.13 | 0.34 | 0.31 | 0.42 | 0.15 | 0.18 | 0 | 1.28 | 0 |
| 3.85 | 0.76 | 1.14 | 1.12 | 0.15 | 0.06 | 0 | 0.34 | 1.19 | 0.15 | 1.14 | 1.15 | 0.13 | 0.10 | 0.78 | 0.05 | 0.48 | 0.12 | 0.18 | 0 | 1.63 | 0 |
| 3.95 | 0.99 | 1.02 | 1.31 | 0.17 | 0.05 | 0.02 | 0.20 | 1.03 | 0.20 | 1.06 | 1.11 | 0.06 | 0.13 | 1.01 | 0.02 | 0.57 | 0.17 | 0.18 | 0 | 2.80 | 0 |
| 4.05 | 1.07 | 0.94 | 1.64 | 0.23 | 0.01 | 0 | 0.22 | 0.91 | 0.30 | 0.99 | 0.95 | 0.03 | 0.22 | 1.33 | 0 | 0.66 | 0.23 | 0.22 | 0 | 3.41 | 0 |
| 4.15 | 1.42 | 0.75 | 2.17 | 0.32 | 0.01 | 0 | 0.35 | 0.75 | 0.35 | 0.64 | 0.74 | 0 | 0.29 | 1.40 | 0.02 | 0.78 | 0.31 | 0.29 | 0 | 3.77 | 0 |
| 4.25 | 1.47 | 0.59 | 2.10 | 0.34 | 0.01 | 0 | 0.57 | 0.68 | 0.43 | 0.57 | 0.73 | 0 | 0.36 | 1.38 | 0 | 0.91 | 0.38 | 0.38 | 0 | 4.35 | 0 |
| 4.35 | 1.67 | 0.67 | 1.76 | 0.39 | 0 | 0.03 | 0.82 | 0.72 | 0.48 | 0.66 | 0.75 | 0 | 0.37 | 1.37 | 0 | 0.98 | 0.38 | 0.40 | 0 | 4.58 | 0 |
| 4.45 | 1.12 | 0.96 | 1.63 | 0.41 | 0.02 | 0.04 | 1.25 | 0.94 | 0.54 | 0.94 | 0.96 | 0 | 0.44 | 1.02 | 0 | 0.99 | 0.43 | 0.40 | 0 | 3.04 | 0 |
| 4.55 | 1.10 | 1.36 | 1.10 | 0.46 | 0.01 | 0.04 | 1.36 | 1.44 | 0.62 | 1.37 | 1.33 | 0 | 0.54 | 0.84 | 0 | 0.94 | 0.45 | 0.51 | 0 | 2.04 | 0 |
| 4.65 | 0.73 | 2.03 | 0.82 | 0.54 | 0.02 | 0.10 | 1.60 | 2.02 | 0.73 | 2.02 | 1.93 | 0 | 0.60 | 0.53 | 0 | 0.96 | 0.55 | 0.49 | 0 | 1.78 | 0 |
| 4.75 | 0.51 | 2.62 | 0.62 | 0.72 | 0.06 | 0.27 | 1.58 | 2.78 | 0.89 | 2.74 | 2.79 | 0 | 0.80 | 0.62 | 0 | 1.02 | 0.75 | 0.67 | 0 | 1.23 | 0 |
| 4.85 | 0.36 | 3.10 | 0.86 | 0.91 | 0.12 | 0.36 | 1.37 | 3.15 | 1.14 | 2.96 | 2.90 | 0 | 1.05 | 0.65 | 0 | 1.15 | 0.98 | 0.93 | 0 | 1.23 | 0 |
| 4.95 | 0.34 | 3.05 | 0.76 | 1.23 | 0.16 | 0.74 | 1.05 | 3.26 | 1.37 | 3.29 | 3.07 | 0 | 1.28 | 0.94 | 0 | 1.32 | 1.21 | 1.26 | 0 | 1.12 | 0 |
| 5.05 | 0.51 | 2.97 | 0.90 | 1.46 | 0.24 | 0.83 | 0.86 | 2.77 | 1.54 | 3.00 | 2.94 | 0 | 1.59 | 1.29 | 0 | 1.51 | 1.52 | 1.46 | 0 | 1.05 | 0 |
| 5.15 | 0.67 | 2.40 | 1.14 | 1.53 | 0.40 | 1.22 | 0.63 | 2.30 | 1.61 | 2.57 | 2.39 | 0 | 1.66 | 1.38 | 0 | 1.64 | 1.65 | 1.65 | 0 | 1.35 | 0 |
| 5.25 | 0.54 | 1.81 | 1.20 | 1.59 | 0.41 | 1.23 | 0.41 | 1.87 | 1.60 | 1.84 | 1.85 | 0 | 1.62 | 1.67 | 0 | 1.63 | 1.59 | 1.67 | 0 | 1.61 | 0 |
| 5.35 | 0.56 | 1.45 | 0.95 | 1.62 | 0.36 | 0.99 | 0.24 | 1.61 | 1.45 | 1.39 | 1.46 | 0 | 1.60 | 1.36 | 0.02 | 1.47 | 1.59 | 1.65 | 0 | 1.30 | 0 |
| 5.45 | 0.49 | 1.15 | 0.83 | 1.49 | 0.27 | 0.95 | 0.19 | 1.32 | 1.34 | 1.35 | 1.19 | 0.07 | 1.48 | 1.00 | 0.06 | 1.27 | 1.55 | 1.53 | 0.05 | 1.09 | 0 |
| 5.55 | 0.40 | 1.21 | 0.57 | 1.53 | 0.18 | 0.44 | 0.15 | 1.28 | 1.17 | 1.22 | 1.24 | 0.16 | 1.49 | 0.64 | 0.09 | 1.06 | 1.43 | 1.47 | 0.16 | 0.66 | 0.07 |
| 5.65 | 0.30 | 1.20 | 0.33 | 1.47 | 0.16 | 0.32 | 0.16 | 1.25 | 1.05 | 1.19 | 1.21 | 0.29 | 1.49 | 0.42 | 0.17 | 0.91 | 1.51 | 1.41 | 0.45 | 0.55 | 0.20 |
| 5.75 | 0.54 | 1.25 | 0.31 | 1.49 | 0.09 | 0.08 | 0.21 | 1.28 | 0.90 | 1.20 | 1.23 | 0.54 | 1.40 | 0.31 | 0.44 | 0.82 | 1.50 | 1.41 | 0.76 | 0.39 | 0.29 |
| 5.85 | 0.71 | 1.21 | 0.30 | 1.36 | 0.03 | 0.09 | 0.35 | 1.14 | 0.77 | 1.15 | 1.16 | 0.58 | 1.32 | 0.17 | 0.64 | 0.76 | 1.36 | 1.37 | 1.25 | 0.13 | 0.79 |
| 5.95 | 0.83 | 1.08 | 0.38 | 1.28 | 0.04 | 0.08 | 0.47 | 0.88 | 0.74 | 0.97 | 1.03 | 0.76 | 1.19 | 0.10 | 0.90 | 0.73 | 1.22 | 1.19 | 1.60 | 0.07 | 0.98 |

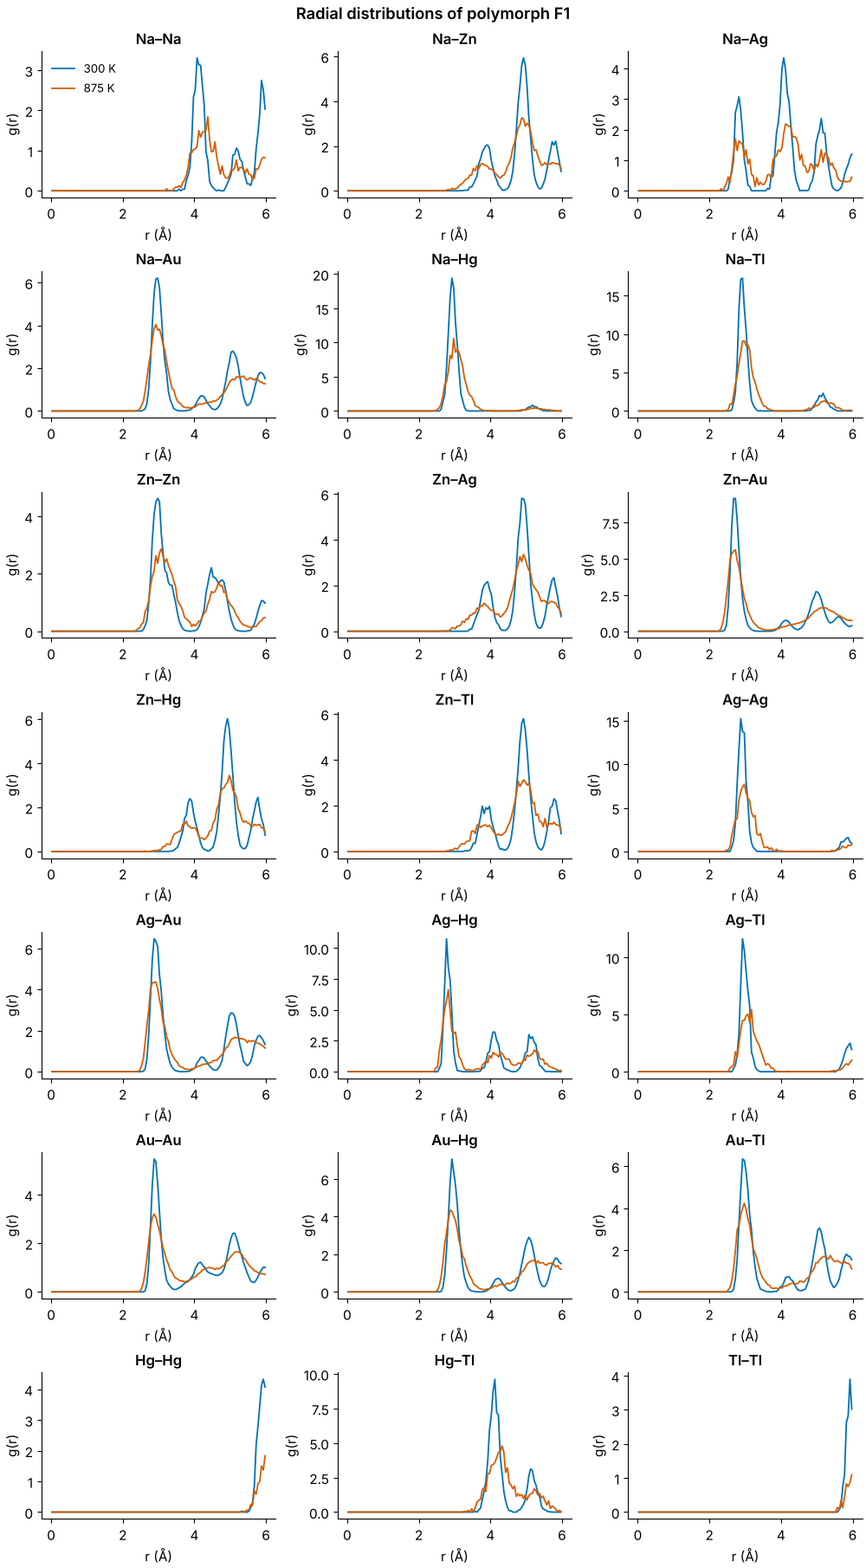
The radial distribution of each pair of elements in polymorph F1, at 300 and 875 K.

The number of neighbours is the integral of 4πr²ρ g(r) out to the minimum after the first peak, on the finer steps. A peak under 0.8 doesn't count, and a pair is left out unless g(r), smoothed, then falls to under 1 and under 0.6 of the peak within the range gathered.

| T (K) | Pair | Peak (Å) | Height | Minimum (Å) | Of the second round the first | Of the first round the second |
| --- | --- | --- | --- | --- | --- | --- |
| 300 | Na–Na | 4.08 | 3.3 | 4.75 | 1.00 | 1.00 |
| 450 | Na–Na | 4.03 | 2.9 | 4.75 | 1.00 | 1.00 |
| 600 | Na–Na | 4.17 | 2.3 | 4.80 | 1.01 | 1.01 |
| 725 | Na–Na | 4.12 | 1.8 | 4.85 | 1.01 | 1.01 |
| 875 | Na–Na | 4.38 | 1.8 | 5.65 | 1.50 | 1.50 |
| 300 | Na–Zn | 3.93 | 2.0 | 4.40 | 2.00 | 0.67 |
| 450 | Na–Zn | 3.98 | 1.7 | 4.40 | 2.00 | 0.67 |
| 600 | Na–Zn | 3.93 | 1.5 | 4.35 | 1.98 | 0.66 |
| 725 | Na–Zn | 3.93 | 1.3 | 4.35 | 1.97 | 0.66 |
| 875 | Na–Zn | 3.78 | 1.2 | 4.30 | 1.95 | 0.65 |
| 300 | Na–Ag | 2.83 | 3.1 | 3.30 | 0.25 | 0.33 |
| 450 | Na–Ag | 2.83 | 2.9 | 3.40 | 0.25 | 0.33 |
| 600 | Na–Ag | 2.78 | 2.4 | 3.40 | 0.25 | 0.33 |
| 725 | Na–Ag | 2.83 | 2.0 | 3.45 | 0.25 | 0.34 |
| 875 | Na–Ag | 2.73 | 1.7 | 3.50 | 0.26 | 0.35 |
| 300 | Na–Au | 2.98 | 6.2 | 3.70 | 9.00 | 1.00 |
| 450 | Na–Au | 2.93 | 5.6 | 3.70 | 9.00 | 1.00 |
| 600 | Na–Au | 2.98 | 4.8 | 3.75 | 9.02 | 1.00 |
| 725 | Na–Au | 2.98 | 4.5 | 3.80 | 9.04 | 1.00 |
| 875 | Na–Au | 2.93 | 4.0 | 3.90 | 9.14 | 1.02 |
| 300 | Na–Hg | 2.93 | 19.4 | 3.55 | 1.75 | 2.33 |
| 450 | Na–Hg | 2.93 | 17.4 | 3.65 | 1.75 | 2.33 |
| 600 | Na–Hg | 2.98 | 12.9 | 3.85 | 1.75 | 2.33 |
| 725 | Na–Hg | 2.98 | 12.6 | 4.05 | 1.75 | 2.33 |
| 875 | Na–Hg | 2.98 | 10.6 | 4.35 | 1.75 | 2.33 |
| 300 | Na–Tl | 2.93 | 17.2 | 3.60 | 1.00 | 2.00 |
| 450 | Na–Tl | 2.93 | 15.8 | 3.65 | 1.00 | 2.00 |
| 600 | Na–Tl | 2.93 | 11.7 | 3.85 | 1.00 | 2.00 |
| 725 | Na–Tl | 2.88 | 10.7 | 3.85 | 1.00 | 2.00 |
| 875 | Na–Tl | 2.98 | 9.1 | 4.15 | 1.00 | 2.00 |
| 300 | Zn–Zn | 2.98 | 4.6 | 3.90 | 3.00 | 3.00 |
| 450 | Zn–Zn | 2.98 | 4.1 | 3.95 | 3.00 | 3.00 |
| 600 | Zn–Zn | 2.98 | 3.5 | 3.95 | 3.00 | 3.00 |
| 725 | Zn–Zn | 2.98 | 3.0 | 3.95 | 3.01 | 3.01 |
| 875 | Zn–Zn | 3.08 | 2.9 | 4.00 | 3.01 | 3.01 |
| 300 | Zn–Ag | 3.93 | 2.2 | 4.40 | 0.50 | 2.00 |
| 450 | Zn–Ag | 3.88 | 1.9 | 4.45 | 0.50 | 2.01 |
| 600 | Zn–Ag | 3.78 | 1.6 | 4.35 | 0.50 | 1.98 |
| 725 | Zn–Ag | 3.93 | 1.4 | 4.35 | 0.49 | 1.95 |
| 875 | Zn–Ag | 3.83 | 1.2 | 4.30 | 0.48 | 1.93 |
| 300 | Zn–Au | 2.73 | 9.2 | 3.55 | 9.00 | 3.00 |
| 450 | Zn–Au | 2.73 | 7.8 | 3.55 | 9.00 | 3.00 |
| 600 | Zn–Au | 2.73 | 6.7 | 3.60 | 9.00 | 3.00 |
| 725 | Zn–Au | 2.68 | 6.2 | 3.65 | 9.01 | 3.00 |
| 875 | Zn–Au | 2.73 | 5.6 | 3.70 | 9.02 | 3.01 |
| 300 | Zn–Hg | 3.88 | 2.4 | 4.40 | 0.50 | 2.00 |
| 450 | Zn–Hg | 3.88 | 1.9 | 4.40 | 0.50 | 2.00 |
| 600 | Zn–Hg | 3.83 | 1.7 | 4.35 | 0.50 | 1.99 |
| 725 | Zn–Hg | 3.98 | 1.4 | 4.35 | 0.49 | 1.98 |
| 875 | Zn–Hg | 3.78 | 1.4 | 4.30 | 0.48 | 1.93 |
| 300 | Zn–Tl | 3.78 | 2.0 | 4.40 | 0.33 | 2.00 |
| 450 | Zn–Tl | 3.88 | 1.8 | 4.40 | 0.33 | 2.00 |
| 600 | Zn–Tl | 3.83 | 1.7 | 4.35 | 0.33 | 2.00 |
| 725 | Zn–Tl | 3.98 | 1.4 | 4.35 | 0.33 | 1.96 |
| 300 | Ag–Ag | 2.88 | 15.3 | 3.45 | 1.33 | 1.33 |
| 450 | Ag–Ag | 2.83 | 13.2 | 3.55 | 1.33 | 1.33 |
| 600 | Ag–Ag | 2.93 | 13.9 | 3.80 | 1.33 | 1.33 |
| 725 | Ag–Ag | 2.88 | 8.6 | 3.85 | 1.33 | 1.33 |
| 875 | Ag–Ag | 2.98 | 7.7 | 4.20 | 1.33 | 1.33 |
| 300 | Ag–Au | 2.88 | 6.5 | 3.70 | 9.00 | 0.75 |
| 450 | Ag–Au | 2.93 | 5.8 | 3.70 | 9.00 | 0.75 |
| 600 | Ag–Au | 2.88 | 5.3 | 3.75 | 9.01 | 0.75 |
| 725 | Ag–Au | 2.88 | 4.9 | 3.80 | 9.04 | 0.75 |
| 875 | Ag–Au | 2.93 | 4.4 | 3.85 | 9.03 | 0.75 |
| 300 | Ag–Hg | 2.78 | 10.8 | 3.35 | 0.67 | 0.67 |
| 450 | Ag–Hg | 2.78 | 9.1 | 3.40 | 0.67 | 0.67 |
| 600 | Ag–Hg | 2.83 | 7.6 | 3.45 | 0.67 | 0.67 |
| 725 | Ag–Hg | 2.83 | 6.5 | 3.50 | 0.67 | 0.67 |
| 875 | Ag–Hg | 2.83 | 6.6 | 3.50 | 0.67 | 0.67 |
| 300 | Ag–Tl | 2.93 | 11.6 | 3.55 | 0.67 | 1.00 |
| 450 | Ag–Tl | 2.93 | 8.9 | 3.65 | 0.67 | 1.00 |
| 600 | Ag–Tl | 3.08 | 6.8 | 3.75 | 0.67 | 1.00 |
| 725 | Ag–Tl | 2.93 | 6.4 | 4.05 | 0.67 | 1.00 |
| 875 | Ag–Tl | 3.18 | 5.4 | 4.35 | 0.67 | 1.00 |
| 300 | Au–Au | 2.88 | 5.5 | 3.50 | 6.35 | 6.35 |
| 450 | Au–Au | 2.88 | 4.7 | 3.50 | 6.34 | 6.34 |
| 600 | Au–Au | 2.88 | 3.8 | 3.60 | 6.53 | 6.53 |
| 725 | Au–Au | 2.88 | 3.6 | 3.65 | 6.59 | 6.59 |
| 875 | Au–Au | 2.88 | 3.2 | 3.75 | 6.86 | 6.86 |
| 300 | Au–Hg | 2.93 | 7.1 | 3.70 | 0.75 | 9.00 |
| 450 | Au–Hg | 2.93 | 5.9 | 3.70 | 0.75 | 9.00 |
| 600 | Au–Hg | 2.93 | 5.2 | 3.75 | 0.75 | 9.01 |
| 725 | Au–Hg | 2.93 | 4.6 | 3.80 | 0.75 | 9.01 |
| 875 | Au–Hg | 2.88 | 4.3 | 3.85 | 0.75 | 9.02 |
| 300 | Au–Tl | 2.93 | 6.3 | 3.75 | 0.50 | 9.00 |
| 450 | Au–Tl | 2.98 | 5.3 | 3.70 | 0.50 | 8.99 |
| 600 | Au–Tl | 2.98 | 5.1 | 3.80 | 0.50 | 9.03 |
| 725 | Au–Tl | 2.98 | 4.4 | 3.80 | 0.50 | 9.02 |
| 875 | Au–Tl | 2.98 | 4.2 | 3.85 | 0.50 | 9.05 |
| 300 | Hg–Tl | 4.12 | 9.6 | 4.70 | 1.33 | 2.00 |
| 450 | Hg–Tl | 4.08 | 8.2 | 4.75 | 1.34 | 2.01 |
| 600 | Hg–Tl | 4.23 | 5.8 | 4.80 | 1.35 | 2.02 |
| 725 | Hg–Tl | 4.17 | 6.0 | 4.85 | 1.37 | 2.05 |

### Vibrational spectra

Each element's spectrum is the power of the Fourier transform of its velocities, in overlapping windows of 4 ps, with the frequencies corrected for the time step. For comparison the 1440 harmonic modes of the same box were found at 0 K by finite displacements, up to 7.5 THz, and none is imaginary beyond 0.3i THz. The difference between the two is from expansion and anharmonic motion.

The spectrum of Na in 1/THz, smoothed by a Gaussian of σ = 0.15 THz, up to 8.4 THz and without the empty rows:

| THz | Harmonic | 300 K | 450 K | 600 K | 725 K | 875 K |
| --- | --- | --- | --- | --- | --- | --- |
| 0.12 | 0.001 | 0.000 | 0.000 | 0.001 | 0.001 | 0.002 |
| 0.38 | 0.001 | 0.002 | 0.003 | 0.003 | 0.003 | 0.005 |
| 0.62 | 0.004 | 0.006 | 0.007 | 0.007 | 0.008 | 0.009 |
| 0.88 | 0.007 | 0.010 | 0.011 | 0.012 | 0.013 | 0.013 |
| 1.12 | 0.012 | 0.014 | 0.016 | 0.016 | 0.016 | 0.017 |
| 1.38 | 0.018 | 0.017 | 0.021 | 0.019 | 0.019 | 0.019 |
| 1.62 | 0.020 | 0.020 | 0.024 | 0.021 | 0.020 | 0.020 |
| 1.88 | 0.021 | 0.020 | 0.024 | 0.021 | 0.022 | 0.021 |
| 2.12 | 0.019 | 0.020 | 0.023 | 0.021 | 0.022 | 0.020 |
| 2.38 | 0.020 | 0.020 | 0.023 | 0.021 | 0.020 | 0.020 |
| 2.62 | 0.021 | 0.019 | 0.021 | 0.019 | 0.020 | 0.019 |
| 2.88 | 0.017 | 0.016 | 0.018 | 0.018 | 0.018 | 0.019 |
| 3.12 | 0.014 | 0.014 | 0.016 | 0.017 | 0.017 | 0.019 |
| 3.38 | 0.011 | 0.011 | 0.014 | 0.015 | 0.016 | 0.019 |
| 3.62 | 0.007 | 0.009 | 0.012 | 0.014 | 0.017 | 0.020 |
| 3.88 | 0.005 | 0.008 | 0.011 | 0.014 | 0.017 | 0.024 |
| 4.12 | 0.003 | 0.008 | 0.012 | 0.015 | 0.021 | 0.031 |
| 4.38 | 0.002 | 0.009 | 0.015 | 0.020 | 0.028 | 0.040 |
| 4.62 | 0.002 | 0.012 | 0.021 | 0.030 | 0.039 | 0.054 |
| 4.88 | 0.002 | 0.018 | 0.028 | 0.040 | 0.052 | 0.075 |
| 5.12 | 0.004 | 0.024 | 0.035 | 0.050 | 0.067 | 0.097 |
| 5.38 | 0.003 | 0.028 | 0.043 | 0.065 | 0.087 | 0.127 |
| 5.62 | 0.001 | 0.033 | 0.055 | 0.087 | 0.124 | 0.186 |
| 5.88 | 0.000 | 0.051 | 0.092 | 0.139 | 0.194 | 0.281 |
| 6.12 | 0.011 | 0.135 | 0.210 | 0.270 | 0.325 | 0.406 |
| 6.38 | 0.233 | 0.350 | 0.405 | 0.481 | 0.521 | 0.484 |
| 6.62 | 0.655 | 0.605 | 0.593 | 0.656 | 0.631 | 0.463 |
| 6.88 | 0.489 | 0.847 | 0.756 | 0.642 | 0.534 | 0.376 |
| 7.12 | 1.009 | 0.820 | 0.670 | 0.447 | 0.338 | 0.271 |
| 7.38 | 1.050 | 0.449 | 0.345 | 0.245 | 0.194 | 0.191 |
| 7.62 | 0.329 | 0.151 | 0.131 | 0.138 | 0.130 | 0.142 |
| 7.88 | 0.011 | 0.057 | 0.072 | 0.094 | 0.099 | 0.111 |
| 8.12 | 0.000 | 0.039 | 0.057 | 0.075 | 0.080 | 0.090 |
| 8.38 | 0.000 | 0.034 | 0.048 | 0.065 | 0.067 | 0.072 |

The spectrum of Zn in 1/THz, smoothed by a Gaussian of σ = 0.15 THz, up to 8.4 THz and without the empty rows:

| THz | Harmonic | 300 K | 450 K | 600 K | 725 K | 875 K |
| --- | --- | --- | --- | --- | --- | --- |
| 0.12 | 0.002 | 0.001 | 0.001 | 0.002 | 0.003 | 0.006 |
| 0.38 | 0.003 | 0.006 | 0.007 | 0.009 | 0.011 | 0.019 |
| 0.62 | 0.012 | 0.017 | 0.019 | 0.023 | 0.026 | 0.037 |
| 0.88 | 0.023 | 0.031 | 0.033 | 0.042 | 0.046 | 0.057 |
| 1.12 | 0.042 | 0.048 | 0.052 | 0.063 | 0.065 | 0.076 |
| 1.38 | 0.068 | 0.067 | 0.072 | 0.079 | 0.079 | 0.089 |
| 1.62 | 0.078 | 0.078 | 0.082 | 0.089 | 0.091 | 0.096 |
| 1.88 | 0.067 | 0.079 | 0.085 | 0.094 | 0.099 | 0.102 |
| 2.12 | 0.066 | 0.086 | 0.093 | 0.097 | 0.104 | 0.107 |
| 2.38 | 0.081 | 0.093 | 0.101 | 0.100 | 0.108 | 0.111 |
| 2.62 | 0.092 | 0.095 | 0.105 | 0.106 | 0.115 | 0.119 |
| 2.88 | 0.083 | 0.102 | 0.112 | 0.115 | 0.126 | 0.129 |
| 3.12 | 0.094 | 0.113 | 0.119 | 0.122 | 0.135 | 0.138 |
| 3.38 | 0.103 | 0.120 | 0.128 | 0.130 | 0.143 | 0.150 |
| 3.62 | 0.099 | 0.132 | 0.146 | 0.151 | 0.161 | 0.170 |
| 3.88 | 0.166 | 0.164 | 0.186 | 0.187 | 0.192 | 0.204 |
| 4.12 | 0.208 | 0.231 | 0.257 | 0.244 | 0.244 | 0.251 |
| 4.38 | 0.336 | 0.332 | 0.342 | 0.322 | 0.314 | 0.298 |
| 4.62 | 0.445 | 0.454 | 0.419 | 0.403 | 0.362 | 0.323 |
| 4.88 | 0.550 | 0.531 | 0.462 | 0.423 | 0.365 | 0.313 |
| 5.12 | 0.665 | 0.476 | 0.408 | 0.350 | 0.316 | 0.268 |
| 5.38 | 0.555 | 0.311 | 0.272 | 0.242 | 0.232 | 0.211 |
| 5.62 | 0.153 | 0.155 | 0.149 | 0.155 | 0.159 | 0.159 |
| 5.88 | 0.006 | 0.074 | 0.085 | 0.104 | 0.113 | 0.119 |
| 6.12 | 0.000 | 0.048 | 0.060 | 0.076 | 0.084 | 0.092 |
| 6.38 | 0.000 | 0.038 | 0.047 | 0.060 | 0.065 | 0.073 |
| 6.62 | 0.001 | 0.030 | 0.038 | 0.048 | 0.051 | 0.059 |
| 6.88 | 0.000 | 0.022 | 0.029 | 0.037 | 0.040 | 0.045 |
| 7.12 | 0.000 | 0.016 | 0.021 | 0.027 | 0.032 | 0.035 |
| 7.38 | 0.000 | 0.011 | 0.015 | 0.021 | 0.025 | 0.028 |
| 7.62 | 0.000 | 0.008 | 0.011 | 0.016 | 0.019 | 0.022 |
| 7.88 | 0.000 | 0.006 | 0.008 | 0.012 | 0.015 | 0.017 |
| 8.12 | 0.000 | 0.005 | 0.006 | 0.010 | 0.011 | 0.014 |
| 8.38 | 0.000 | 0.003 | 0.005 | 0.007 | 0.009 | 0.011 |

The spectrum of Ag in 1/THz, smoothed by a Gaussian of σ = 0.15 THz, up to 8.4 THz and without the empty rows:

| THz | Harmonic | 300 K | 450 K | 600 K | 725 K | 875 K |
| --- | --- | --- | --- | --- | --- | --- |
| 0.12 | 0.003 | 0.002 | 0.002 | 0.003 | 0.005 | 0.009 |
| 0.38 | 0.005 | 0.012 | 0.012 | 0.014 | 0.019 | 0.031 |
| 0.62 | 0.023 | 0.035 | 0.031 | 0.036 | 0.042 | 0.063 |
| 0.88 | 0.041 | 0.062 | 0.058 | 0.067 | 0.072 | 0.096 |
| 1.12 | 0.072 | 0.088 | 0.096 | 0.104 | 0.107 | 0.129 |
| 1.38 | 0.122 | 0.116 | 0.133 | 0.136 | 0.142 | 0.158 |
| 1.62 | 0.144 | 0.149 | 0.169 | 0.168 | 0.171 | 0.184 |
| 1.88 | 0.176 | 0.186 | 0.202 | 0.198 | 0.204 | 0.202 |
| 2.12 | 0.202 | 0.230 | 0.224 | 0.221 | 0.237 | 0.211 |
| 2.38 | 0.246 | 0.258 | 0.243 | 0.237 | 0.240 | 0.212 |
| 2.62 | 0.277 | 0.262 | 0.243 | 0.236 | 0.228 | 0.210 |
| 2.88 | 0.252 | 0.242 | 0.228 | 0.228 | 0.224 | 0.223 |
| 3.12 | 0.204 | 0.221 | 0.221 | 0.234 | 0.240 | 0.255 |
| 3.38 | 0.185 | 0.246 | 0.256 | 0.271 | 0.279 | 0.286 |
| 3.62 | 0.244 | 0.318 | 0.336 | 0.338 | 0.331 | 0.321 |
| 3.88 | 0.466 | 0.394 | 0.403 | 0.392 | 0.363 | 0.338 |
| 4.12 | 0.561 | 0.433 | 0.401 | 0.373 | 0.335 | 0.295 |
| 4.38 | 0.488 | 0.344 | 0.304 | 0.268 | 0.244 | 0.215 |
| 4.62 | 0.218 | 0.175 | 0.165 | 0.154 | 0.149 | 0.145 |
| 4.88 | 0.032 | 0.075 | 0.078 | 0.089 | 0.091 | 0.099 |
| 5.12 | 0.012 | 0.038 | 0.046 | 0.057 | 0.061 | 0.071 |
| 5.38 | 0.005 | 0.022 | 0.031 | 0.038 | 0.044 | 0.050 |
| 5.62 | 0.001 | 0.015 | 0.023 | 0.028 | 0.034 | 0.038 |
| 5.88 | 0.000 | 0.011 | 0.017 | 0.021 | 0.025 | 0.029 |
| 6.12 | 0.000 | 0.009 | 0.013 | 0.015 | 0.019 | 0.023 |
| 6.38 | 0.000 | 0.007 | 0.011 | 0.012 | 0.017 | 0.020 |
| 6.62 | 0.002 | 0.009 | 0.011 | 0.012 | 0.016 | 0.017 |
| 6.88 | 0.006 | 0.011 | 0.012 | 0.011 | 0.013 | 0.014 |
| 7.12 | 0.009 | 0.009 | 0.008 | 0.008 | 0.010 | 0.010 |
| 7.38 | 0.002 | 0.004 | 0.004 | 0.005 | 0.007 | 0.007 |
| 7.62 | 0.000 | 0.002 | 0.003 | 0.004 | 0.005 | 0.006 |
| 7.88 | 0.000 | 0.002 | 0.002 | 0.003 | 0.004 | 0.005 |
| 8.12 | 0.000 | 0.001 | 0.002 | 0.002 | 0.003 | 0.004 |
| 8.38 | 0.000 | 0.001 | 0.001 | 0.002 | 0.002 | 0.003 |

The spectrum of Au in 1/THz, smoothed by a Gaussian of σ = 0.15 THz, up to 8.4 THz and without the empty rows:

| THz | Harmonic | 300 K | 450 K | 600 K | 725 K | 875 K |
| --- | --- | --- | --- | --- | --- | --- |
| 0.12 | 0.005 | 0.004 | 0.004 | 0.007 | 0.009 | 0.018 |
| 0.38 | 0.009 | 0.023 | 0.025 | 0.031 | 0.040 | 0.063 |
| 0.62 | 0.042 | 0.065 | 0.069 | 0.081 | 0.097 | 0.134 |
| 0.88 | 0.084 | 0.122 | 0.130 | 0.160 | 0.181 | 0.220 |
| 1.12 | 0.164 | 0.208 | 0.229 | 0.268 | 0.288 | 0.321 |
| 1.38 | 0.310 | 0.343 | 0.368 | 0.388 | 0.396 | 0.401 |
| 1.62 | 0.475 | 0.475 | 0.474 | 0.463 | 0.453 | 0.420 |
| 1.88 | 0.527 | 0.485 | 0.467 | 0.445 | 0.432 | 0.389 |
| 2.12 | 0.415 | 0.402 | 0.393 | 0.373 | 0.362 | 0.332 |
| 2.38 | 0.345 | 0.337 | 0.329 | 0.308 | 0.292 | 0.276 |
| 2.62 | 0.320 | 0.289 | 0.276 | 0.259 | 0.246 | 0.235 |
| 2.88 | 0.267 | 0.248 | 0.235 | 0.225 | 0.214 | 0.203 |
| 3.12 | 0.243 | 0.211 | 0.198 | 0.191 | 0.181 | 0.173 |
| 3.38 | 0.209 | 0.169 | 0.158 | 0.153 | 0.148 | 0.143 |
| 3.62 | 0.140 | 0.123 | 0.122 | 0.117 | 0.117 | 0.117 |
| 3.88 | 0.077 | 0.085 | 0.094 | 0.092 | 0.093 | 0.097 |
| 4.12 | 0.052 | 0.067 | 0.077 | 0.076 | 0.078 | 0.081 |
| 4.38 | 0.062 | 0.064 | 0.070 | 0.068 | 0.070 | 0.069 |
| 4.62 | 0.063 | 0.065 | 0.064 | 0.064 | 0.063 | 0.060 |
| 4.88 | 0.057 | 0.063 | 0.058 | 0.057 | 0.053 | 0.050 |
| 5.12 | 0.057 | 0.050 | 0.047 | 0.044 | 0.042 | 0.040 |
| 5.38 | 0.044 | 0.032 | 0.031 | 0.030 | 0.031 | 0.031 |
| 5.62 | 0.012 | 0.017 | 0.018 | 0.020 | 0.022 | 0.023 |
| 5.88 | 0.000 | 0.009 | 0.011 | 0.014 | 0.016 | 0.018 |
| 6.12 | 0.000 | 0.006 | 0.009 | 0.011 | 0.013 | 0.015 |
| 6.38 | 0.001 | 0.006 | 0.008 | 0.010 | 0.011 | 0.012 |
| 6.62 | 0.004 | 0.006 | 0.007 | 0.009 | 0.009 | 0.010 |
| 6.88 | 0.002 | 0.005 | 0.006 | 0.007 | 0.007 | 0.008 |
| 7.12 | 0.003 | 0.004 | 0.004 | 0.005 | 0.005 | 0.006 |
| 7.38 | 0.003 | 0.003 | 0.003 | 0.003 | 0.004 | 0.005 |
| 7.62 | 0.001 | 0.001 | 0.002 | 0.003 | 0.003 | 0.004 |
| 7.88 | 0.000 | 0.001 | 0.001 | 0.002 | 0.002 | 0.003 |
| 8.12 | 0.000 | 0.001 | 0.001 | 0.002 | 0.002 | 0.002 |
| 8.38 | 0.000 | 0.001 | 0.001 | 0.001 | 0.002 | 0.002 |

The spectrum of Hg in 1/THz, smoothed by a Gaussian of σ = 0.15 THz, up to 8.4 THz and without the empty rows:

| THz | Harmonic | 300 K | 450 K | 600 K | 725 K | 875 K |
| --- | --- | --- | --- | --- | --- | --- |
| 0.12 | 0.005 | 0.005 | 0.004 | 0.007 | 0.009 | 0.017 |
| 0.38 | 0.009 | 0.027 | 0.027 | 0.034 | 0.039 | 0.060 |
| 0.62 | 0.048 | 0.081 | 0.076 | 0.086 | 0.099 | 0.129 |
| 0.88 | 0.100 | 0.148 | 0.150 | 0.161 | 0.195 | 0.213 |
| 1.12 | 0.197 | 0.223 | 0.263 | 0.268 | 0.303 | 0.315 |
| 1.38 | 0.350 | 0.333 | 0.405 | 0.383 | 0.395 | 0.414 |
| 1.62 | 0.471 | 0.476 | 0.531 | 0.483 | 0.478 | 0.469 |
| 1.88 | 0.548 | 0.559 | 0.565 | 0.525 | 0.497 | 0.433 |
| 2.12 | 0.600 | 0.504 | 0.458 | 0.447 | 0.402 | 0.342 |
| 2.38 | 0.428 | 0.346 | 0.305 | 0.307 | 0.282 | 0.271 |
| 2.62 | 0.212 | 0.224 | 0.216 | 0.218 | 0.223 | 0.229 |
| 2.88 | 0.145 | 0.198 | 0.184 | 0.203 | 0.200 | 0.202 |
| 3.12 | 0.184 | 0.201 | 0.171 | 0.191 | 0.179 | 0.176 |
| 3.38 | 0.240 | 0.181 | 0.155 | 0.160 | 0.156 | 0.152 |
| 3.62 | 0.158 | 0.133 | 0.126 | 0.126 | 0.130 | 0.130 |
| 3.88 | 0.071 | 0.099 | 0.097 | 0.098 | 0.104 | 0.104 |
| 4.12 | 0.091 | 0.082 | 0.077 | 0.079 | 0.079 | 0.079 |
| 4.38 | 0.065 | 0.053 | 0.051 | 0.057 | 0.055 | 0.059 |
| 4.62 | 0.012 | 0.027 | 0.029 | 0.036 | 0.035 | 0.042 |
| 4.88 | 0.005 | 0.017 | 0.018 | 0.024 | 0.024 | 0.030 |
| 5.12 | 0.005 | 0.012 | 0.013 | 0.017 | 0.018 | 0.022 |
| 5.38 | 0.003 | 0.007 | 0.009 | 0.012 | 0.014 | 0.017 |
| 5.62 | 0.000 | 0.005 | 0.007 | 0.009 | 0.011 | 0.014 |
| 5.88 | 0.000 | 0.003 | 0.005 | 0.008 | 0.009 | 0.012 |
| 6.12 | 0.000 | 0.003 | 0.004 | 0.007 | 0.008 | 0.012 |
| 6.38 | 0.001 | 0.003 | 0.005 | 0.009 | 0.010 | 0.011 |
| 6.62 | 0.002 | 0.007 | 0.008 | 0.011 | 0.010 | 0.009 |
| 6.88 | 0.003 | 0.014 | 0.012 | 0.010 | 0.008 | 0.007 |
| 7.12 | 0.022 | 0.013 | 0.010 | 0.006 | 0.005 | 0.005 |
| 7.38 | 0.017 | 0.006 | 0.004 | 0.003 | 0.003 | 0.004 |
| 7.62 | 0.002 | 0.002 | 0.002 | 0.002 | 0.002 | 0.003 |
| 7.88 | 0.000 | 0.001 | 0.001 | 0.002 | 0.002 | 0.002 |
| 8.12 | 0.000 | 0.001 | 0.001 | 0.001 | 0.001 | 0.002 |
| 8.38 | 0.000 | 0.001 | 0.001 | 0.001 | 0.001 | 0.001 |

The spectrum of Tl in 1/THz, smoothed by a Gaussian of σ = 0.15 THz, up to 8.4 THz and without the empty rows:

| THz | Harmonic | 300 K | 450 K | 600 K | 725 K | 875 K |
| --- | --- | --- | --- | --- | --- | --- |
| 0.12 | 0.006 | 0.005 | 0.005 | 0.006 | 0.010 | 0.019 |
| 0.38 | 0.010 | 0.028 | 0.029 | 0.032 | 0.044 | 0.064 |
| 0.62 | 0.049 | 0.077 | 0.080 | 0.090 | 0.106 | 0.130 |
| 0.88 | 0.104 | 0.149 | 0.157 | 0.178 | 0.190 | 0.216 |
| 1.12 | 0.209 | 0.254 | 0.280 | 0.288 | 0.285 | 0.337 |
| 1.38 | 0.364 | 0.386 | 0.404 | 0.382 | 0.379 | 0.413 |
| 1.62 | 0.491 | 0.482 | 0.456 | 0.432 | 0.443 | 0.414 |
| 1.88 | 0.488 | 0.485 | 0.466 | 0.429 | 0.440 | 0.393 |
| 2.12 | 0.474 | 0.421 | 0.432 | 0.391 | 0.384 | 0.346 |
| 2.38 | 0.420 | 0.329 | 0.332 | 0.332 | 0.315 | 0.291 |
| 2.62 | 0.245 | 0.247 | 0.245 | 0.274 | 0.277 | 0.248 |
| 2.88 | 0.190 | 0.216 | 0.225 | 0.254 | 0.255 | 0.226 |
| 3.12 | 0.210 | 0.224 | 0.232 | 0.241 | 0.225 | 0.213 |
| 3.38 | 0.264 | 0.224 | 0.209 | 0.200 | 0.182 | 0.183 |
| 3.62 | 0.228 | 0.172 | 0.151 | 0.144 | 0.129 | 0.136 |
| 3.88 | 0.110 | 0.099 | 0.091 | 0.089 | 0.086 | 0.093 |
| 4.12 | 0.033 | 0.051 | 0.051 | 0.053 | 0.056 | 0.064 |
| 4.38 | 0.017 | 0.031 | 0.031 | 0.035 | 0.037 | 0.044 |
| 4.62 | 0.011 | 0.020 | 0.020 | 0.026 | 0.027 | 0.031 |
| 4.88 | 0.006 | 0.014 | 0.013 | 0.020 | 0.022 | 0.022 |
| 5.12 | 0.005 | 0.010 | 0.009 | 0.013 | 0.016 | 0.017 |
| 5.38 | 0.002 | 0.006 | 0.007 | 0.009 | 0.011 | 0.013 |
| 5.62 | 0.000 | 0.004 | 0.005 | 0.006 | 0.008 | 0.011 |
| 5.88 | 0.000 | 0.002 | 0.004 | 0.005 | 0.007 | 0.009 |
| 6.12 | 0.000 | 0.002 | 0.003 | 0.005 | 0.006 | 0.009 |
| 6.38 | 0.001 | 0.003 | 0.004 | 0.006 | 0.007 | 0.009 |
| 6.62 | 0.002 | 0.003 | 0.005 | 0.008 | 0.010 | 0.009 |
| 6.88 | 0.001 | 0.008 | 0.011 | 0.012 | 0.011 | 0.008 |
| 7.12 | 0.004 | 0.017 | 0.016 | 0.012 | 0.008 | 0.006 |
| 7.38 | 0.032 | 0.015 | 0.010 | 0.007 | 0.005 | 0.004 |
| 7.62 | 0.017 | 0.005 | 0.004 | 0.004 | 0.003 | 0.003 |
| 7.88 | 0.001 | 0.001 | 0.002 | 0.002 | 0.002 | 0.002 |
| 8.12 | 0.000 | 0.001 | 0.001 | 0.001 | 0.002 | 0.002 |
| 8.38 | 0.000 | 0.001 | 0.001 | 0.001 | 0.001 | 0.001 |

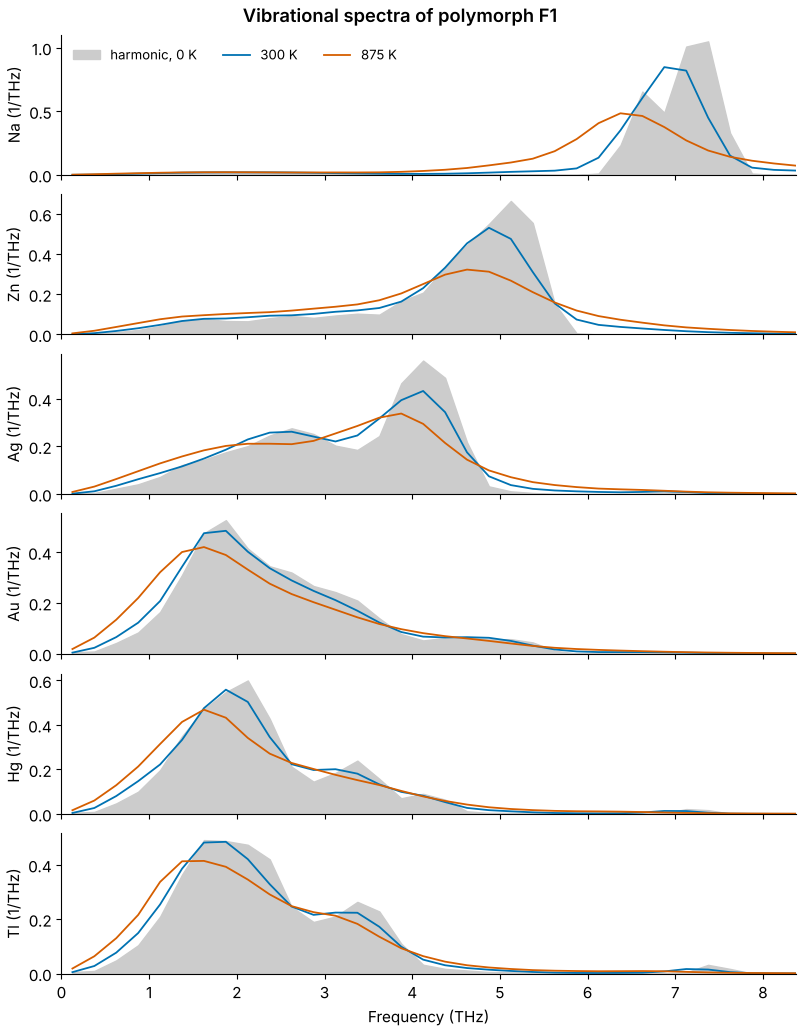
Each element's vibrational spectrum in polymorph F1, from its velocities at 300 and 875 K, over the harmonic spectrum of the same box at 0 K (grey). Each curve has an area of 1.

Each element's mean frequency is the first moment of its spectrum before smoothing, from 0.2 THz to a quarter above the highest harmonic mode. Broad tails count in it, so it can rise while the peaks fall. The table has it in THz, with the error from the scatter between parts of the run, and its change from the harmonic one.

| Element | Harmonic | 300 K | 450 K | 600 K | 725 K | 875 K |
| --- | --- | --- | --- | --- | --- | --- |
| Na | 6.82 | 6.67 ± 0.01 (−2.2%) | 6.57 ± 0.01 (−3.7%) | 6.50 ± 0.02 (−4.8%) | 6.40 ± 0.03 (−6.2%) | 6.28 ± 0.01 (−7.9%) |
| Zn | 4.31 | 4.29 ± 0.01 (−0.6%) | 4.25 ± 0.01 (−1.5%) | 4.24 ± 0.02 (−1.6%) | 4.21 ± 0.01 (−2.3%) | 4.16 ± 0.01 (−3.5%) |
| Ag | 3.28 | 3.24 ± 0.03 (−1.2%) | 3.24 ± 0.02 (−1.2%) | 3.24 ± 0.03 (−1.4%) | 3.22 ± 0.03 (−1.8%) | 3.18 ± 0.02 (−3.0%) |
| Au | 2.45 | 2.42 ± 0.01 (−1.3%) | 2.41 ± 0.01 (−1.7%) | 2.39 ± 0.02 (−2.8%) | 2.37 ± 0.01 (−3.5%) | 2.33 ± 0.01 (−5.2%) |
| Hg | 2.31 | 2.29 ± 0.02 (−0.7%) | 2.24 ± 0.01 (−3.0%) | 2.28 ± 0.03 (−1.4%) | 2.25 ± 0.02 (−2.4%) | 2.24 ± 0.01 (−2.8%) |
| Tl | 2.33 | 2.29 ± 0.02 (−1.8%) | 2.27 ± 0.02 (−2.6%) | 2.29 ± 0.03 (−1.7%) | 2.26 ± 0.01 (−3.0%) | 2.23 ± 0.02 (−4.4%) |

## Valence photoemission of Na4Tl2Zn12Ag3Hg3Au36, polymorph F1

An X-ray ejects a valence electron from close to a nucleus, where its orbital is much as in the free atom. So the spectrum is the density of filled states, with each element's s, p, d and f parts weighted by that atomic shell's cross-section: I(E) = Σ (σ/s) × D(E), with s the share that is explained below. The weights fall at different rates as the photons harden, so two photon energies tell the orbitals apart.

The states are from r²SCAN, at a cutoff of 500 eV, on the structure that r²SCAN+rVV10 relaxed, and are repeated in LAK, a meta-GGA of another design, for an error bar. Their energies are Kohn–Sham levels, which put localised bands at too small a binding energy. Spin–orbit splitting, satellites, lifetimes and the angle of emission are left out. Spectra are broadened to 0.6 eV at half height.

A cross-section is for a whole electron, while D(E) counts only the part of each state that lies inside the atoms' spheres. So each cross-section is divided by the share of the free atom's orbital that lies inside the same sphere. That is rough where the share is small, as for a cation's empty outer shells.

Nothing bound by more than 34 eV is shown.

Ordering of polymorph F1: F1-1, P1, 60 atoms, standing for orderings with 83% of the polymorph's weight at 300 K. Taken as metals: Na4Tl2Zn12Ag3Hg3Au36, ZnAu3, Zn3Au5, NaAu2, AgAu, NaTlHg4, Tl.

For reference, ZnAu3, Zn3Au5, NaAu2, AgAu, NaTlHg4 and Tl are relaxed in the same way and put through the same calculation. They made up the lowest mixture of competing phases at 0 K in the learned potential of the structure search. DFT may favour another mixture, so a sample that split could hold other phases, with other spectra.

The cross-sections are calculated for free atoms in their ground configurations, in the Hartree–Fock–Slater model, without relativity. For each electron of a shell l they are σ = (4π²αω/3)[l R(l − 1)² + (l + 1) R(l + 1)²]/(2l + 1), with R the radial dipole integral to the continuum. Each orbital is given the cross-section of the element's outermost shell of that kind. Where the filled s or p shell beneath is in the valence too, states within 6 eV of that deep band's peak are given the deep shell's cross-section instead. A d or f part with no such shell in the valence is mostly the neighbours' tails, and gets no weight.

| Shell | Level in the free atom (eV) | Barns per electron at 1.5 keV | Barns per electron at 6 keV | Radius set for the sphere (Å) | Share inside it |
| --- | --- | --- | --- | --- | --- |
| Na 3p | -3.0 | 5.25 | 0.0344 | 1.45 | 0.0663 |
| Na 2p | -36.3 | 423 | 2.74 | 1.45 | 0.999 |
| Zn 4s | -8.4 | 408 | 22.3 | 1.22 | 0.432 |
| Zn 4p | -3.8 | 107 | 2.31 | 1.22 | 0.129 |
| Zn 3d | -17.1 | 1080 | 5.15 | 1.22 | 0.985 |
| Ag 5s | -6.4 | 271 | 18.3 | 1.45 | 0.375 |
| Ag 4d | -12.7 | 2100 | 24.3 | 1.45 | 0.969 |
| Au 6s | -6.5 | 273 | 21.2 | 1.36 | 0.304 |
| Au 6p | -3.3 | 84.4 | 5.98 | 1.36 | 0.0732 |
| Au 5d | -12.6 | 2590 | 94.9 | 1.36 | 0.938 |
| Hg 6s | -7.7 | 355 | 27.6 | 1.32 | 0.361 |
| Hg 5d | -17.3 | 2990 | 113 | 1.32 | 0.955 |
| Tl 6s | -10.0 | 470 | 36.6 | 1.45 | 0.576 |
| Tl 5d | -24.0 | 3410 | 132 | 1.45 | 0.985 |
| Na 3s | -5.1 | 85.5 | 2.13 | 1.45 | 0.228 |
| Ag 5p | -3.3 | 85 | 3.48 | 1.45 | 0.101 |
| Hg 6p | -3.6 | 130 | 9.32 | 1.32 | 0.107 |
| Tl 6p | -4.6 | 237 | 17.1 | 1.45 | 0.273 |

### Na4Tl2Zn12Ag3Hg3Au36, polymorph F1, ordering F1-1

In r²SCAN, on a 4×4×4 mesh, the Fermi level is at 7.5252 eV. The settings and the last cycles are below, and then, as a sample of VASP's projections, those of the highest filled band at the first k-point. The atoms are 4 Na, 12 Zn, 3 Ag, 36 Au, 3 Hg, 2 Tl, in that order.

```
ENCUT = 500
ISMEAR = 0
SIGMA = 0.1
METAGGA = R2SCAN
LORBIT = 1
RWIGS = 1.45 1.22 1.45 1.36 1.32 1.45

       N       E                     dE             d eps       ncg     rms          rms(c)
DAV:   9    -0.223792039428E+04   -0.84989E-03   -0.95270E-03 40272   0.375E-01    0.104E-01
DAV:  10    -0.223792040988E+04   -0.15602E-04   -0.41361E-04 30432   0.127E-01
   1 F= -.22379204E+04 E0= -.22378808E+04  d E =-.791242E-01

band   503 # energy    7.47451092 # occ.  1.52652512
ion      s     py     pz     px    dxy    dyz    dz2    dxz  x2-y2  fy3x2   fxyz   fyz2    fz3   fxz2   fzx2    fx3    tot
    1  0.000  0.002  0.002  0.000  0.000  0.000  0.001  0.000  0.000  0.000  0.000  0.000  0.000  0.000  0.000  0.000  0.006
    2  0.000  0.002  0.002  0.000  0.000  0.000  0.000  0.000  0.000  0.000  0.000  0.000  0.000  0.000  0.000  0.000  0.005
    3  0.000  0.000  0.000  0.000  0.000  0.000  0.000  0.000  0.000  0.000  0.000  0.000  0.000  0.000  0.000  0.000  0.001
    4  0.001  0.000  0.001  0.000  0.000  0.000  0.000  0.000  0.000  0.000  0.000  0.000  0.000  0.000  0.000  0.000  0.003
    5  0.001  0.006  0.000  0.001  0.000  0.000  0.000  0.000  0.001  0.000  0.000  0.000  0.000  0.000  0.000  0.000  0.010
    6  0.003  0.005  0.001  0.001  0.000  0.000  0.000  0.000  0.001  0.000  0.000  0.000  0.000  0.000  0.000  0.000  0.013
    7  0.003  0.002  0.000  0.001  0.000  0.000  0.000  0.000  0.002  0.000  0.000  0.000  0.000  0.000  0.000  0.000  0.008
    8  0.002  0.004  0.000  0.001  0.000  0.000  0.000  0.000  0.001  0.000  0.000  0.000  0.000  0.000  0.000  0.000  0.009
    9  0.003  0.001  0.001  0.001  0.000  0.000  0.000  0.000  0.001  0.000  0.000  0.000  0.000  0.000  0.000  0.000  0.008
   10  0.000  0.000  0.000  0.001  0.000  0.000  0.000  0.000  0.000  0.000  0.000  0.000  0.000  0.000  0.000  0.000  0.002
   11  0.000  0.000  0.000  0.001  0.000  0.000  0.000  0.000  0.001  0.000  0.000  0.000  0.000  0.000  0.000  0.000  0.003
   12  0.009  0.004  0.000  0.001  0.000  0.000  0.000  0.000  0.001  0.000  0.000  0.000  0.000  0.000  0.000  0.000  0.016
   13  0.002  0.000  0.000  0.000  0.000  0.001  0.000  0.000  0.000  0.000  0.000  0.000  0.000  0.000  0.000  0.000  0.004
   14  0.004  0.003  0.001  0.000  0.000  0.001  0.000  0.000  0.000  0.000  0.000  0.000  0.000  0.000  0.000  0.000  0.009
   15  0.007  0.006  0.000  0.001  0.001  0.000  0.000  0.000  0.000  0.000  0.000  0.000  0.000  0.000  0.000  0.000  0.015
   16  0.003  0.001  0.000  0.000  0.000  0.000  0.000  0.000  0.000  0.000  0.000  0.000  0.000  0.000  0.000  0.000  0.005
   17  0.002  0.000  0.000  0.000  0.001  0.001  0.000  0.000  0.003  0.000  0.000  0.000  0.000  0.000  0.000  0.000  0.007
   18  0.001  0.002  0.000  0.000  0.000  0.001  0.001  0.000  0.000  0.000  0.000  0.000  0.000  0.000  0.000  0.000  0.005
   19  0.000  0.000  0.000  0.000  0.002  0.001  0.000  0.001  0.000  0.000  0.000  0.000  0.000  0.000  0.000  0.000  0.005
   20  0.003  0.000  0.001  0.000  0.000  0.000  0.001  0.001  0.001  0.000  0.000  0.000  0.000  0.000  0.000  0.000  0.007
   21  0.002  0.000  0.001  0.001  0.000  0.000  0.000  0.001  0.001  0.000  0.000  0.000  0.000  0.000  0.000  0.000  0.007
   22  0.000  0.000  0.001  0.001  0.001  0.003  0.000  0.001  0.000  0.000  0.000  0.000  0.000  0.000  0.000  0.000  0.008
   23  0.000  0.000  0.000  0.000  0.002  0.001  0.000  0.001  0.000  0.000  0.000  0.000  0.000  0.000  0.000  0.000  0.005
   24  0.000  0.003  0.000  0.001  0.001  0.000  0.001  0.001  0.005  0.000  0.000  0.000  0.000  0.000  0.000  0.000  0.012
   25  0.000  0.001  0.000  0.001  0.001  0.001  0.002  0.001  0.006  0.000  0.000  0.000  0.000  0.000  0.000  0.000  0.013
   26  0.001  0.002  0.001  0.000  0.000  0.000  0.003  0.002  0.008  0.000  0.000  0.000  0.000  0.000  0.000  0.000  0.018
   27  0.001  0.005  0.001  0.000  0.000  0.001  0.002  0.002  0.003  0.000  0.000  0.000  0.000  0.000  0.000  0.000  0.016
   28  0.000  0.001  0.002  0.004  0.001  0.001  0.000  0.000  0.001  0.000  0.000  0.000  0.000  0.000  0.000  0.000  0.010
   29  0.001  0.003  0.003  0.004  0.003  0.000  0.000  0.000  0.000  0.000  0.000  0.000  0.000  0.000  0.000  0.000  0.014
   30  0.011  0.009  0.000  0.001  0.002  0.002  0.000  0.000  0.003  0.000  0.000  0.000  0.000  0.000  0.000  0.000  0.028
   31  0.018  0.005  0.001  0.000  0.003  0.002  0.001  0.000  0.002  0.000  0.000  0.000  0.000  0.000  0.000  0.000  0.032
   32  0.000  0.000  0.000  0.000  0.002  0.000  0.000  0.000  0.002  0.000  0.000  0.000  0.000  0.000  0.000  0.000  0.004
   33  0.000  0.000  0.000  0.000  0.001  0.001  0.001  0.001  0.000  0.000  0.000  0.000  0.000  0.000  0.000  0.000  0.005
   34  0.000  0.001  0.001  0.002  0.000  0.000  0.000  0.000  0.001  0.000  0.000  0.000  0.000  0.000  0.000  0.000  0.005
   35  0.001  0.000  0.001  0.000  0.001  0.005  0.000  0.000  0.001  0.000  0.000  0.000  0.000  0.000  0.000  0.000  0.009
   36  0.000  0.002  0.002  0.000  0.000  0.000  0.000  0.001  0.001  0.000  0.000  0.000  0.000  0.000  0.000  0.000  0.006
   37  0.000  0.000  0.000  0.001  0.001  0.000  0.000  0.000  0.000  0.000  0.000  0.000  0.000  0.000  0.000  0.000  0.003
   38  0.000  0.000  0.000  0.000  0.000  0.001  0.000  0.000  0.000  0.000  0.000  0.000  0.000  0.000  0.000  0.000  0.002
   39  0.003  0.002  0.000  0.001  0.000  0.001  0.001  0.000  0.007  0.000  0.000  0.000  0.000  0.000  0.000  0.000  0.016
   40  0.006  0.007  0.001  0.000  0.008  0.000  0.002  0.000  0.004  0.000  0.000  0.000  0.000  0.000  0.000  0.000  0.028
   41  0.001  0.004  0.000  0.000  0.000  0.003  0.000  0.000  0.001  0.000  0.000  0.000  0.000  0.000  0.000  0.000  0.009
   42  0.019  0.002  0.001  0.000  0.004  0.003  0.003  0.000  0.001  0.000  0.000  0.000  0.000  0.000  0.000  0.000  0.035
   43  0.000  0.001  0.004  0.004  0.000  0.002  0.002  0.001  0.003  0.000  0.000  0.000  0.000  0.000  0.000  0.000  0.017
   44  0.000  0.000  0.000  0.000  0.002  0.002  0.000  0.002  0.001  0.000  0.000  0.000  0.000  0.000  0.000  0.000  0.007
   45  0.000  0.000  0.000  0.000  0.003  0.000  0.000  0.000  0.001  0.000  0.000  0.000  0.000  0.000  0.000  0.000  0.005
   46  0.001  0.000  0.002  0.000  0.000  0.004  0.000  0.000  0.000  0.000  0.000  0.000  0.000  0.000  0.000  0.000  0.008
   47  0.000  0.001  0.003  0.002  0.000  0.000  0.000  0.000  0.000  0.000  0.000  0.000  0.000  0.000  0.000  0.000  0.006
   48  0.001  0.000  0.000  0.001  0.001  0.000  0.001  0.000  0.001  0.000  0.000  0.000  0.000  0.000  0.000  0.000  0.004
   49  0.000  0.003  0.001  0.000  0.000  0.000  0.001  0.002  0.001  0.000  0.000  0.000  0.000  0.000  0.000  0.000  0.008
   50  0.004  0.005  0.001  0.001  0.000  0.000  0.000  0.000  0.004  0.000  0.000  0.000  0.000  0.000  0.000  0.000  0.016
   51  0.001  0.000  0.000  0.000  0.000  0.001  0.000  0.000  0.002  0.000  0.000  0.000  0.000  0.000  0.000  0.000  0.004
   52  0.007  0.002  0.001  0.000  0.001  0.002  0.000  0.001  0.001  0.000  0.000  0.000  0.000  0.000  0.000  0.000  0.016
   53  0.011  0.005  0.001  0.000  0.007  0.000  0.002  0.001  0.005  0.000  0.000  0.000  0.000  0.000  0.000  0.000  0.031
   54  0.004  0.001  0.003  0.004  0.001  0.000  0.001  0.000  0.001  0.000  0.000  0.000  0.000  0.000  0.000  0.000  0.015
   55  0.007  0.006  0.000  0.000  0.003  0.001  0.005  0.000  0.000  0.000  0.000  0.000  0.000  0.000  0.000  0.000  0.023
   56  0.000  0.001  0.000  0.000  0.000  0.001  0.002  0.000  0.000  0.000  0.000  0.000  0.000  0.000  0.000  0.000  0.004
   57  0.001  0.001  0.000  0.000  0.000  0.000  0.000  0.000  0.000  0.000  0.000  0.000  0.000  0.000  0.000  0.000  0.002
   58  0.000  0.000  0.002  0.000  0.000  0.001  0.000  0.000  0.000  0.000  0.000  0.000  0.000  0.000  0.000  0.000  0.003
   59  0.001  0.001  0.001  0.000  0.000  0.000  0.000  0.000  0.000  0.000  0.000  0.000  0.000  0.000  0.000  0.000  0.004
   60  0.000  0.001  0.006  0.000  0.000  0.000  0.000  0.000  0.000  0.000  0.000  0.000  0.000  0.000  0.000  0.000  0.007
tot    0.147  0.111  0.052  0.042  0.055  0.051  0.038  0.022  0.083  0.000  0.000  0.001  0.001  0.001  0.001  0.001  0.606
```

In LAK, on a 4×4×4 mesh, the Fermi level is at 7.9657 eV. The settings and the last cycles are below, and then, as a sample of VASP's projections, those of the highest filled band at the first k-point. The atoms are 4 Na, 12 Zn, 3 Ag, 36 Au, 3 Hg, 2 Tl, in that order.

```
ENCUT = 500
ISMEAR = 0
SIGMA = 0.1
METAGGA = LAK
LORBIT = 1
RWIGS = 1.45 1.22 1.45 1.36 1.32 1.45

       N       E                     dE             d eps       ncg     rms          rms(c)
DAV:  10     0.257511970200E+04   -0.13064E-03   -0.78919E-04 38120   0.169E-01    0.621E-02
DAV:  11     0.257511967426E+04   -0.27738E-04   -0.22355E-04 26968   0.984E-02
   1 F= 0.25751197E+04 E0= 0.25751589E+04  d E =-.785300E-01

band   503 # energy    7.91609935 # occ.  1.51723909
ion      s     py     pz     px    dxy    dyz    dz2    dxz  x2-y2  fy3x2   fxyz   fyz2    fz3   fxz2   fzx2    fx3    tot
    1  0.000  0.001  0.001  0.001  0.000  0.000  0.000  0.000  0.000  0.000  0.000  0.000  0.000  0.000  0.000  0.000  0.005
    2  0.000  0.002  0.001  0.000  0.000  0.000  0.000  0.000  0.000  0.000  0.000  0.000  0.000  0.000  0.000  0.000  0.005
    3  0.000  0.001  0.000  0.000  0.000  0.000  0.000  0.000  0.000  0.000  0.000  0.000  0.000  0.000  0.000  0.000  0.002
    4  0.001  0.000  0.000  0.000  0.000  0.000  0.000  0.000  0.001  0.000  0.000  0.000  0.000  0.000  0.000  0.000  0.003
    5  0.001  0.004  0.001  0.001  0.000  0.000  0.000  0.000  0.001  0.000  0.000  0.000  0.000  0.000  0.000  0.000  0.008
    6  0.002  0.002  0.000  0.002  0.000  0.000  0.000  0.000  0.001  0.000  0.000  0.000  0.000  0.000  0.000  0.000  0.009
    7  0.004  0.001  0.000  0.002  0.000  0.000  0.000  0.000  0.002  0.000  0.000  0.000  0.000  0.000  0.000  0.000  0.009
    8  0.003  0.002  0.000  0.003  0.000  0.000  0.000  0.000  0.001  0.000  0.000  0.000  0.000  0.000  0.000  0.000  0.010
    9  0.004  0.000  0.002  0.001  0.000  0.000  0.001  0.000  0.001  0.000  0.000  0.000  0.000  0.000  0.000  0.000  0.008
   10  0.000  0.001  0.000  0.000  0.000  0.001  0.000  0.000  0.000  0.000  0.000  0.000  0.000  0.000  0.000  0.000  0.003
   11  0.001  0.002  0.000  0.001  0.000  0.000  0.000  0.000  0.000  0.000  0.000  0.000  0.000  0.000  0.000  0.000  0.005
   12  0.008  0.002  0.000  0.001  0.000  0.000  0.001  0.000  0.000  0.000  0.000  0.000  0.000  0.000  0.000  0.000  0.013
   13  0.000  0.001  0.000  0.000  0.000  0.001  0.000  0.000  0.000  0.000  0.000  0.000  0.000  0.000  0.000  0.000  0.003
   14  0.004  0.002  0.001  0.001  0.000  0.000  0.000  0.000  0.000  0.000  0.000  0.000  0.000  0.000  0.000  0.000  0.009
   15  0.006  0.004  0.000  0.000  0.000  0.000  0.000  0.000  0.000  0.000  0.000  0.000  0.000  0.000  0.000  0.000  0.012
   16  0.003  0.002  0.000  0.001  0.000  0.000  0.001  0.000  0.001  0.000  0.000  0.000  0.000  0.000  0.000  0.000  0.008
   17  0.001  0.000  0.000  0.000  0.001  0.000  0.000  0.000  0.001  0.000  0.000  0.000  0.000  0.000  0.000  0.000  0.005
   18  0.000  0.000  0.000  0.000  0.000  0.000  0.000  0.000  0.000  0.000  0.000  0.000  0.000  0.000  0.000  0.000  0.002
   19  0.001  0.001  0.000  0.001  0.003  0.001  0.001  0.001  0.000  0.000  0.000  0.000  0.000  0.000  0.000  0.000  0.008
   20  0.001  0.000  0.000  0.000  0.000  0.000  0.000  0.000  0.000  0.000  0.000  0.000  0.000  0.000  0.000  0.000  0.004
   21  0.002  0.000  0.001  0.000  0.000  0.000  0.000  0.001  0.001  0.000  0.000  0.000  0.000  0.000  0.000  0.000  0.006
   22  0.000  0.000  0.000  0.000  0.001  0.005  0.000  0.001  0.001  0.000  0.000  0.000  0.000  0.000  0.000  0.000  0.010
   23  0.000  0.000  0.000  0.000  0.001  0.004  0.001  0.001  0.000  0.000  0.000  0.000  0.000  0.000  0.000  0.000  0.007
   24  0.000  0.001  0.000  0.000  0.001  0.000  0.002  0.001  0.002  0.000  0.000  0.000  0.000  0.000  0.000  0.000  0.008
   25  0.001  0.000  0.000  0.001  0.001  0.000  0.001  0.001  0.004  0.000  0.000  0.000  0.000  0.000  0.000  0.000  0.010
   26  0.000  0.001  0.001  0.000  0.000  0.001  0.002  0.001  0.008  0.000  0.000  0.000  0.000  0.000  0.000  0.000  0.015
   27  0.000  0.003  0.001  0.000  0.000  0.001  0.002  0.002  0.004  0.000  0.000  0.000  0.000  0.000  0.000  0.000  0.013
   28  0.001  0.003  0.001  0.002  0.002  0.003  0.000  0.000  0.000  0.000  0.000  0.000  0.000  0.000  0.000  0.000  0.013
   29  0.000  0.005  0.001  0.003  0.004  0.001  0.000  0.000  0.000  0.000  0.000  0.000  0.000  0.000  0.000  0.000  0.015
   30  0.012  0.005  0.000  0.002  0.003  0.002  0.000  0.000  0.002  0.000  0.000  0.000  0.000  0.000  0.000  0.000  0.027
   31  0.020  0.004  0.001  0.001  0.003  0.002  0.000  0.000  0.003  0.000  0.000  0.000  0.000  0.000  0.000  0.000  0.033
   32  0.000  0.000  0.000  0.000  0.003  0.001  0.000  0.001  0.001  0.000  0.000  0.000  0.000  0.000  0.000  0.000  0.007
   33  0.001  0.000  0.000  0.000  0.002  0.000  0.000  0.000  0.000  0.000  0.000  0.000  0.000  0.000  0.000  0.000  0.005
   34  0.000  0.000  0.003  0.002  0.000  0.000  0.001  0.000  0.000  0.000  0.000  0.000  0.000  0.000  0.000  0.000  0.007
   35  0.001  0.000  0.001  0.000  0.001  0.005  0.000  0.000  0.000  0.000  0.000  0.000  0.000  0.000  0.000  0.000  0.009
   36  0.001  0.001  0.001  0.000  0.000  0.000  0.000  0.001  0.001  0.000  0.000  0.000  0.000  0.000  0.000  0.000  0.006
   37  0.002  0.000  0.001  0.000  0.001  0.001  0.000  0.000  0.000  0.000  0.000  0.000  0.000  0.000  0.000  0.000  0.006
   38  0.000  0.001  0.000  0.000  0.000  0.000  0.000  0.000  0.000  0.000  0.000  0.000  0.000  0.000  0.000  0.000  0.002
   39  0.004  0.001  0.000  0.001  0.001  0.000  0.002  0.000  0.009  0.000  0.000  0.000  0.000  0.000  0.000  0.000  0.018
   40  0.007  0.004  0.001  0.000  0.009  0.000  0.002  0.001  0.005  0.000  0.000  0.000  0.000  0.000  0.000  0.000  0.028
   41  0.007  0.001  0.000  0.000  0.000  0.005  0.000  0.000  0.001  0.000  0.000  0.000  0.000  0.000  0.000  0.000  0.015
   42  0.027  0.002  0.000  0.000  0.006  0.001  0.004  0.000  0.000  0.000  0.000  0.000  0.000  0.000  0.000  0.000  0.041
   43  0.001  0.003  0.003  0.004  0.000  0.000  0.001  0.000  0.002  0.000  0.000  0.000  0.000  0.000  0.000  0.000  0.015
   44  0.001  0.000  0.000  0.000  0.003  0.001  0.001  0.002  0.000  0.000  0.000  0.000  0.000  0.000  0.000  0.000  0.008
   45  0.000  0.000  0.000  0.000  0.005  0.001  0.000  0.001  0.003  0.000  0.000  0.000  0.000  0.000  0.000  0.000  0.011
   46  0.002  0.000  0.002  0.001  0.001  0.004  0.000  0.000  0.000  0.000  0.000  0.000  0.000  0.000  0.000  0.000  0.011
   47  0.000  0.000  0.002  0.002  0.000  0.000  0.000  0.000  0.000  0.000  0.000  0.000  0.000  0.000  0.000  0.000  0.004
   48  0.000  0.000  0.001  0.001  0.001  0.001  0.000  0.000  0.000  0.000  0.000  0.000  0.000  0.000  0.000  0.000  0.004
   49  0.000  0.001  0.001  0.001  0.001  0.000  0.000  0.002  0.002  0.000  0.000  0.000  0.000  0.000  0.000  0.000  0.009
   50  0.001  0.002  0.001  0.001  0.000  0.001  0.001  0.000  0.006  0.000  0.000  0.000  0.000  0.000  0.000  0.000  0.013
   51  0.001  0.001  0.000  0.000  0.000  0.000  0.000  0.000  0.000  0.000  0.000  0.000  0.000  0.000  0.000  0.000  0.003
   52  0.005  0.002  0.000  0.001  0.001  0.003  0.000  0.001  0.004  0.000  0.000  0.000  0.000  0.000  0.000  0.000  0.017
   53  0.011  0.003  0.002  0.000  0.007  0.000  0.001  0.001  0.004  0.000  0.000  0.000  0.000  0.000  0.000  0.000  0.030
   54  0.004  0.002  0.003  0.004  0.000  0.000  0.001  0.000  0.001  0.000  0.000  0.000  0.000  0.000  0.000  0.000  0.017
   55  0.023  0.002  0.000  0.000  0.004  0.003  0.002  0.000  0.000  0.000  0.000  0.000  0.000  0.000  0.000  0.000  0.034
   56  0.002  0.000  0.000  0.000  0.000  0.001  0.001  0.000  0.000  0.000  0.000  0.000  0.000  0.000  0.000  0.000  0.005
   57  0.001  0.001  0.001  0.000  0.000  0.000  0.000  0.000  0.000  0.000  0.000  0.000  0.000  0.000  0.000  0.000  0.004
   58  0.002  0.000  0.002  0.000  0.000  0.001  0.000  0.000  0.000  0.000  0.000  0.000  0.000  0.000  0.000  0.000  0.006
   59  0.000  0.000  0.000  0.000  0.000  0.000  0.000  0.000  0.000  0.000  0.000  0.000  0.000  0.000  0.000  0.000  0.002
   60  0.001  0.001  0.004  0.000  0.000  0.000  0.000  0.000  0.000  0.000  0.000  0.000  0.000  0.000  0.000  0.000  0.007
tot    0.187  0.079  0.046  0.047  0.071  0.058  0.033  0.024  0.081  0.000  0.001  0.001  0.001  0.001  0.001  0.001  0.632
```

The filled states of r²SCAN, per eV and atom, summed from VASP's projections with a Gaussian of standard deviation 0.15 eV, and the two spectra in barns per eV and atom, are below. Rows with next to no filled states are left out.

| Binding energy (eV) | Na p | Zn s | Zn p | Zn d | Ag s | Ag d | Au s | Au p | Au d | Hg s | Hg d | Tl s | Tl d | At 1.5 keV | At 6 keV |
| --- | --- | --- | --- | --- | --- | --- | --- | --- | --- | --- | --- | --- | --- | --- | --- |
| -0.4 | 0.000 | 0.000 | 0.000 | 0.000 | 0.000 | 0.000 | 0.000 | 0.000 | 0.001 | 0.000 | 0.000 | 0.000 | 0.000 | 18.5 | 0.826 |
| -0.2 | 0.000 | 0.001 | 0.001 | 0.000 | 0.000 | 0.000 | 0.003 | 0.003 | 0.007 | 0.000 | 0.000 | 0.000 | 0.000 | 64 | 2.85 |
| 0.0 | 0.001 | 0.003 | 0.005 | 0.002 | 0.001 | 0.002 | 0.014 | 0.014 | 0.033 | 0.001 | 0.001 | 0.001 | 0.000 | 142 | 6.31 |
| 0.2 | 0.002 | 0.005 | 0.009 | 0.003 | 0.002 | 0.003 | 0.025 | 0.025 | 0.058 | 0.003 | 0.001 | 0.002 | 0.000 | 221 | 9.77 |
| 0.4 | 0.002 | 0.005 | 0.009 | 0.004 | 0.002 | 0.004 | 0.027 | 0.026 | 0.064 | 0.003 | 0.002 | 0.002 | 0.000 | 274 | 12 |
| 0.6 | 0.002 | 0.005 | 0.009 | 0.004 | 0.002 | 0.004 | 0.029 | 0.026 | 0.076 | 0.003 | 0.002 | 0.002 | 0.000 | 309 | 13.4 |
| 0.8 | 0.002 | 0.006 | 0.010 | 0.004 | 0.002 | 0.004 | 0.031 | 0.027 | 0.087 | 0.003 | 0.002 | 0.002 | 0.000 | 334 | 14.4 |
| 1.0 | 0.002 | 0.006 | 0.009 | 0.004 | 0.002 | 0.005 | 0.031 | 0.026 | 0.089 | 0.003 | 0.002 | 0.003 | 0.001 | 340 | 14.5 |
| 1.2 | 0.002 | 0.005 | 0.008 | 0.004 | 0.001 | 0.005 | 0.027 | 0.023 | 0.082 | 0.003 | 0.002 | 0.003 | 0.000 | 336 | 14.2 |
| 1.4 | 0.001 | 0.005 | 0.007 | 0.004 | 0.001 | 0.005 | 0.026 | 0.021 | 0.085 | 0.003 | 0.002 | 0.003 | 0.000 | 341 | 14.3 |
| 1.6 | 0.001 | 0.005 | 0.007 | 0.004 | 0.002 | 0.006 | 0.027 | 0.021 | 0.097 | 0.003 | 0.002 | 0.003 | 0.000 | 361 | 14.9 |
| 1.8 | 0.001 | 0.005 | 0.006 | 0.004 | 0.001 | 0.007 | 0.025 | 0.019 | 0.103 | 0.003 | 0.002 | 0.003 | 0.000 | 392 | 15.9 |
| 2.0 | 0.001 | 0.005 | 0.006 | 0.004 | 0.001 | 0.009 | 0.026 | 0.018 | 0.121 | 0.003 | 0.002 | 0.003 | 0.000 | 446 | 17.7 |
| 2.2 | 0.001 | 0.005 | 0.005 | 0.004 | 0.001 | 0.011 | 0.027 | 0.017 | 0.150 | 0.003 | 0.002 | 0.003 | 0.000 | 536 | 20.8 |
| 2.4 | 0.001 | 0.004 | 0.005 | 0.004 | 0.001 | 0.013 | 0.025 | 0.014 | 0.189 | 0.002 | 0.002 | 0.003 | 0.000 | 699 | 26.5 |
| 2.6 | 0.001 | 0.003 | 0.004 | 0.004 | 0.001 | 0.017 | 0.023 | 0.012 | 0.286 | 0.002 | 0.002 | 0.003 | 0.000 | 1020 | 37.6 |
| 2.8 | 0.001 | 0.002 | 0.004 | 0.005 | 0.001 | 0.032 | 0.019 | 0.011 | 0.447 | 0.001 | 0.003 | 0.002 | 0.000 | 1610 | 58.3 |
| 3.0 | 0.001 | 0.002 | 0.004 | 0.010 | 0.001 | 0.062 | 0.018 | 0.011 | 0.816 | 0.001 | 0.005 | 0.002 | 0.001 | 2490 | 88.9 |
| 3.2 | 0.001 | 0.002 | 0.005 | 0.018 | 0.001 | 0.083 | 0.018 | 0.012 | 1.225 | 0.001 | 0.009 | 0.001 | 0.001 | 3370 | 120 |
| 3.4 | 0.001 | 0.002 | 0.005 | 0.024 | 0.001 | 0.096 | 0.018 | 0.013 | 1.381 | 0.001 | 0.010 | 0.001 | 0.001 | 3920 | 139 |
| 3.6 | 0.002 | 0.003 | 0.006 | 0.028 | 0.001 | 0.106 | 0.017 | 0.015 | 1.386 | 0.001 | 0.010 | 0.001 | 0.001 | 4170 | 147 |
| 3.8 | 0.002 | 0.004 | 0.007 | 0.033 | 0.001 | 0.129 | 0.016 | 0.017 | 1.403 | 0.001 | 0.011 | 0.001 | 0.001 | 4290 | 151 |
| 4.0 | 0.002 | 0.004 | 0.007 | 0.037 | 0.001 | 0.143 | 0.015 | 0.019 | 1.460 | 0.001 | 0.013 | 0.001 | 0.001 | 4350 | 152 |
| 4.2 | 0.002 | 0.004 | 0.008 | 0.037 | 0.001 | 0.144 | 0.014 | 0.020 | 1.396 | 0.001 | 0.013 | 0.001 | 0.002 | 4280 | 149 |
| 4.4 | 0.002 | 0.004 | 0.008 | 0.037 | 0.001 | 0.147 | 0.014 | 0.021 | 1.302 | 0.001 | 0.012 | 0.001 | 0.002 | 4160 | 145 |
| 4.6 | 0.003 | 0.004 | 0.009 | 0.042 | 0.002 | 0.159 | 0.016 | 0.022 | 1.310 | 0.001 | 0.013 | 0.001 | 0.002 | 4110 | 142 |
| 4.8 | 0.003 | 0.004 | 0.010 | 0.047 | 0.002 | 0.180 | 0.017 | 0.023 | 1.282 | 0.001 | 0.015 | 0.001 | 0.001 | 4110 | 142 |
| 5.0 | 0.002 | 0.004 | 0.011 | 0.058 | 0.002 | 0.167 | 0.020 | 0.025 | 1.288 | 0.002 | 0.017 | 0.001 | 0.001 | 4120 | 142 |
| 5.2 | 0.002 | 0.004 | 0.012 | 0.072 | 0.002 | 0.130 | 0.024 | 0.026 | 1.329 | 0.002 | 0.020 | 0.001 | 0.002 | 4110 | 143 |
| 5.4 | 0.002 | 0.004 | 0.013 | 0.080 | 0.002 | 0.100 | 0.025 | 0.025 | 1.300 | 0.002 | 0.021 | 0.001 | 0.002 | 4020 | 141 |
| 5.6 | 0.002 | 0.005 | 0.014 | 0.084 | 0.003 | 0.091 | 0.028 | 0.022 | 1.255 | 0.002 | 0.020 | 0.001 | 0.002 | 3860 | 136 |
| 5.8 | 0.002 | 0.006 | 0.015 | 0.092 | 0.003 | 0.090 | 0.035 | 0.020 | 1.179 | 0.002 | 0.020 | 0.001 | 0.002 | 3580 | 125 |
| 6.0 | 0.001 | 0.008 | 0.015 | 0.098 | 0.005 | 0.093 | 0.047 | 0.017 | 0.989 | 0.002 | 0.020 | 0.001 | 0.002 | 3110 | 109 |
| 6.2 | 0.001 | 0.010 | 0.016 | 0.096 | 0.008 | 0.088 | 0.055 | 0.015 | 0.751 | 0.003 | 0.017 | 0.001 | 0.002 | 2480 | 86.3 |
| 6.4 | 0.001 | 0.010 | 0.013 | 0.086 | 0.008 | 0.061 | 0.054 | 0.012 | 0.489 | 0.004 | 0.014 | 0.001 | 0.001 | 1790 | 62.4 |
| 6.6 | 0.001 | 0.010 | 0.010 | 0.075 | 0.005 | 0.029 | 0.049 | 0.009 | 0.287 | 0.006 | 0.012 | 0.001 | 0.001 | 1210 | 42.7 |
| 6.8 | 0.001 | 0.012 | 0.009 | 0.066 | 0.003 | 0.014 | 0.043 | 0.008 | 0.190 | 0.010 | 0.013 | 0.002 | 0.001 | 847 | 30.1 |
| 7.0 | 0.001 | 0.016 | 0.008 | 0.064 | 0.002 | 0.008 | 0.035 | 0.008 | 0.138 | 0.014 | 0.016 | 0.002 | 0.000 | 695 | 24.1 |
| 7.2 | 0.001 | 0.019 | 0.006 | 0.090 | 0.001 | 0.004 | 0.030 | 0.008 | 0.098 | 0.014 | 0.029 | 0.004 | 0.000 | 853 | 24.9 |
| 7.4 | 0.001 | 0.020 | 0.004 | 0.386 | 0.001 | 0.003 | 0.029 | 0.009 | 0.085 | 0.010 | 0.086 | 0.006 | 0.000 | 1600 | 37.4 |
| 7.6 | 0.001 | 0.021 | 0.004 | 1.461 | 0.001 | 0.004 | 0.027 | 0.011 | 0.132 | 0.004 | 0.277 | 0.007 | 0.000 | 2980 | 63.4 |
| 7.8 | 0.001 | 0.022 | 0.004 | 2.496 | 0.002 | 0.007 | 0.038 | 0.017 | 0.238 | 0.002 | 0.558 | 0.008 | 0.000 | 4180 | 88.5 |
| 8.0 | 0.001 | 0.021 | 0.004 | 2.304 | 0.002 | 0.009 | 0.066 | 0.017 | 0.271 | 0.003 | 0.514 | 0.008 | 0.000 | 4150 | 90.4 |
| 8.2 | 0.001 | 0.021 | 0.004 | 1.247 | 0.002 | 0.006 | 0.079 | 0.012 | 0.181 | 0.005 | 0.297 | 0.009 | 0.001 | 2930 | 67.1 |
| 8.4 | 0.001 | 0.021 | 0.003 | 0.364 | 0.001 | 0.003 | 0.056 | 0.008 | 0.072 | 0.004 | 0.103 | 0.012 | 0.000 | 1500 | 37.4 |
| 8.6 | 0.000 | 0.018 | 0.002 | 0.054 | 0.001 | 0.001 | 0.038 | 0.006 | 0.021 | 0.002 | 0.021 | 0.014 | 0.000 | 582 | 17.2 |
| 8.8 | 0.000 | 0.014 | 0.001 | 0.010 | 0.001 | 0.000 | 0.032 | 0.004 | 0.009 | 0.002 | 0.006 | 0.012 | 0.000 | 208 | 8.14 |
| 9.0 | 0.000 | 0.012 | 0.001 | 0.003 | 0.001 | 0.000 | 0.028 | 0.003 | 0.005 | 0.001 | 0.003 | 0.008 | 0.000 | 97.2 | 5.01 |
| 9.2 | 0.000 | 0.012 | 0.001 | 0.002 | 0.001 | 0.000 | 0.026 | 0.002 | 0.003 | 0.001 | 0.001 | 0.006 | 0.000 | 64.7 | 3.82 |
| 9.4 | 0.000 | 0.011 | 0.001 | 0.001 | 0.001 | 0.000 | 0.024 | 0.002 | 0.002 | 0.001 | 0.001 | 0.005 | 0.000 | 50.5 | 3.17 |
| 9.6 | 0.000 | 0.010 | 0.000 | 0.000 | 0.001 | 0.000 | 0.022 | 0.001 | 0.001 | 0.001 | 0.000 | 0.004 | 0.000 | 41.3 | 2.7 |
| 9.8 | 0.000 | 0.008 | 0.000 | 0.000 | 0.001 | 0.000 | 0.020 | 0.001 | 0.001 | 0.001 | 0.000 | 0.003 | 0.000 | 32.6 | 2.18 |
| 10.0 | 0.000 | 0.005 | 0.000 | 0.000 | 0.000 | 0.000 | 0.013 | 0.000 | 0.000 | 0.001 | 0.000 | 0.002 | 0.000 | 22.4 | 1.52 |
| 10.2 | 0.000 | 0.003 | 0.000 | 0.000 | 0.000 | 0.000 | 0.007 | 0.000 | 0.000 | 0.000 | 0.000 | 0.001 | 0.000 | 12.3 | 0.84 |
| 11.6 | 0.000 | 0.000 | 0.000 | 0.000 | 0.000 | 0.000 | 0.000 | 0.000 | 0.000 | 0.000 | 0.000 | 0.000 | 0.001 | 120 | 4.65 |
| 11.8 | 0.000 | 0.000 | 0.000 | 0.000 | 0.000 | 0.000 | 0.000 | 0.000 | 0.000 | 0.000 | 0.000 | 0.000 | 0.032 | 530 | 20.5 |
| 12.0 | 0.000 | 0.000 | 0.000 | 0.000 | 0.000 | 0.000 | 0.001 | 0.000 | 0.002 | 0.000 | 0.000 | 0.000 | 0.374 | 1280 | 49.5 |
| 12.2 | 0.000 | 0.000 | 0.000 | 0.000 | 0.000 | 0.001 | 0.002 | 0.001 | 0.004 | 0.000 | 0.000 | 0.000 | 0.809 | 1680 | 65.1 |
| 12.4 | 0.000 | 0.000 | 0.000 | 0.000 | 0.000 | 0.000 | 0.001 | 0.000 | 0.002 | 0.000 | 0.000 | 0.000 | 0.317 | 1200 | 46.6 |
| 12.6 | 0.000 | 0.000 | 0.000 | 0.000 | 0.000 | 0.000 | 0.000 | 0.000 | 0.000 | 0.000 | 0.000 | 0.000 | 0.022 | 469 | 18.2 |
| 24.4 | 0.004 | 0.000 | 0.000 | 0.000 | 0.000 | 0.000 | 0.000 | 0.000 | 0.000 | 0.000 | 0.000 | 0.000 | 0.000 | 33.4 | 0.216 |
| 24.6 | 0.122 | 0.000 | 0.000 | 0.000 | 0.000 | 0.000 | 0.000 | 0.000 | 0.000 | 0.000 | 0.000 | 0.000 | 0.000 | 117 | 0.76 |
| 24.8 | 0.723 | 0.000 | 0.000 | 0.000 | 0.000 | 0.000 | 0.000 | 0.000 | 0.000 | 0.000 | 0.000 | 0.000 | 0.000 | 229 | 1.48 |
| 25.0 | 0.896 | 0.000 | 0.000 | 0.000 | 0.000 | 0.000 | 0.000 | 0.000 | 0.000 | 0.000 | 0.000 | 0.000 | 0.000 | 247 | 1.6 |
| 25.2 | 0.220 | 0.000 | 0.000 | 0.000 | 0.000 | 0.000 | 0.000 | 0.000 | 0.000 | 0.000 | 0.000 | 0.000 | 0.000 | 147 | 0.954 |
| 25.4 | 0.010 | 0.000 | 0.000 | 0.000 | 0.000 | 0.000 | 0.000 | 0.000 | 0.000 | 0.000 | 0.000 | 0.000 | 0.000 | 48.3 | 0.313 |

The peaks at 1.5 keV are below. A peak's place in LAK is the energy that has the same share of the electrons above it.

| Phase | Binding energy (eV) | In LAK (eV) | Height (b/eV per atom) | Made of |
| --- | --- | --- | --- | --- |
| F1-1 | 4.0 ± 0.1 | 4.1 | 4350 | Au d 90% |
| F1-1 | 7.9 ± 0.2 | 8.1 | 4350 | Zn d 51%, Hg d 32%, Au d 14% |
| F1-1 | 12.2 ± 0.3 | 12.5 | 1680 | Tl d 99% |

### ZnAu3, a competing phase

In r²SCAN, on a 7×7×5 mesh, the Fermi level is at 8.4997 eV. The settings and the last cycles are below, and then, as a sample of VASP's projections, those of the highest filled band at the first k-point. The atoms are 4 Zn, 12 Au, in that order.

```
ENCUT = 500
ISMEAR = 0
SIGMA = 0.1
METAGGA = R2SCAN
LORBIT = 1
RWIGS = 1.22 1.36

       N       E                     dE             d eps       ncg     rms          rms(c)
DAV:   9    -0.636582744390E+03    0.24817E-04   -0.93793E-05 22224   0.903E-02    0.242E-02
DAV:  10    -0.636582738648E+03    0.57416E-05   -0.86571E-06 13520   0.342E-02
   1 F= -.63658274E+03 E0= -.63657354E+03  d E =-.184060E-01

band   140 # energy    8.35980019 # occ.  1.95208878
ion      s     py     pz     px    dxy    dyz    dz2    dxz  x2-y2  fy3x2   fxyz   fyz2    fz3   fxz2   fzx2    fx3    tot
    1  0.002  0.000  0.000  0.025  0.000  0.000  0.000  0.000  0.001  0.000  0.000  0.000  0.000  0.000  0.000  0.000  0.028
    2  0.002  0.000  0.000  0.025  0.000  0.000  0.000  0.000  0.001  0.000  0.000  0.000  0.000  0.000  0.000  0.000  0.028
    3  0.002  0.000  0.000  0.025  0.000  0.000  0.000  0.000  0.001  0.000  0.000  0.000  0.000  0.000  0.000  0.000  0.028
    4  0.002  0.000  0.000  0.025  0.000  0.000  0.000  0.000  0.001  0.000  0.000  0.000  0.000  0.000  0.000  0.000  0.028
    5  0.000  0.000  0.000  0.027  0.000  0.000  0.000  0.000  0.000  0.000  0.000  0.000  0.000  0.000  0.000  0.001  0.028
    6  0.000  0.000  0.000  0.027  0.000  0.000  0.000  0.000  0.000  0.000  0.000  0.000  0.000  0.000  0.000  0.001  0.028
    7  0.000  0.000  0.000  0.027  0.000  0.000  0.000  0.000  0.000  0.000  0.000  0.000  0.000  0.000  0.000  0.001  0.028
    8  0.002  0.000  0.000  0.023  0.000  0.000  0.001  0.000  0.002  0.000  0.000  0.000  0.000  0.000  0.000  0.001  0.029
    9  0.000  0.000  0.000  0.024  0.000  0.003  0.000  0.000  0.000  0.000  0.000  0.000  0.000  0.000  0.000  0.001  0.028
   10  0.002  0.000  0.000  0.023  0.000  0.000  0.001  0.000  0.002  0.000  0.000  0.000  0.000  0.000  0.000  0.001  0.029
   11  0.000  0.000  0.000  0.024  0.000  0.003  0.000  0.000  0.000  0.000  0.000  0.000  0.000  0.000  0.000  0.001  0.028
   12  0.000  0.000  0.000  0.027  0.000  0.000  0.000  0.000  0.000  0.000  0.000  0.000  0.000  0.000  0.000  0.001  0.028
   13  0.002  0.000  0.000  0.023  0.000  0.000  0.001  0.000  0.002  0.000  0.000  0.000  0.000  0.000  0.000  0.001  0.029
   14  0.002  0.000  0.000  0.023  0.000  0.000  0.001  0.000  0.002  0.000  0.000  0.000  0.000  0.000  0.000  0.001  0.029
   15  0.000  0.000  0.000  0.024  0.000  0.003  0.000  0.000  0.000  0.000  0.000  0.000  0.000  0.000  0.000  0.001  0.028
   16  0.000  0.000  0.000  0.024  0.000  0.003  0.000  0.000  0.000  0.000  0.000  0.000  0.000  0.000  0.000  0.001  0.028
tot    0.016  0.000  0.000  0.395  0.001  0.011  0.003  0.001  0.010  0.000  0.000  0.000  0.000  0.005  0.000  0.008  0.450
```

In LAK, on a 7×7×5 mesh, the Fermi level is at 8.9272 eV. The settings and the last cycles are below, and then, as a sample of VASP's projections, those of the highest filled band at the first k-point. The atoms are 4 Zn, 12 Au, in that order.

```
ENCUT = 500
ISMEAR = 0
SIGMA = 0.1
METAGGA = LAK
LORBIT = 1
RWIGS = 1.22 1.36

       N       E                     dE             d eps       ncg     rms          rms(c)
DAV:   8     0.735469015132E+03    0.29134E-04   -0.16779E-04 23536   0.267E-01    0.183E-02
DAV:   9     0.735469023361E+03    0.82282E-05   -0.36960E-05 16048   0.693E-02
   1 F= 0.73546902E+03 E0= 0.73547847E+03  d E =-.189023E-01

band   140 # energy    8.90998909 # occ.  1.19231817
ion      s     py     pz     px    dxy    dyz    dz2    dxz  x2-y2  fy3x2   fxyz   fyz2    fz3   fxz2   fzx2    fx3    tot
    1  0.002  0.000  0.000  0.026  0.000  0.000  0.000  0.000  0.001  0.000  0.000  0.000  0.000  0.000  0.000  0.000  0.029
    2  0.002  0.000  0.000  0.026  0.000  0.000  0.000  0.000  0.001  0.000  0.000  0.000  0.000  0.000  0.000  0.000  0.029
    3  0.002  0.000  0.000  0.026  0.000  0.000  0.000  0.000  0.001  0.000  0.000  0.000  0.000  0.000  0.000  0.000  0.029
    4  0.002  0.000  0.000  0.026  0.000  0.000  0.000  0.000  0.001  0.000  0.000  0.000  0.000  0.000  0.000  0.000  0.029
    5  0.000  0.000  0.000  0.026  0.000  0.000  0.000  0.000  0.000  0.000  0.000  0.000  0.000  0.000  0.000  0.001  0.028
    6  0.000  0.000  0.000  0.026  0.000  0.000  0.000  0.000  0.000  0.000  0.000  0.000  0.000  0.000  0.000  0.001  0.028
    7  0.000  0.000  0.000  0.026  0.000  0.000  0.000  0.000  0.000  0.000  0.000  0.000  0.000  0.000  0.000  0.001  0.028
    8  0.002  0.000  0.000  0.023  0.000  0.000  0.001  0.000  0.002  0.000  0.000  0.000  0.000  0.000  0.000  0.001  0.028
    9  0.000  0.000  0.000  0.024  0.000  0.003  0.000  0.000  0.000  0.000  0.000  0.000  0.000  0.000  0.000  0.001  0.028
   10  0.002  0.000  0.000  0.023  0.000  0.000  0.001  0.000  0.002  0.000  0.000  0.000  0.000  0.000  0.000  0.001  0.028
   11  0.000  0.000  0.000  0.024  0.000  0.003  0.000  0.000  0.000  0.000  0.000  0.000  0.000  0.000  0.000  0.001  0.028
   12  0.000  0.000  0.000  0.026  0.000  0.000  0.000  0.000  0.000  0.000  0.000  0.000  0.000  0.000  0.000  0.001  0.028
   13  0.002  0.000  0.000  0.023  0.000  0.000  0.001  0.000  0.002  0.000  0.000  0.000  0.000  0.000  0.000  0.001  0.028
   14  0.002  0.000  0.000  0.023  0.000  0.000  0.001  0.000  0.002  0.000  0.000  0.000  0.000  0.000  0.000  0.001  0.028
   15  0.000  0.000  0.000  0.024  0.000  0.003  0.000  0.000  0.000  0.000  0.000  0.000  0.000  0.000  0.000  0.001  0.028
   16  0.000  0.000  0.000  0.024  0.000  0.003  0.000  0.000  0.000  0.000  0.000  0.000  0.000  0.000  0.000  0.001  0.028
tot    0.016  0.000  0.000  0.393  0.001  0.012  0.003  0.001  0.009  0.000  0.000  0.000  0.000  0.005  0.000  0.008  0.448
```

The filled states of r²SCAN, per eV and atom, summed from VASP's projections with a Gaussian of standard deviation 0.15 eV, and the two spectra in barns per eV and atom, are below. Rows with next to no filled states are left out.

| Binding energy (eV) | Zn s | Zn p | Zn d | Au s | Au p | Au d | At 1.5 keV | At 6 keV |
| --- | --- | --- | --- | --- | --- | --- | --- | --- |
| -0.4 | 0.000 | 0.000 | 0.000 | 0.000 | 0.000 | 0.001 | 15.5 | 0.676 |
| -0.2 | 0.001 | 0.001 | 0.000 | 0.003 | 0.003 | 0.008 | 49.9 | 2.18 |
| 0.0 | 0.003 | 0.004 | 0.001 | 0.009 | 0.012 | 0.028 | 108 | 4.72 |
| 0.2 | 0.005 | 0.008 | 0.002 | 0.013 | 0.023 | 0.049 | 172 | 7.5 |
| 0.4 | 0.005 | 0.009 | 0.002 | 0.015 | 0.026 | 0.057 | 233 | 10.1 |
| 0.6 | 0.007 | 0.010 | 0.003 | 0.021 | 0.030 | 0.084 | 296 | 12.7 |
| 0.8 | 0.009 | 0.011 | 0.004 | 0.026 | 0.036 | 0.105 | 343 | 14.7 |
| 1.0 | 0.010 | 0.010 | 0.004 | 0.024 | 0.035 | 0.096 | 364 | 15.5 |
| 1.2 | 0.010 | 0.010 | 0.005 | 0.027 | 0.035 | 0.109 | 375 | 15.8 |
| 1.4 | 0.009 | 0.008 | 0.005 | 0.026 | 0.029 | 0.111 | 379 | 15.8 |
| 1.6 | 0.008 | 0.006 | 0.004 | 0.023 | 0.022 | 0.105 | 396 | 16.3 |
| 1.8 | 0.007 | 0.006 | 0.005 | 0.026 | 0.023 | 0.133 | 453 | 18.3 |
| 2.0 | 0.007 | 0.006 | 0.006 | 0.027 | 0.022 | 0.173 | 550 | 21.8 |
| 2.2 | 0.006 | 0.005 | 0.005 | 0.023 | 0.020 | 0.199 | 734 | 28.4 |
| 2.4 | 0.006 | 0.005 | 0.005 | 0.020 | 0.019 | 0.302 | 1130 | 42.9 |
| 2.6 | 0.006 | 0.004 | 0.007 | 0.020 | 0.019 | 0.649 | 1730 | 64.8 |
| 2.8 | 0.006 | 0.004 | 0.009 | 0.017 | 0.018 | 0.880 | 2270 | 84.2 |
| 3.0 | 0.006 | 0.004 | 0.011 | 0.015 | 0.019 | 0.869 | 2700 | 99.9 |
| 3.2 | 0.006 | 0.004 | 0.017 | 0.018 | 0.022 | 1.123 | 3250 | 120 |
| 3.4 | 0.005 | 0.005 | 0.026 | 0.023 | 0.024 | 1.462 | 3830 | 141 |
| 3.6 | 0.004 | 0.006 | 0.030 | 0.022 | 0.025 | 1.539 | 4110 | 151 |
| 3.8 | 0.003 | 0.006 | 0.032 | 0.017 | 0.022 | 1.395 | 4200 | 154 |
| 4.0 | 0.002 | 0.006 | 0.044 | 0.016 | 0.023 | 1.531 | 4390 | 161 |
| 4.2 | 0.002 | 0.008 | 0.057 | 0.020 | 0.026 | 1.730 | 4570 | 167 |
| 4.4 | 0.002 | 0.011 | 0.054 | 0.021 | 0.029 | 1.647 | 4430 | 162 |
| 4.6 | 0.003 | 0.012 | 0.041 | 0.019 | 0.030 | 1.347 | 4020 | 148 |
| 4.8 | 0.003 | 0.014 | 0.042 | 0.019 | 0.032 | 1.234 | 3750 | 138 |
| 5.0 | 0.004 | 0.015 | 0.051 | 0.021 | 0.035 | 1.321 | 3730 | 137 |
| 5.2 | 0.004 | 0.015 | 0.059 | 0.020 | 0.036 | 1.348 | 3730 | 137 |
| 5.4 | 0.003 | 0.013 | 0.063 | 0.019 | 0.035 | 1.241 | 3660 | 134 |
| 5.6 | 0.003 | 0.014 | 0.071 | 0.022 | 0.034 | 1.221 | 3670 | 134 |
| 5.8 | 0.004 | 0.016 | 0.090 | 0.028 | 0.033 | 1.315 | 3840 | 139 |
| 6.0 | 0.004 | 0.018 | 0.126 | 0.036 | 0.032 | 1.427 | 4020 | 145 |
| 6.2 | 0.004 | 0.019 | 0.167 | 0.041 | 0.030 | 1.437 | 3950 | 142 |
| 6.4 | 0.005 | 0.020 | 0.185 | 0.051 | 0.025 | 1.209 | 3500 | 125 |
| 6.6 | 0.008 | 0.017 | 0.175 | 0.063 | 0.022 | 0.902 | 2820 | 100 |
| 6.8 | 0.013 | 0.014 | 0.154 | 0.069 | 0.020 | 0.629 | 2140 | 76.2 |
| 7.0 | 0.024 | 0.011 | 0.145 | 0.068 | 0.019 | 0.448 | 1650 | 58 |
| 7.2 | 0.036 | 0.008 | 0.162 | 0.060 | 0.018 | 0.370 | 1380 | 45.7 |
| 7.4 | 0.041 | 0.005 | 0.249 | 0.046 | 0.016 | 0.246 | 1450 | 38.1 |
| 7.6 | 0.041 | 0.004 | 0.843 | 0.040 | 0.016 | 0.202 | 2160 | 38.7 |
| 7.8 | 0.029 | 0.004 | 2.609 | 0.040 | 0.024 | 0.263 | 3320 | 48.1 |
| 8.0 | 0.024 | 0.005 | 3.525 | 0.073 | 0.027 | 0.414 | 3890 | 56 |
| 8.2 | 0.024 | 0.005 | 2.152 | 0.114 | 0.019 | 0.364 | 3160 | 50.2 |
| 8.4 | 0.022 | 0.004 | 0.683 | 0.102 | 0.012 | 0.163 | 1770 | 33.1 |
| 8.6 | 0.017 | 0.003 | 0.121 | 0.068 | 0.008 | 0.043 | 725 | 17.3 |
| 8.8 | 0.015 | 0.002 | 0.021 | 0.055 | 0.006 | 0.014 | 257 | 8.81 |
| 9.0 | 0.012 | 0.002 | 0.007 | 0.043 | 0.005 | 0.007 | 112 | 5.5 |
| 9.2 | 0.011 | 0.001 | 0.003 | 0.039 | 0.004 | 0.004 | 71.3 | 4.22 |
| 9.4 | 0.010 | 0.001 | 0.002 | 0.036 | 0.003 | 0.002 | 56 | 3.57 |
| 9.6 | 0.009 | 0.001 | 0.001 | 0.032 | 0.002 | 0.001 | 45.7 | 3.03 |
| 9.8 | 0.007 | 0.000 | 0.000 | 0.025 | 0.001 | 0.001 | 37.3 | 2.54 |
| 10.0 | 0.007 | 0.000 | 0.000 | 0.025 | 0.001 | 0.000 | 31 | 2.16 |
| 10.2 | 0.006 | 0.000 | 0.000 | 0.021 | 0.001 | 0.000 | 24.7 | 1.74 |
| 10.4 | 0.004 | 0.000 | 0.000 | 0.014 | 0.000 | 0.000 | 17 | 1.21 |
| 10.6 | 0.002 | 0.000 | 0.000 | 0.007 | 0.000 | 0.000 | 9.39 | 0.671 |

The peaks at 1.5 keV are below. A peak's place in LAK is the energy that has the same share of the electrons above it.

| Phase | Binding energy (eV) | In LAK (eV) | Height (b/eV per atom) | Made of |
| --- | --- | --- | --- | --- |
| ZnAu3 | 4.2 ± 0.1 | 4.3 | 4570 | Au d 98% |
| ZnAu3 | 6.1 ± 0.1 | 6.2 | 4030 | Au d 94% |
| ZnAu3 | 8.0 ± 0.2 | 8.2 | 3890 | Zn d 73%, Au d 24% |

### Zn3Au5, a competing phase

In r²SCAN, on a 7×4×3 mesh, the Fermi level is at 8.2969 eV. The settings and the last cycles are below, and then, as a sample of VASP's projections, those of the highest filled band at the first k-point. The atoms are 24 Zn, 40 Au, in that order.

```
ENCUT = 500
ISMEAR = 0
SIGMA = 0.1
METAGGA = R2SCAN
LORBIT = 1
RWIGS = 1.22 1.36

       N       E                     dE             d eps       ncg     rms          rms(c)
DAV:  13    -0.222096148898E+04    0.41270E-04   -0.82851E-04 55136   0.183E-01    0.730E-02
DAV:  14    -0.222096150207E+04   -0.13092E-04   -0.21164E-04 36536   0.873E-02
   1 F= -.22209615E+04 E0= -.22209262E+04  d E =-.706244E-01

band   525 # energy    7.97431688 # occ.  1.99999494
ion      s     py     pz     px    dxy    dyz    dz2    dxz  x2-y2  fy3x2   fxyz   fyz2    fz3   fxz2   fzx2    fx3    tot
    1  0.007  0.000  0.001  0.000  0.000  0.001  0.000  0.000  0.001  0.000  0.000  0.000  0.000  0.000  0.000  0.000  0.010
    2  0.007  0.000  0.001  0.000  0.000  0.001  0.000  0.000  0.001  0.000  0.000  0.000  0.000  0.000  0.000  0.000  0.010
    3  0.007  0.000  0.001  0.000  0.000  0.001  0.000  0.000  0.001  0.000  0.000  0.000  0.000  0.000  0.000  0.000  0.010
    4  0.007  0.000  0.001  0.000  0.000  0.001  0.000  0.000  0.001  0.000  0.000  0.000  0.000  0.000  0.000  0.000  0.010
    5  0.007  0.000  0.001  0.000  0.000  0.001  0.000  0.000  0.001  0.000  0.000  0.000  0.000  0.000  0.000  0.000  0.010
    6  0.007  0.000  0.001  0.000  0.000  0.001  0.000  0.000  0.001  0.000  0.000  0.000  0.000  0.000  0.000  0.000  0.010
    7  0.007  0.000  0.001  0.000  0.000  0.001  0.000  0.000  0.001  0.000  0.000  0.000  0.000  0.000  0.000  0.000  0.010
    8  0.007  0.000  0.001  0.000  0.000  0.001  0.000  0.000  0.001  0.000  0.000  0.000  0.000  0.000  0.000  0.000  0.010
    9  0.005  0.001  0.001  0.001  0.000  0.000  0.000  0.000  0.001  0.000  0.000  0.000  0.000  0.000  0.000  0.000  0.009
   10  0.005  0.001  0.001  0.001  0.000  0.000  0.000  0.000  0.001  0.000  0.000  0.000  0.000  0.000  0.000  0.000  0.009
   11  0.005  0.001  0.001  0.001  0.000  0.000  0.000  0.000  0.001  0.000  0.000  0.000  0.000  0.000  0.000  0.000  0.009
   12  0.005  0.001  0.001  0.001  0.000  0.000  0.000  0.000  0.001  0.000  0.000  0.000  0.000  0.000  0.000  0.000  0.009
   13  0.005  0.001  0.001  0.001  0.000  0.000  0.000  0.000  0.001  0.000  0.000  0.000  0.000  0.000  0.000  0.000  0.009
   14  0.005  0.001  0.001  0.001  0.000  0.000  0.000  0.000  0.001  0.000  0.000  0.000  0.000  0.000  0.000  0.000  0.009
   15  0.005  0.001  0.001  0.001  0.000  0.000  0.000  0.000  0.001  0.000  0.000  0.000  0.000  0.000  0.000  0.000  0.009
   16  0.005  0.001  0.001  0.001  0.000  0.000  0.000  0.000  0.001  0.000  0.000  0.000  0.000  0.000  0.000  0.000  0.009
   17  0.000  0.000  0.000  0.000  0.000  0.000  0.000  0.000  0.000  0.000  0.000  0.000  0.000  0.000  0.000  0.000  0.001
   18  0.000  0.000  0.000  0.000  0.000  0.000  0.000  0.000  0.000  0.000  0.000  0.000  0.000  0.000  0.000  0.000  0.001
   19  0.000  0.000  0.000  0.000  0.000  0.000  0.000  0.000  0.000  0.000  0.000  0.000  0.000  0.000  0.000  0.000  0.001
   20  0.000  0.000  0.000  0.000  0.000  0.000  0.000  0.000  0.000  0.000  0.000  0.000  0.000  0.000  0.000  0.000  0.001
   21  0.000  0.000  0.000  0.000  0.001  0.000  0.000  0.000  0.000  0.000  0.000  0.000  0.000  0.000  0.000  0.000  0.002
   22  0.000  0.000  0.000  0.000  0.001  0.000  0.000  0.000  0.000  0.000  0.000  0.000  0.000  0.000  0.000  0.000  0.002
   23  0.000  0.000  0.000  0.000  0.001  0.000  0.000  0.000  0.000  0.000  0.000  0.000  0.000  0.000  0.000  0.000  0.002
   24  0.000  0.000  0.000  0.000  0.001  0.000  0.000  0.000  0.000  0.000  0.000  0.000  0.000  0.000  0.000  0.000  0.002
   25  0.000  0.000  0.000  0.000  0.000  0.000  0.000  0.006  0.000  0.000  0.000  0.000  0.000  0.000  0.000  0.000  0.006
   26  0.000  0.000  0.000  0.000  0.000  0.000  0.000  0.006  0.000  0.000  0.000  0.000  0.000  0.000  0.000  0.000  0.006
   27  0.000  0.000  0.000  0.000  0.000  0.000  0.000  0.006  0.000  0.000  0.000  0.000  0.000  0.000  0.000  0.000  0.006
   28  0.000  0.000  0.000  0.000  0.000  0.000  0.000  0.006  0.000  0.000  0.000  0.000  0.000  0.000  0.000  0.000  0.006
   29  0.000  0.000  0.000  0.000  0.000  0.000  0.000  0.006  0.000  0.000  0.000  0.000  0.000  0.000  0.000  0.000  0.006
   30  0.000  0.000  0.000  0.000  0.000  0.000  0.000  0.006  0.000  0.000  0.000  0.000  0.000  0.000  0.000  0.000  0.006
   31  0.000  0.000  0.000  0.000  0.000  0.000  0.000  0.006  0.000  0.000  0.000  0.000  0.000  0.000  0.000  0.000  0.006
   32  0.000  0.000  0.000  0.000  0.000  0.000  0.000  0.006  0.000  0.000  0.000  0.000  0.000  0.000  0.000  0.000  0.006
   33  0.004  0.001  0.000  0.001  0.000  0.002  0.000  0.000  0.003  0.000  0.000  0.000  0.000  0.000  0.000  0.000  0.012
   34  0.004  0.001  0.000  0.001  0.000  0.002  0.000  0.000  0.003  0.000  0.000  0.000  0.000  0.000  0.000  0.000  0.012
   35  0.004  0.001  0.000  0.001  0.000  0.002  0.000  0.000  0.003  0.000  0.000  0.000  0.000  0.000  0.000  0.000  0.012
   36  0.004  0.001  0.000  0.001  0.000  0.002  0.000  0.000  0.003  0.000  0.000  0.000  0.000  0.000  0.000  0.000  0.012
   37  0.004  0.001  0.000  0.001  0.000  0.002  0.000  0.000  0.003  0.000  0.000  0.000  0.000  0.000  0.000  0.000  0.012
   38  0.004  0.001  0.000  0.001  0.000  0.002  0.000  0.000  0.003  0.000  0.000  0.000  0.000  0.000  0.000  0.000  0.012
   39  0.004  0.001  0.000  0.001  0.000  0.002  0.000  0.000  0.003  0.000  0.000  0.000  0.000  0.000  0.000  0.000  0.012
   40  0.004  0.001  0.000  0.001  0.000  0.002  0.000  0.000  0.003  0.000  0.000  0.000  0.000  0.000  0.000  0.000  0.012
   41  0.003  0.001  0.001  0.000  0.000  0.001  0.001  0.000  0.003  0.000  0.000  0.000  0.000  0.000  0.000  0.000  0.010
   42  0.003  0.001  0.001  0.000  0.000  0.001  0.001  0.000  0.003  0.000  0.000  0.000  0.000  0.000  0.000  0.000  0.010
   43  0.003  0.001  0.001  0.000  0.000  0.001  0.001  0.000  0.003  0.000  0.000  0.000  0.000  0.000  0.000  0.000  0.010
   44  0.003  0.001  0.001  0.000  0.000  0.001  0.001  0.000  0.003  0.000  0.000  0.000  0.000  0.000  0.000  0.000  0.010
   45  0.003  0.001  0.001  0.000  0.000  0.001  0.001  0.000  0.003  0.000  0.000  0.000  0.000  0.000  0.000  0.000  0.010
   46  0.003  0.001  0.001  0.000  0.000  0.001  0.001  0.000  0.003  0.000  0.000  0.000  0.000  0.000  0.000  0.000  0.010
   47  0.003  0.001  0.001  0.000  0.000  0.001  0.001  0.000  0.003  0.000  0.000  0.000  0.000  0.000  0.000  0.000  0.010
   48  0.003  0.001  0.001  0.000  0.000  0.001  0.001  0.000  0.003  0.000  0.000  0.000  0.000  0.000  0.000  0.000  0.010
   49  0.002  0.000  0.000  0.013  0.000  0.000  0.004  0.000  0.005  0.000  0.000  0.000  0.000  0.000  0.000  0.000  0.025
   50  0.002  0.000  0.000  0.013  0.000  0.000  0.004  0.000  0.005  0.000  0.000  0.000  0.000  0.000  0.000  0.000  0.025
   51  0.002  0.000  0.000  0.013  0.000  0.000  0.004  0.000  0.005  0.000  0.000  0.000  0.000  0.000  0.000  0.000  0.025
   52  0.002  0.000  0.000  0.013  0.000  0.000  0.004  0.000  0.005  0.000  0.000  0.000  0.000  0.000  0.000  0.000  0.025
   53  0.000  0.000  0.000  0.000  0.000  0.000  0.001  0.000  0.001  0.000  0.000  0.000  0.000  0.000  0.000  0.000  0.002
   54  0.000  0.000  0.000  0.000  0.000  0.000  0.001  0.000  0.001  0.000  0.000  0.000  0.000  0.000  0.000  0.000  0.002
   55  0.000  0.000  0.000  0.000  0.000  0.000  0.001  0.000  0.001  0.000  0.000  0.000  0.000  0.000  0.000  0.000  0.002
   56  0.000  0.000  0.000  0.000  0.000  0.000  0.001  0.000  0.001  0.000  0.000  0.000  0.000  0.000  0.000  0.000  0.002
   57  0.000  0.000  0.000  0.015  0.000  0.001  0.000  0.000  0.000  0.000  0.000  0.000  0.000  0.000  0.000  0.000  0.016
   58  0.000  0.000  0.000  0.015  0.000  0.001  0.000  0.000  0.000  0.000  0.000  0.000  0.000  0.000  0.000  0.000  0.016
   59  0.000  0.000  0.000  0.015  0.000  0.001  0.000  0.000  0.000  0.000  0.000  0.000  0.000  0.000  0.000  0.000  0.016
   60  0.000  0.000  0.000  0.015  0.000  0.001  0.000  0.000  0.000  0.000  0.000  0.000  0.000  0.000  0.000  0.000  0.016
   61  0.000  0.000  0.000  0.000  0.021  0.000  0.004  0.000  0.000  0.000  0.000  0.000  0.000  0.000  0.000  0.000  0.025
   62  0.000  0.000  0.000  0.000  0.021  0.000  0.004  0.000  0.000  0.000  0.000  0.000  0.000  0.000  0.000  0.000  0.025
   63  0.000  0.000  0.000  0.000  0.020  0.000  0.000  0.000  0.000  0.000  0.000  0.000  0.000  0.000  0.000  0.000  0.020
   64  0.000  0.000  0.000  0.000  0.020  0.000  0.000  0.000  0.000  0.000  0.000  0.000  0.000  0.000  0.000  0.000  0.020
tot    0.162  0.031  0.023  0.126  0.089  0.042  0.034  0.048  0.087  0.001  0.000  0.000  0.000  0.001  0.001  0.000  0.646
```

The run in LAK gave nothing, since it stopped with an error.

The filled states of r²SCAN, per eV and atom, summed from VASP's projections with a Gaussian of standard deviation 0.15 eV, and the two spectra in barns per eV and atom, are below. Rows with next to no filled states are left out.

| Binding energy (eV) | Zn s | Zn p | Zn d | Au s | Au p | Au d | At 1.5 keV | At 6 keV |
| --- | --- | --- | --- | --- | --- | --- | --- | --- |
| -0.4 | 0.000 | 0.000 | 0.000 | 0.000 | 0.000 | 0.000 | 16.4 | 0.708 |
| -0.2 | 0.001 | 0.002 | 0.001 | 0.002 | 0.003 | 0.007 | 57.5 | 2.48 |
| 0.0 | 0.005 | 0.008 | 0.003 | 0.011 | 0.014 | 0.031 | 130 | 5.59 |
| 0.2 | 0.010 | 0.014 | 0.006 | 0.019 | 0.027 | 0.058 | 202 | 8.71 |
| 0.4 | 0.011 | 0.016 | 0.007 | 0.020 | 0.030 | 0.061 | 246 | 10.6 |
| 0.6 | 0.012 | 0.015 | 0.007 | 0.019 | 0.030 | 0.064 | 273 | 11.7 |
| 0.8 | 0.014 | 0.016 | 0.007 | 0.021 | 0.032 | 0.079 | 306 | 13 |
| 1.0 | 0.014 | 0.016 | 0.008 | 0.024 | 0.031 | 0.094 | 335 | 14.1 |
| 1.2 | 0.013 | 0.015 | 0.008 | 0.025 | 0.029 | 0.097 | 347 | 14.5 |
| 1.4 | 0.012 | 0.015 | 0.007 | 0.024 | 0.030 | 0.092 | 345 | 14.4 |
| 1.6 | 0.010 | 0.014 | 0.007 | 0.022 | 0.028 | 0.089 | 350 | 14.5 |
| 1.8 | 0.011 | 0.013 | 0.008 | 0.024 | 0.026 | 0.104 | 376 | 15.4 |
| 2.0 | 0.011 | 0.012 | 0.008 | 0.026 | 0.024 | 0.124 | 415 | 16.8 |
| 2.2 | 0.009 | 0.010 | 0.008 | 0.024 | 0.020 | 0.134 | 467 | 18.6 |
| 2.4 | 0.008 | 0.010 | 0.008 | 0.024 | 0.018 | 0.164 | 560 | 21.9 |
| 2.6 | 0.007 | 0.010 | 0.009 | 0.025 | 0.018 | 0.222 | 725 | 27.8 |
| 2.8 | 0.006 | 0.008 | 0.010 | 0.024 | 0.015 | 0.302 | 1010 | 37.9 |
| 3.0 | 0.005 | 0.007 | 0.012 | 0.020 | 0.014 | 0.462 | 1460 | 54.4 |
| 3.2 | 0.006 | 0.007 | 0.019 | 0.017 | 0.016 | 0.726 | 2090 | 77.1 |
| 3.4 | 0.007 | 0.007 | 0.026 | 0.018 | 0.017 | 0.983 | 2780 | 102 |
| 3.6 | 0.006 | 0.007 | 0.035 | 0.019 | 0.015 | 1.238 | 3460 | 127 |
| 3.8 | 0.005 | 0.007 | 0.047 | 0.019 | 0.015 | 1.473 | 4010 | 147 |
| 4.0 | 0.005 | 0.008 | 0.062 | 0.019 | 0.016 | 1.588 | 4320 | 157 |
| 4.2 | 0.004 | 0.011 | 0.073 | 0.018 | 0.017 | 1.579 | 4300 | 156 |
| 4.4 | 0.004 | 0.013 | 0.075 | 0.016 | 0.019 | 1.426 | 3990 | 145 |
| 4.6 | 0.004 | 0.015 | 0.071 | 0.014 | 0.019 | 1.213 | 3580 | 130 |
| 4.8 | 0.005 | 0.018 | 0.069 | 0.014 | 0.022 | 1.079 | 3290 | 119 |
| 5.0 | 0.006 | 0.022 | 0.077 | 0.016 | 0.026 | 1.085 | 3250 | 118 |
| 5.2 | 0.006 | 0.024 | 0.096 | 0.018 | 0.029 | 1.154 | 3390 | 122 |
| 5.4 | 0.008 | 0.025 | 0.120 | 0.020 | 0.030 | 1.226 | 3610 | 130 |
| 5.6 | 0.010 | 0.024 | 0.152 | 0.024 | 0.030 | 1.327 | 3810 | 136 |
| 5.8 | 0.011 | 0.022 | 0.178 | 0.027 | 0.028 | 1.332 | 3850 | 137 |
| 6.0 | 0.011 | 0.023 | 0.201 | 0.030 | 0.023 | 1.281 | 3680 | 130 |
| 6.2 | 0.011 | 0.025 | 0.201 | 0.034 | 0.019 | 1.114 | 3270 | 115 |
| 6.4 | 0.012 | 0.025 | 0.188 | 0.041 | 0.015 | 0.874 | 2670 | 93.4 |
| 6.6 | 0.018 | 0.021 | 0.171 | 0.043 | 0.013 | 0.598 | 2070 | 71.3 |
| 6.8 | 0.034 | 0.015 | 0.190 | 0.037 | 0.013 | 0.423 | 1630 | 54.6 |
| 7.0 | 0.056 | 0.012 | 0.256 | 0.034 | 0.016 | 0.367 | 1390 | 43.7 |
| 7.2 | 0.054 | 0.010 | 0.306 | 0.035 | 0.016 | 0.257 | 1380 | 35 |
| 7.4 | 0.033 | 0.008 | 0.651 | 0.033 | 0.012 | 0.129 | 1920 | 31.1 |
| 7.6 | 0.020 | 0.006 | 2.393 | 0.027 | 0.013 | 0.149 | 3250 | 38.1 |
| 7.8 | 0.021 | 0.005 | 4.295 | 0.028 | 0.020 | 0.300 | 4570 | 52 |
| 8.0 | 0.034 | 0.006 | 3.929 | 0.049 | 0.021 | 0.413 | 4760 | 59.9 |
| 8.2 | 0.041 | 0.007 | 2.538 | 0.089 | 0.017 | 0.376 | 3750 | 54.4 |
| 8.4 | 0.037 | 0.007 | 1.169 | 0.103 | 0.012 | 0.219 | 2270 | 38.7 |
| 8.6 | 0.029 | 0.006 | 0.324 | 0.076 | 0.008 | 0.078 | 1070 | 22.1 |
| 8.8 | 0.023 | 0.004 | 0.056 | 0.051 | 0.006 | 0.020 | 412 | 11.3 |
| 9.0 | 0.020 | 0.003 | 0.014 | 0.041 | 0.005 | 0.008 | 161 | 6.42 |
| 9.2 | 0.018 | 0.002 | 0.006 | 0.036 | 0.004 | 0.005 | 88 | 4.63 |
| 9.4 | 0.017 | 0.002 | 0.003 | 0.033 | 0.003 | 0.003 | 64.6 | 3.83 |
| 9.6 | 0.015 | 0.001 | 0.002 | 0.030 | 0.002 | 0.002 | 52.3 | 3.28 |
| 9.8 | 0.013 | 0.001 | 0.001 | 0.027 | 0.002 | 0.001 | 42.9 | 2.79 |
| 10.0 | 0.011 | 0.001 | 0.000 | 0.022 | 0.001 | 0.000 | 35.2 | 2.35 |
| 10.2 | 0.010 | 0.000 | 0.000 | 0.020 | 0.001 | 0.000 | 28.4 | 1.93 |
| 10.4 | 0.007 | 0.000 | 0.000 | 0.015 | 0.000 | 0.000 | 21.5 | 1.48 |
| 10.6 | 0.005 | 0.000 | 0.000 | 0.010 | 0.000 | 0.000 | 14.1 | 0.974 |

The peaks at 1.5 keV are below.

| Phase | Binding energy (eV) | In LAK (eV) | Height (b/eV per atom) | Made of |
| --- | --- | --- | --- | --- |
| Zn3Au5 | 4.1 | none | 4350 | Au d 97% |
| Zn3Au5 | 5.8 | none | 3850 | Au d 93% |
| Zn3Au5 | 7.9 | none | 4840 | Zn d 80%, Au d 18% |

### NaAu2, a competing phase

In r²SCAN, on a 8×8×8 mesh, the Fermi level is at 5.2530 eV. The settings and the last cycles are below, and then, as a sample of VASP's projections, those of the highest filled band at the first k-point. The atoms are 2 Na, 4 Au, in that order.

```
ENCUT = 500
ISMEAR = 0
SIGMA = 0.1
METAGGA = R2SCAN
LORBIT = 1
RWIGS = 1.45 1.36

       N       E                     dE             d eps       ncg     rms          rms(c)
DAV:   6    -0.209023296456E+03    0.37864E-04   -0.25734E-05  3112   0.871E-02    0.620E-03
DAV:   7    -0.209023293417E+03    0.30393E-05   -0.45846E-06  1872   0.415E-02
   1 F= -.20902329E+03 E0= -.20901884E+03  d E =-.890093E-02

band    43 # energy    3.72342710 # occ.  2.00000000
ion      s     py     pz     px    dxy    dyz    dz2    dxz  x2-y2  fy3x2   fxyz   fyz2    fz3   fxz2   fzx2    fx3    tot
    1  0.000  0.000  0.000  0.000  0.000  0.000  0.000  0.000  0.000  0.000  0.000  0.000  0.000  0.000  0.000  0.000  0.000
    2  0.000  0.000  0.000  0.000  0.000  0.000  0.000  0.000  0.000  0.000  0.000  0.000  0.000  0.000  0.000  0.000  0.000
    3  0.000  0.000  0.000  0.000  0.000  0.110  0.000  0.110  0.102  0.000  0.000  0.000  0.000  0.000  0.000  0.000  0.322
    4  0.000  0.000  0.000  0.000  0.110  0.000  0.077  0.110  0.026  0.000  0.000  0.000  0.000  0.000  0.000  0.000  0.322
    5  0.000  0.000  0.000  0.000  0.110  0.110  0.077  0.000  0.026  0.000  0.000  0.000  0.000  0.000  0.000  0.000  0.322
    6  0.000  0.000  0.000  0.000  0.000  0.000  0.000  0.000  0.000  0.000  0.000  0.000  0.000  0.000  0.000  0.000  0.000
tot    0.000  0.000  0.000  0.000  0.220  0.220  0.154  0.220  0.154  0.000  0.000  0.000  0.000  0.000  0.000  0.000  0.966
```

In LAK, on a 8×8×8 mesh, the Fermi level is at 5.7012 eV. The settings and the last cycles are below, and then, as a sample of VASP's projections, those of the highest filled band at the first k-point. The atoms are 2 Na, 4 Au, in that order.

```
ENCUT = 500
ISMEAR = 0
SIGMA = 0.1
METAGGA = LAK
LORBIT = 1
RWIGS = 1.45 1.36

       N       E                     dE             d eps       ncg     rms          rms(c)
DAV:   7     0.222077883507E+03    0.87785E-05   -0.39725E-05  3648   0.639E-02    0.800E-03
DAV:   8     0.222077887058E+03    0.35509E-05   -0.73018E-06  1992   0.303E-02
   1 F= 0.22207789E+03 E0= 0.22208193E+03  d E =-.809123E-02

band    43 # energy    4.02695164 # occ.  2.00000000
ion      s     py     pz     px    dxy    dyz    dz2    dxz  x2-y2  fy3x2   fxyz   fyz2    fz3   fxz2   fzx2    fx3    tot
    1  0.000  0.000  0.000  0.000  0.000  0.000  0.000  0.000  0.000  0.000  0.000  0.000  0.000  0.000  0.000  0.000  0.000
    2  0.000  0.000  0.000  0.000  0.000  0.000  0.000  0.000  0.000  0.000  0.000  0.000  0.000  0.000  0.000  0.000  0.000
    3  0.000  0.000  0.000  0.000  0.000  0.110  0.000  0.110  0.102  0.000  0.000  0.000  0.000  0.000  0.000  0.000  0.322
    4  0.000  0.000  0.000  0.000  0.110  0.000  0.077  0.110  0.025  0.000  0.000  0.000  0.000  0.000  0.000  0.000  0.322
    5  0.000  0.000  0.000  0.000  0.110  0.110  0.077  0.000  0.025  0.000  0.000  0.000  0.000  0.000  0.000  0.000  0.322
    6  0.000  0.000  0.000  0.000  0.000  0.000  0.000  0.000  0.000  0.000  0.000  0.000  0.000  0.000  0.000  0.000  0.000
tot    0.000  0.000  0.000  0.000  0.220  0.219  0.154  0.219  0.153  0.000  0.000  0.000  0.000  0.000  0.000  0.000  0.966
```

The filled states of r²SCAN, per eV and atom, summed from VASP's projections with a Gaussian of standard deviation 0.15 eV, and the two spectra in barns per eV and atom, are below. Rows with next to no filled states are left out.

| Binding energy (eV) | Na s | Na p | Na d | Au s | Au p | Au d | Au f | At 1.5 keV | At 6 keV |
| --- | --- | --- | --- | --- | --- | --- | --- | --- | --- |
| -0.4 | 0.000 | 0.000 | 0.000 | 0.000 | 0.000 | 0.000 | 0.000 | 22.2 | 1 |
| -0.2 | 0.001 | 0.001 | 0.000 | 0.003 | 0.005 | 0.009 | 0.000 | 81.4 | 3.66 |
| 0.0 | 0.008 | 0.005 | 0.001 | 0.017 | 0.025 | 0.050 | 0.001 | 186 | 8.33 |
| 0.2 | 0.015 | 0.008 | 0.002 | 0.031 | 0.046 | 0.097 | 0.001 | 274 | 12.2 |
| 0.4 | 0.013 | 0.006 | 0.002 | 0.026 | 0.041 | 0.090 | 0.001 | 276 | 12.3 |
| 0.6 | 0.007 | 0.003 | 0.001 | 0.013 | 0.021 | 0.047 | 0.000 | 228 | 10 |
| 0.8 | 0.007 | 0.002 | 0.001 | 0.016 | 0.020 | 0.053 | 0.000 | 215 | 9.38 |
| 1.0 | 0.009 | 0.003 | 0.001 | 0.021 | 0.025 | 0.072 | 0.001 | 255 | 10.9 |
| 1.2 | 0.010 | 0.003 | 0.001 | 0.022 | 0.026 | 0.092 | 0.001 | 324 | 13.5 |
| 1.4 | 0.007 | 0.002 | 0.001 | 0.020 | 0.023 | 0.121 | 0.001 | 436 | 17.3 |
| 1.6 | 0.002 | 0.001 | 0.000 | 0.009 | 0.011 | 0.205 | 0.000 | 597 | 22.9 |
| 1.8 | 0.000 | 0.001 | 0.000 | 0.007 | 0.010 | 0.313 | 0.000 | 728 | 27.5 |
| 2.0 | 0.001 | 0.001 | 0.000 | 0.010 | 0.012 | 0.233 | 0.001 | 812 | 30.8 |
| 2.2 | 0.001 | 0.001 | 0.001 | 0.021 | 0.021 | 0.305 | 0.001 | 984 | 37.5 |
| 2.4 | 0.001 | 0.002 | 0.001 | 0.027 | 0.029 | 0.490 | 0.002 | 1200 | 45.7 |
| 2.6 | 0.001 | 0.001 | 0.001 | 0.021 | 0.024 | 0.457 | 0.002 | 1350 | 50.9 |
| 2.8 | 0.000 | 0.001 | 0.001 | 0.013 | 0.012 | 0.360 | 0.002 | 1840 | 68.9 |
| 3.0 | 0.000 | 0.001 | 0.001 | 0.024 | 0.016 | 0.978 | 0.003 | 3230 | 120 |
| 3.2 | 0.001 | 0.003 | 0.004 | 0.044 | 0.020 | 2.056 | 0.004 | 5040 | 187 |
| 3.4 | 0.003 | 0.007 | 0.005 | 0.059 | 0.025 | 2.566 | 0.004 | 5920 | 220 |
| 3.6 | 0.004 | 0.010 | 0.005 | 0.067 | 0.036 | 1.972 | 0.004 | 5370 | 200 |
| 3.8 | 0.005 | 0.008 | 0.004 | 0.050 | 0.033 | 1.369 | 0.004 | 4220 | 158 |
| 4.0 | 0.005 | 0.005 | 0.003 | 0.028 | 0.023 | 1.057 | 0.003 | 3480 | 130 |
| 4.2 | 0.004 | 0.008 | 0.004 | 0.042 | 0.029 | 1.129 | 0.004 | 3400 | 127 |
| 4.4 | 0.006 | 0.014 | 0.004 | 0.070 | 0.042 | 1.400 | 0.006 | 3550 | 133 |
| 4.6 | 0.009 | 0.011 | 0.003 | 0.053 | 0.036 | 1.203 | 0.005 | 3520 | 132 |
| 4.8 | 0.007 | 0.008 | 0.003 | 0.039 | 0.032 | 1.137 | 0.004 | 3530 | 133 |
| 5.0 | 0.011 | 0.010 | 0.004 | 0.052 | 0.035 | 1.380 | 0.004 | 3760 | 141 |
| 5.2 | 0.014 | 0.011 | 0.004 | 0.059 | 0.030 | 1.474 | 0.004 | 3880 | 145 |
| 5.4 | 0.012 | 0.010 | 0.003 | 0.053 | 0.024 | 1.318 | 0.003 | 3700 | 139 |
| 5.6 | 0.009 | 0.008 | 0.002 | 0.056 | 0.022 | 1.171 | 0.003 | 3400 | 127 |
| 5.8 | 0.009 | 0.006 | 0.001 | 0.057 | 0.020 | 1.133 | 0.002 | 3100 | 116 |
| 6.0 | 0.009 | 0.004 | 0.001 | 0.058 | 0.015 | 0.969 | 0.002 | 2750 | 104 |
| 6.2 | 0.007 | 0.002 | 0.001 | 0.073 | 0.013 | 0.822 | 0.002 | 2350 | 89.2 |
| 6.4 | 0.005 | 0.002 | 0.001 | 0.088 | 0.014 | 0.695 | 0.002 | 1860 | 71.4 |
| 6.6 | 0.002 | 0.001 | 0.001 | 0.064 | 0.009 | 0.435 | 0.001 | 1250 | 48.1 |
| 6.8 | 0.000 | 0.000 | 0.000 | 0.030 | 0.004 | 0.141 | 0.000 | 649 | 25.4 |
| 7.0 | 0.000 | 0.000 | 0.000 | 0.019 | 0.003 | 0.043 | 0.000 | 303 | 12.4 |
| 7.2 | 0.000 | 0.001 | 0.000 | 0.032 | 0.005 | 0.053 | 0.000 | 215 | 9.34 |
| 7.4 | 0.000 | 0.001 | 0.000 | 0.047 | 0.007 | 0.073 | 0.000 | 240 | 10.7 |
| 7.6 | 0.000 | 0.001 | 0.000 | 0.057 | 0.008 | 0.080 | 0.000 | 276 | 12.4 |
| 7.8 | 0.001 | 0.001 | 0.000 | 0.067 | 0.008 | 0.088 | 0.000 | 296 | 13.4 |
| 8.0 | 0.001 | 0.001 | 0.000 | 0.072 | 0.007 | 0.089 | 0.000 | 284 | 13 |
| 8.2 | 0.001 | 0.001 | 0.000 | 0.058 | 0.005 | 0.065 | 0.000 | 237 | 11 |
| 8.4 | 0.001 | 0.000 | 0.000 | 0.046 | 0.003 | 0.046 | 0.000 | 177 | 8.27 |
| 8.6 | 0.001 | 0.000 | 0.000 | 0.032 | 0.002 | 0.030 | 0.000 | 123 | 5.83 |
| 8.8 | 0.001 | 0.000 | 0.000 | 0.024 | 0.001 | 0.021 | 0.000 | 80.2 | 3.83 |
| 9.0 | 0.000 | 0.000 | 0.000 | 0.012 | 0.000 | 0.010 | 0.000 | 44.8 | 2.15 |
| 9.2 | 0.000 | 0.000 | 0.000 | 0.003 | 0.000 | 0.003 | 0.000 | 18.9 | 0.914 |
| 24.6 | 0.000 | 0.007 | 0.000 | 0.000 | 0.000 | 0.000 | 0.000 | 128 | 0.83 |
| 24.8 | 0.000 | 0.352 | 0.000 | 0.000 | 0.000 | 0.000 | 0.000 | 511 | 3.31 |
| 25.0 | 0.000 | 3.186 | 0.000 | 0.000 | 0.000 | 0.000 | 0.000 | 1100 | 7.13 |
| 25.2 | 0.000 | 4.957 | 0.000 | 0.000 | 0.000 | 0.000 | 0.000 | 1290 | 8.32 |
| 25.4 | 0.000 | 1.325 | 0.000 | 0.000 | 0.000 | 0.000 | 0.000 | 811 | 5.25 |
| 25.6 | 0.000 | 0.061 | 0.000 | 0.000 | 0.000 | 0.000 | 0.000 | 277 | 1.79 |

The peaks at 1.5 keV are below. A peak's place in LAK is the energy that has the same share of the electrons above it.

| Phase | Binding energy (eV) | In LAK (eV) | Height (b/eV per atom) | Made of |
| --- | --- | --- | --- | --- |
| NaAu2 | 3.4 ± 0.2 | 3.6 | 5920 | Au d 99% |
| NaAu2 | 5.2 ± 0.1 | 5.3 | 3880 | Au d 98% |
| NaAu2 | 25.2 ± 0.7 | 25.9 | 1290 | Na p 100% |

### AgAu, a competing phase

In r²SCAN, on a 13×13×9 mesh, the Fermi level is at 7.8443 eV. The settings and the last cycles are below, and then, as a sample of VASP's projections, those of the highest filled band at the first k-point. The atoms are 1 Ag, 1 Au, in that order.

```
ENCUT = 500
ISMEAR = 0
SIGMA = 0.1
METAGGA = R2SCAN
LORBIT = 1
RWIGS = 1.45 1.36

       N       E                     dE             d eps       ncg     rms          rms(c)
DAV:   7    -0.692922536276E+02   -0.81828E-05   -0.42889E-06  6694   0.483E-02    0.314E-03
DAV:   8    -0.692922541519E+02   -0.52438E-06   -0.60858E-07  4560   0.249E-02
   1 F= -.69292254E+02 E0= -.69291036E+02  d E =-.243644E-02

band    19 # energy    5.43641221 # occ.  2.00000000
ion      s     py     pz     px    dxy    dyz    dz2    dxz  x2-y2  fy3x2   fxyz   fyz2    fz3   fxz2   fzx2    fx3    tot
    1  0.000  0.000  0.000  0.000  0.000  0.276  0.000  0.116  0.000  0.000  0.000  0.000  0.000  0.000  0.000  0.000  0.393
    2  0.000  0.000  0.000  0.000  0.000  0.403  0.000  0.170  0.000  0.000  0.000  0.000  0.000  0.000  0.000  0.000  0.573
tot    0.000  0.000  0.000  0.000  0.000  0.679  0.000  0.286  0.000  0.000  0.000  0.000  0.000  0.000  0.000  0.000  0.966
```

In LAK, on a 13×13×9 mesh, the Fermi level is at 8.3146 eV. The settings and the last cycles are below, and then, as a sample of VASP's projections, those of the highest filled band at the first k-point. The atoms are 1 Ag, 1 Au, in that order.

```
ENCUT = 500
ISMEAR = 0
SIGMA = 0.1
METAGGA = LAK
LORBIT = 1
RWIGS = 1.45 1.36

       N       E                     dE             d eps       ncg     rms          rms(c)
DAV:   7     0.856840672857E+02    0.10907E-04   -0.55657E-05 11282   0.180E-01    0.577E-03
DAV:   8     0.856840686527E+02    0.13670E-05   -0.61149E-06  7396   0.294E-02
   1 F= 0.85684069E+02 E0= 0.85685495E+02  d E =-.285260E-02

band    19 # energy    5.70860618 # occ.  2.00000000
ion      s     py     pz     px    dxy    dyz    dz2    dxz  x2-y2  fy3x2   fxyz   fyz2    fz3   fxz2   fzx2    fx3    tot
    1  0.000  0.000  0.000  0.000  0.000  0.031  0.000  0.349  0.000  0.000  0.000  0.000  0.000  0.000  0.000  0.000  0.379
    2  0.000  0.000  0.000  0.000  0.000  0.048  0.000  0.538  0.000  0.000  0.000  0.000  0.000  0.000  0.000  0.000  0.586
tot    0.000  0.000  0.000  0.000  0.000  0.078  0.000  0.887  0.000  0.000  0.000  0.000  0.000  0.000  0.000  0.000  0.965
```

The filled states of r²SCAN, per eV and atom, summed from VASP's projections with a Gaussian of standard deviation 0.15 eV, and the two spectra in barns per eV and atom, are below. Rows with next to no filled states are left out.

| Binding energy (eV) | Ag s | Ag p | Ag d | Ag f | Au s | Au p | Au d | At 1.5 keV | At 6 keV |
| --- | --- | --- | --- | --- | --- | --- | --- | --- | --- |
| -0.4 | 0.000 | 0.000 | 0.000 | 0.000 | 0.000 | 0.000 | 0.000 | 24.7 | 0.901 |
| -0.2 | 0.002 | 0.003 | 0.006 | 0.000 | 0.004 | 0.003 | 0.006 | 85.5 | 3.14 |
| 0.0 | 0.013 | 0.017 | 0.028 | 0.000 | 0.016 | 0.014 | 0.036 | 174 | 6.43 |
| 0.2 | 0.018 | 0.025 | 0.035 | 0.001 | 0.020 | 0.021 | 0.048 | 227 | 8.45 |
| 0.4 | 0.012 | 0.019 | 0.021 | 0.000 | 0.012 | 0.016 | 0.032 | 243 | 9 |
| 0.6 | 0.014 | 0.018 | 0.031 | 0.000 | 0.016 | 0.017 | 0.045 | 292 | 10.5 |
| 0.8 | 0.023 | 0.023 | 0.062 | 0.001 | 0.029 | 0.024 | 0.076 | 358 | 12.6 |
| 1.0 | 0.022 | 0.020 | 0.060 | 0.000 | 0.024 | 0.023 | 0.071 | 366 | 12.6 |
| 1.2 | 0.017 | 0.012 | 0.042 | 0.000 | 0.013 | 0.015 | 0.051 | 329 | 11.1 |
| 1.4 | 0.013 | 0.011 | 0.048 | 0.000 | 0.016 | 0.012 | 0.054 | 317 | 10.5 |
| 1.6 | 0.012 | 0.013 | 0.057 | 0.000 | 0.021 | 0.012 | 0.063 | 348 | 11.4 |
| 1.8 | 0.008 | 0.008 | 0.036 | 0.000 | 0.012 | 0.007 | 0.076 | 465 | 15.2 |
| 2.0 | 0.012 | 0.010 | 0.063 | 0.000 | 0.016 | 0.010 | 0.163 | 808 | 25.8 |
| 2.2 | 0.014 | 0.011 | 0.139 | 0.001 | 0.020 | 0.013 | 0.303 | 1540 | 47.4 |
| 2.4 | 0.012 | 0.009 | 0.337 | 0.001 | 0.016 | 0.010 | 0.650 | 2730 | 81 |
| 2.6 | 0.007 | 0.008 | 0.611 | 0.002 | 0.011 | 0.008 | 1.103 | 4020 | 116 |
| 2.8 | 0.006 | 0.009 | 0.817 | 0.003 | 0.008 | 0.008 | 1.254 | 4910 | 137 |
| 3.0 | 0.007 | 0.011 | 1.025 | 0.004 | 0.009 | 0.010 | 1.141 | 5250 | 142 |
| 3.2 | 0.007 | 0.015 | 1.013 | 0.005 | 0.012 | 0.012 | 1.113 | 5210 | 140 |
| 3.4 | 0.006 | 0.018 | 0.856 | 0.006 | 0.013 | 0.014 | 1.108 | 5040 | 136 |
| 3.6 | 0.007 | 0.024 | 0.846 | 0.006 | 0.013 | 0.014 | 1.085 | 4870 | 130 |
| 3.8 | 0.009 | 0.026 | 0.977 | 0.005 | 0.011 | 0.015 | 0.874 | 4800 | 122 |
| 4.0 | 0.013 | 0.032 | 1.230 | 0.004 | 0.013 | 0.020 | 0.806 | 4840 | 118 |
| 4.2 | 0.018 | 0.039 | 1.184 | 0.005 | 0.017 | 0.024 | 0.802 | 4950 | 119 |
| 4.4 | 0.020 | 0.040 | 1.140 | 0.005 | 0.017 | 0.026 | 0.814 | 5280 | 126 |
| 4.6 | 0.025 | 0.041 | 1.515 | 0.005 | 0.019 | 0.032 | 1.012 | 5830 | 139 |
| 4.8 | 0.027 | 0.039 | 1.655 | 0.005 | 0.017 | 0.031 | 1.075 | 6000 | 142 |
| 5.0 | 0.023 | 0.033 | 1.318 | 0.004 | 0.016 | 0.026 | 0.896 | 5540 | 132 |
| 5.2 | 0.018 | 0.028 | 1.132 | 0.004 | 0.014 | 0.023 | 0.798 | 4920 | 118 |
| 5.4 | 0.016 | 0.029 | 1.070 | 0.004 | 0.010 | 0.025 | 0.770 | 4450 | 108 |
| 5.6 | 0.020 | 0.030 | 0.918 | 0.003 | 0.007 | 0.025 | 0.697 | 4060 | 100 |
| 5.8 | 0.031 | 0.027 | 0.753 | 0.003 | 0.009 | 0.021 | 0.658 | 3870 | 98.3 |
| 6.0 | 0.054 | 0.027 | 0.821 | 0.003 | 0.021 | 0.020 | 0.758 | 3970 | 103 |
| 6.2 | 0.078 | 0.027 | 0.896 | 0.003 | 0.046 | 0.019 | 0.824 | 4060 | 107 |
| 6.4 | 0.080 | 0.025 | 0.857 | 0.002 | 0.075 | 0.017 | 0.763 | 3730 | 99.7 |
| 6.6 | 0.065 | 0.020 | 0.617 | 0.001 | 0.092 | 0.012 | 0.537 | 2890 | 78.6 |
| 6.8 | 0.045 | 0.015 | 0.345 | 0.001 | 0.094 | 0.008 | 0.286 | 1880 | 53 |
| 7.0 | 0.034 | 0.015 | 0.175 | 0.000 | 0.105 | 0.006 | 0.135 | 1080 | 32.5 |
| 7.2 | 0.030 | 0.013 | 0.085 | 0.000 | 0.089 | 0.005 | 0.067 | 573 | 19.2 |
| 7.4 | 0.025 | 0.008 | 0.023 | 0.000 | 0.057 | 0.003 | 0.022 | 283 | 11.1 |
| 7.6 | 0.023 | 0.006 | 0.007 | 0.000 | 0.043 | 0.003 | 0.009 | 143 | 6.81 |
| 7.8 | 0.024 | 0.004 | 0.004 | 0.000 | 0.040 | 0.002 | 0.005 | 86 | 4.84 |
| 8.0 | 0.018 | 0.003 | 0.002 | 0.000 | 0.029 | 0.002 | 0.003 | 60.3 | 3.71 |
| 8.2 | 0.016 | 0.002 | 0.001 | 0.000 | 0.024 | 0.001 | 0.001 | 45.7 | 2.97 |
| 8.4 | 0.017 | 0.001 | 0.001 | 0.000 | 0.024 | 0.001 | 0.001 | 36.1 | 2.42 |
| 8.6 | 0.011 | 0.001 | 0.000 | 0.000 | 0.015 | 0.000 | 0.000 | 26.6 | 1.83 |
| 8.8 | 0.008 | 0.000 | 0.000 | 0.000 | 0.011 | 0.000 | 0.000 | 17.2 | 1.2 |

The peaks at 1.5 keV are below. A peak's place in LAK is the energy that has the same share of the electrons above it.

| Phase | Binding energy (eV) | In LAK (eV) | Height (b/eV per atom) | Made of |
| --- | --- | --- | --- | --- |
| AgAu | 3.1 ± 0.2 | 3.3 | 5260 | Au d 60%, Ag d 39% |
| AgAu | 4.7 ± 0.2 | 4.9 | 6000 | Ag d 53%, Au d 45% |

### NaTlHg4, a competing phase

In r²SCAN, on a 9×9×6 mesh, the Fermi level is at 4.9184 eV. The settings and the last cycles are below, and then, as a sample of VASP's projections, those of the highest filled band at the first k-point. The atoms are 1 Na, 4 Hg, 1 Tl, in that order.

```
ENCUT = 500
ISMEAR = 0
SIGMA = 0.1
METAGGA = R2SCAN
LORBIT = 1
RWIGS = 1.45 1.32 1.45

       N       E                     dE             d eps       ncg     rms          rms(c)
DAV:   7    -0.254614096870E+03    0.82965E-05   -0.38127E-06  3806   0.225E-02    0.517E-03
DAV:   8    -0.254614091695E+03    0.51752E-05   -0.14771E-06  3504   0.142E-02
   1 F= -.25461409E+03 E0= -.25460670E+03  d E =-.147740E-01

band    50 # energy    4.88777624 # occ.  1.33468505
ion      s     py     pz     px    dxy    dyz    dz2    dxz  x2-y2  fy3x2   fxyz   fyz2    fz3   fxz2   fzx2    fx3    tot
    1  0.053  0.000  0.000  0.000  0.000  0.000  0.000  0.000  0.000  0.000  0.000  0.000  0.000  0.000  0.000  0.000  0.053
    2  0.015  0.000  0.033  0.000  0.000  0.000  0.001  0.000  0.000  0.001  0.000  0.000  0.000  0.000  0.000  0.000  0.050
    3  0.015  0.000  0.033  0.000  0.000  0.000  0.001  0.000  0.000  0.001  0.000  0.000  0.000  0.000  0.000  0.000  0.050
    4  0.015  0.000  0.033  0.000  0.000  0.000  0.001  0.000  0.000  0.001  0.000  0.000  0.000  0.000  0.000  0.000  0.050
    5  0.015  0.000  0.033  0.000  0.000  0.000  0.001  0.000  0.000  0.001  0.000  0.000  0.000  0.000  0.000  0.000  0.050
    6  0.158  0.000  0.000  0.000  0.000  0.000  0.015  0.000  0.000  0.000  0.000  0.000  0.000  0.000  0.000  0.000  0.173
tot    0.273  0.000  0.132  0.000  0.000  0.000  0.017  0.000  0.000  0.003  0.000  0.000  0.000  0.000  0.000  0.000  0.425
```

In LAK, on a 9×9×6 mesh, the Fermi level is at 5.4104 eV. The settings and the last cycles are below, and then, as a sample of VASP's projections, those of the highest filled band at the first k-point. The atoms are 1 Na, 4 Hg, 1 Tl, in that order.

```
ENCUT = 500
ISMEAR = 0
SIGMA = 0.1
METAGGA = LAK
LORBIT = 1
RWIGS = 1.45 1.32 1.45

       N       E                     dE             d eps       ncg     rms          rms(c)
DAV:   9     0.287781812999E+03    0.67116E-05   -0.14485E-05  4528   0.352E-02    0.630E-03
DAV:  10     0.287781811763E+03   -0.12359E-05   -0.29301E-06  3330   0.264E-02
   1 F= 0.28778181E+03 E0= 0.28778797E+03  d E =-.123107E-01

band    50 # energy    5.33162116 # occ.  1.73478189
ion      s     py     pz     px    dxy    dyz    dz2    dxz  x2-y2  fy3x2   fxyz   fyz2    fz3   fxz2   fzx2    fx3    tot
    1  0.061  0.000  0.000  0.000  0.000  0.000  0.000  0.000  0.000  0.000  0.000  0.000  0.000  0.000  0.000  0.000  0.061
    2  0.015  0.000  0.034  0.000  0.000  0.000  0.001  0.000  0.000  0.001  0.000  0.000  0.000  0.000  0.000  0.000  0.050
    3  0.015  0.000  0.034  0.000  0.000  0.000  0.001  0.000  0.000  0.001  0.000  0.000  0.000  0.000  0.000  0.000  0.050
    4  0.015  0.000  0.034  0.000  0.000  0.000  0.001  0.000  0.000  0.001  0.000  0.000  0.000  0.000  0.000  0.000  0.050
    5  0.015  0.000  0.034  0.000  0.000  0.000  0.001  0.000  0.000  0.001  0.000  0.000  0.000  0.000  0.000  0.000  0.050
    6  0.137  0.000  0.000  0.000  0.000  0.000  0.015  0.000  0.000  0.000  0.000  0.000  0.000  0.000  0.000  0.000  0.152
tot    0.257  0.000  0.137  0.000  0.000  0.000  0.017  0.000  0.000  0.003  0.000  0.000  0.000  0.000  0.000  0.000  0.414
```

The filled states of r²SCAN, per eV and atom, summed from VASP's projections with a Gaussian of standard deviation 0.15 eV, and the two spectra in barns per eV and atom, are below. Rows with next to no filled states are left out.

| Binding energy (eV) | Na s | Na p | Hg s | Hg p | Hg d | Tl s | Tl p | Tl d | At 1.5 keV | At 6 keV |
| --- | --- | --- | --- | --- | --- | --- | --- | --- | --- | --- |
| -0.4 | 0.000 | 0.000 | 0.000 | 0.001 | 0.000 | 0.000 | 0.000 | 0.000 | 12.7 | 0.772 |
| -0.2 | 0.001 | 0.001 | 0.006 | 0.007 | 0.002 | 0.001 | 0.003 | 0.000 | 38.1 | 2.31 |
| 0.0 | 0.003 | 0.002 | 0.017 | 0.022 | 0.008 | 0.004 | 0.009 | 0.001 | 73.4 | 4.43 |
| 0.2 | 0.004 | 0.003 | 0.018 | 0.028 | 0.011 | 0.005 | 0.013 | 0.001 | 105 | 6.33 |
| 0.4 | 0.004 | 0.004 | 0.024 | 0.032 | 0.012 | 0.005 | 0.017 | 0.002 | 131 | 7.98 |
| 0.6 | 0.006 | 0.005 | 0.035 | 0.042 | 0.015 | 0.006 | 0.021 | 0.002 | 155 | 9.46 |
| 0.8 | 0.007 | 0.004 | 0.034 | 0.048 | 0.017 | 0.006 | 0.023 | 0.002 | 166 | 10.1 |
| 1.0 | 0.006 | 0.004 | 0.038 | 0.041 | 0.016 | 0.004 | 0.021 | 0.002 | 157 | 9.63 |
| 1.2 | 0.003 | 0.003 | 0.045 | 0.027 | 0.013 | 0.002 | 0.013 | 0.001 | 135 | 8.34 |
| 1.4 | 0.004 | 0.002 | 0.032 | 0.023 | 0.010 | 0.001 | 0.011 | 0.001 | 113 | 7.02 |
| 1.6 | 0.005 | 0.002 | 0.026 | 0.019 | 0.008 | 0.001 | 0.010 | 0.001 | 106 | 6.56 |
| 1.8 | 0.003 | 0.001 | 0.049 | 0.015 | 0.011 | 0.004 | 0.006 | 0.001 | 118 | 7.3 |
| 2.0 | 0.001 | 0.001 | 0.066 | 0.013 | 0.015 | 0.008 | 0.004 | 0.002 | 134 | 8.28 |
| 2.2 | 0.001 | 0.001 | 0.066 | 0.012 | 0.017 | 0.009 | 0.004 | 0.002 | 137 | 8.4 |
| 2.4 | 0.001 | 0.001 | 0.049 | 0.009 | 0.013 | 0.005 | 0.004 | 0.001 | 134 | 8.14 |
| 2.6 | 0.001 | 0.001 | 0.054 | 0.010 | 0.015 | 0.007 | 0.004 | 0.001 | 151 | 9.16 |
| 2.8 | 0.001 | 0.001 | 0.086 | 0.014 | 0.025 | 0.021 | 0.006 | 0.002 | 186 | 11.2 |
| 3.0 | 0.001 | 0.001 | 0.082 | 0.011 | 0.029 | 0.031 | 0.004 | 0.002 | 207 | 12.3 |
| 3.2 | 0.001 | 0.001 | 0.067 | 0.008 | 0.028 | 0.030 | 0.003 | 0.002 | 218 | 12.7 |
| 3.4 | 0.001 | 0.001 | 0.077 | 0.010 | 0.035 | 0.028 | 0.005 | 0.002 | 244 | 14 |
| 3.6 | 0.001 | 0.002 | 0.101 | 0.013 | 0.048 | 0.036 | 0.006 | 0.002 | 276 | 15.6 |
| 3.8 | 0.001 | 0.002 | 0.086 | 0.011 | 0.049 | 0.036 | 0.007 | 0.002 | 284 | 15.8 |
| 4.0 | 0.001 | 0.002 | 0.079 | 0.010 | 0.047 | 0.023 | 0.007 | 0.001 | 273 | 15 |
| 4.2 | 0.001 | 0.002 | 0.076 | 0.010 | 0.048 | 0.017 | 0.007 | 0.001 | 262 | 14.1 |
| 4.4 | 0.002 | 0.002 | 0.073 | 0.011 | 0.047 | 0.021 | 0.006 | 0.001 | 249 | 13.4 |
| 4.6 | 0.001 | 0.001 | 0.055 | 0.009 | 0.038 | 0.025 | 0.004 | 0.001 | 238 | 12.7 |
| 4.8 | 0.001 | 0.002 | 0.062 | 0.010 | 0.047 | 0.027 | 0.006 | 0.001 | 236 | 12.4 |
| 5.0 | 0.001 | 0.001 | 0.043 | 0.006 | 0.046 | 0.024 | 0.004 | 0.001 | 245 | 12.4 |
| 5.2 | 0.001 | 0.002 | 0.042 | 0.005 | 0.058 | 0.023 | 0.003 | 0.001 | 280 | 13.6 |
| 5.4 | 0.001 | 0.002 | 0.059 | 0.007 | 0.085 | 0.026 | 0.004 | 0.001 | 331 | 15.7 |
| 5.6 | 0.001 | 0.003 | 0.060 | 0.007 | 0.096 | 0.023 | 0.004 | 0.001 | 350 | 16.3 |
| 5.8 | 0.001 | 0.002 | 0.042 | 0.005 | 0.080 | 0.013 | 0.003 | 0.001 | 348 | 15.6 |
| 6.0 | 0.001 | 0.001 | 0.028 | 0.004 | 0.064 | 0.013 | 0.002 | 0.000 | 505 | 21.1 |
| 6.2 | 0.001 | 0.001 | 0.020 | 0.004 | 0.177 | 0.024 | 0.001 | 0.000 | 1210 | 47.6 |
| 6.4 | 0.002 | 0.001 | 0.024 | 0.005 | 0.704 | 0.031 | 0.001 | 0.001 | 2860 | 110 |
| 6.6 | 0.002 | 0.001 | 0.028 | 0.008 | 1.611 | 0.032 | 0.002 | 0.002 | 5390 | 206 |
| 6.8 | 0.002 | 0.001 | 0.027 | 0.011 | 2.861 | 0.032 | 0.003 | 0.005 | 7880 | 299 |
| 7.0 | 0.002 | 0.002 | 0.021 | 0.011 | 3.186 | 0.024 | 0.003 | 0.006 | 9110 | 345 |
| 7.2 | 0.002 | 0.002 | 0.018 | 0.010 | 2.866 | 0.017 | 0.003 | 0.006 | 9010 | 342 |
| 7.4 | 0.002 | 0.002 | 0.030 | 0.010 | 2.627 | 0.015 | 0.004 | 0.005 | 8560 | 325 |
| 7.6 | 0.002 | 0.002 | 0.057 | 0.010 | 2.471 | 0.015 | 0.005 | 0.006 | 8720 | 332 |
| 7.8 | 0.002 | 0.003 | 0.098 | 0.012 | 2.996 | 0.013 | 0.005 | 0.010 | 9730 | 371 |
| 8.0 | 0.002 | 0.003 | 0.107 | 0.014 | 3.915 | 0.015 | 0.006 | 0.013 | 10200 | 390 |
| 8.2 | 0.002 | 0.002 | 0.074 | 0.008 | 3.049 | 0.017 | 0.005 | 0.010 | 8480 | 324 |
| 8.4 | 0.002 | 0.002 | 0.038 | 0.003 | 1.321 | 0.037 | 0.003 | 0.004 | 5200 | 199 |
| 8.6 | 0.001 | 0.001 | 0.029 | 0.003 | 0.486 | 0.083 | 0.001 | 0.001 | 2480 | 96.9 |
| 8.8 | 0.001 | 0.001 | 0.032 | 0.002 | 0.203 | 0.066 | 0.000 | 0.000 | 1030 | 42 |
| 9.0 | 0.001 | 0.001 | 0.030 | 0.001 | 0.042 | 0.033 | 0.000 | 0.000 | 388 | 17.1 |
| 9.2 | 0.001 | 0.000 | 0.024 | 0.001 | 0.010 | 0.021 | 0.000 | 0.000 | 133 | 6.63 |
| 9.4 | 0.001 | 0.000 | 0.012 | 0.000 | 0.003 | 0.010 | 0.000 | 0.000 | 45.4 | 2.61 |
| 9.6 | 0.000 | 0.000 | 0.003 | 0.000 | 0.000 | 0.002 | 0.000 | 0.000 | 14.9 | 0.934 |
| 11.6 | 0.000 | 0.000 | 0.000 | 0.000 | 0.000 | 0.000 | 0.000 | 0.002 | 594 | 23 |
| 11.8 | 0.000 | 0.000 | 0.000 | 0.000 | 0.001 | 0.000 | 0.000 | 0.153 | 2650 | 103 |
| 12.0 | 0.000 | 0.000 | 0.002 | 0.001 | 0.006 | 0.000 | 0.000 | 1.879 | 6430 | 249 |
| 12.2 | 0.000 | 0.001 | 0.004 | 0.001 | 0.014 | 0.000 | 0.000 | 4.112 | 8480 | 329 |
| 12.4 | 0.000 | 0.000 | 0.002 | 0.001 | 0.005 | 0.000 | 0.000 | 1.592 | 6070 | 235 |
| 12.6 | 0.000 | 0.000 | 0.000 | 0.000 | 0.000 | 0.000 | 0.000 | 0.108 | 2360 | 91.4 |
| 12.8 | 0.000 | 0.000 | 0.000 | 0.000 | 0.000 | 0.000 | 0.000 | 0.001 | 497 | 19.3 |
| 25.2 | 0.000 | 0.001 | 0.000 | 0.000 | 0.000 | 0.000 | 0.000 | 0.000 | 37.6 | 0.243 |
| 25.4 | 0.000 | 0.064 | 0.000 | 0.000 | 0.000 | 0.000 | 0.000 | 0.000 | 180 | 1.17 |
| 25.6 | 0.000 | 0.991 | 0.000 | 0.000 | 0.000 | 0.000 | 0.000 | 0.000 | 467 | 3.02 |
| 25.8 | 0.000 | 2.617 | 0.000 | 0.000 | 0.000 | 0.000 | 0.000 | 0.000 | 655 | 4.24 |
| 26.0 | 0.000 | 1.179 | 0.000 | 0.000 | 0.000 | 0.000 | 0.000 | 0.000 | 496 | 3.21 |
| 26.2 | 0.000 | 0.091 | 0.000 | 0.000 | 0.000 | 0.000 | 0.000 | 0.000 | 203 | 1.32 |
| 26.4 | 0.000 | 0.001 | 0.000 | 0.000 | 0.000 | 0.000 | 0.000 | 0.000 | 45.1 | 0.292 |

The peaks at 1.5 keV are below. A peak's place in LAK is the energy that has the same share of the electrons above it.

| Phase | Binding energy (eV) | In LAK (eV) | Height (b/eV per atom) | Made of |
| --- | --- | --- | --- | --- |
| NaTlHg4 | 0.8 ± <0.1 | 0.8 | 166 | Hg p 31%, Hg d 30%, Hg s 21%, Tl p 11% |
| NaTlHg4 | 3.8 ± 0.1 | 3.9 | 284 | Hg d 52%, Hg s 30% |
| NaTlHg4 | 7.1 ± 0.3 | 7.4 | 9170 | Hg d 99% |
| NaTlHg4 | 8.0 ± 0.2 | 8.2 | 10200 | Hg d 98% |
| NaTlHg4 | 12.2 ± 0.4 | 12.6 | 8480 | Tl d 100% |
| NaTlHg4 | 25.8 ± 0.6 | 26.4 | 655 | Na p 100% |

### Tl, a competing phase

In r²SCAN, on a 12×12×7 mesh, the Fermi level is at 3.1824 eV. The settings and the last cycles are below, and then, as a sample of VASP's projections, those of the highest filled band at the first k-point. The atoms are 2 Tl, in that order.

```
ENCUT = 500
ISMEAR = 0
SIGMA = 0.1
METAGGA = R2SCAN
LORBIT = 1
RWIGS = 1.45

       N       E                     dE             d eps       ncg     rms          rms(c)
DAV:   6    -0.106156374709E+03   -0.61133E-05   -0.29281E-06  3330   0.155E-02    0.314E-04
DAV:   7    -0.106156374694E+03    0.15643E-07   -0.14366E-07  2080   0.861E-03
   1 F= -.10615637E+03 E0= -.10615396E+03  d E =-.482331E-02

band    15 # energy    0.17023805 # occ.  2.00000000
ion      s     py     pz     px    dxy    dyz    dz2    dxz  x2-y2  fy3x2   fxyz   fyz2    fz3   fxz2   fzx2    fx3    tot
    1  0.000  0.000  0.158  0.000  0.000  0.000  0.000  0.000  0.000  0.000  0.000  0.000  0.001  0.000  0.000  0.000  0.159
    2  0.000  0.000  0.158  0.000  0.000  0.000  0.000  0.000  0.000  0.000  0.000  0.000  0.001  0.000  0.000  0.000  0.159
tot    0.000  0.000  0.315  0.000  0.000  0.000  0.000  0.000  0.000  0.000  0.000  0.000  0.002  0.000  0.000  0.000  0.317
```

In LAK, on a 12×12×7 mesh, the Fermi level is at 3.6578 eV. The settings and the last cycles are below, and then, as a sample of VASP's projections, those of the highest filled band at the first k-point. The atoms are 2 Tl, in that order.

```
ENCUT = 500
ISMEAR = 0
SIGMA = 0.1
METAGGA = LAK
LORBIT = 1
RWIGS = 1.45

       N       E                     dE             d eps       ncg     rms          rms(c)
DAV:   8     0.111824587181E+03   -0.45872E-05   -0.83268E-07  2188   0.157E-02    0.597E-04
DAV:   9     0.111824586220E+03   -0.96071E-06   -0.54294E-07  1978   0.142E-02
   1 F= 0.11182459E+03 E0= 0.11182712E+03  d E =-.506806E-02

band    15 # energy    0.71381364 # occ.  2.00000000
ion      s     py     pz     px    dxy    dyz    dz2    dxz  x2-y2  fy3x2   fxyz   fyz2    fz3   fxz2   fzx2    fx3    tot
    1  0.000  0.000  0.160  0.000  0.000  0.000  0.000  0.000  0.000  0.000  0.000  0.000  0.001  0.000  0.000  0.000  0.161
    2  0.000  0.000  0.160  0.000  0.000  0.000  0.000  0.000  0.000  0.000  0.000  0.000  0.001  0.000  0.000  0.000  0.161
tot    0.000  0.000  0.320  0.000  0.000  0.000  0.000  0.000  0.000  0.000  0.000  0.000  0.002  0.000  0.000  0.000  0.322
```

The filled states of r²SCAN, per eV and atom, summed from VASP's projections with a Gaussian of standard deviation 0.15 eV, and the two spectra in barns per eV and atom, are below. Rows with next to no filled states are left out.

| Binding energy (eV) | Tl s | Tl p | Tl d | At 1.5 keV | At 6 keV |
| --- | --- | --- | --- | --- | --- |
| -0.4 | 0.000 | 0.001 | 0.000 | 13 | 0.855 |
| -0.2 | 0.006 | 0.016 | 0.001 | 43.3 | 2.85 |
| 0.0 | 0.022 | 0.066 | 0.006 | 93.6 | 6.16 |
| 0.2 | 0.035 | 0.113 | 0.010 | 142 | 9.36 |
| 0.4 | 0.033 | 0.125 | 0.011 | 175 | 11.5 |
| 0.6 | 0.037 | 0.140 | 0.012 | 203 | 13.3 |
| 0.8 | 0.046 | 0.178 | 0.016 | 227 | 14.9 |
| 1.0 | 0.043 | 0.178 | 0.016 | 234 | 15.3 |
| 1.2 | 0.037 | 0.180 | 0.015 | 215 | 14.1 |
| 1.4 | 0.024 | 0.126 | 0.009 | 179 | 11.8 |
| 1.6 | 0.026 | 0.120 | 0.008 | 143 | 9.52 |
| 1.8 | 0.015 | 0.083 | 0.005 | 110 | 7.39 |
| 2.0 | 0.008 | 0.069 | 0.003 | 83.4 | 5.63 |
| 2.2 | 0.006 | 0.063 | 0.002 | 61.6 | 4.19 |
| 2.4 | 0.003 | 0.034 | 0.001 | 39.1 | 2.68 |
| 2.6 | 0.000 | 0.014 | 0.000 | 20.1 | 1.38 |
| 2.8 | 0.000 | 0.007 | 0.000 | 9.14 | 0.635 |
| 3.0 | 0.000 | 0.004 | 0.000 | 4.04 | 0.283 |
| 3.2 | 0.000 | 0.001 | 0.000 | 1.63 | 0.116 |
| 3.6 | 0.001 | 0.000 | 0.000 | 10.1 | 0.757 |
| 3.8 | 0.014 | 0.000 | 0.000 | 44 | 3.26 |
| 4.0 | 0.099 | 0.002 | 0.002 | 126 | 9.26 |
| 4.2 | 0.270 | 0.006 | 0.007 | 247 | 18.1 |
| 4.4 | 0.428 | 0.013 | 0.015 | 349 | 25.3 |
| 4.6 | 0.427 | 0.017 | 0.018 | 370 | 26.6 |
| 4.8 | 0.284 | 0.013 | 0.014 | 330 | 23.5 |
| 5.0 | 0.271 | 0.014 | 0.015 | 295 | 20.8 |
| 5.2 | 0.263 | 0.015 | 0.016 | 280 | 19.6 |
| 5.4 | 0.238 | 0.014 | 0.016 | 273 | 19 |
| 5.6 | 0.250 | 0.016 | 0.018 | 273 | 18.8 |
| 5.8 | 0.241 | 0.018 | 0.018 | 270 | 18.6 |
| 6.0 | 0.231 | 0.020 | 0.017 | 258 | 17.7 |
| 6.2 | 0.204 | 0.018 | 0.016 | 238 | 16.3 |
| 6.4 | 0.180 | 0.017 | 0.014 | 219 | 15 |
| 6.6 | 0.186 | 0.019 | 0.014 | 203 | 14 |
| 6.8 | 0.158 | 0.016 | 0.011 | 181 | 12.5 |
| 7.0 | 0.128 | 0.013 | 0.009 | 160 | 11 |
| 7.2 | 0.122 | 0.012 | 0.009 | 153 | 10.6 |
| 7.4 | 0.146 | 0.014 | 0.010 | 159 | 11 |
| 7.6 | 0.159 | 0.015 | 0.011 | 154 | 10.7 |
| 7.8 | 0.104 | 0.010 | 0.007 | 130 | 9.05 |
| 8.0 | 0.085 | 0.007 | 0.005 | 114 | 7.96 |
| 8.2 | 0.114 | 0.010 | 0.006 | 115 | 8.11 |
| 8.4 | 0.115 | 0.009 | 0.006 | 115 | 8.15 |
| 8.6 | 0.102 | 0.008 | 0.005 | 104 | 7.4 |
| 8.8 | 0.078 | 0.005 | 0.003 | 90.1 | 6.45 |
| 9.0 | 0.083 | 0.005 | 0.003 | 82.2 | 5.94 |
| 9.2 | 0.080 | 0.004 | 0.003 | 77.9 | 5.68 |
| 9.4 | 0.082 | 0.004 | 0.002 | 70.4 | 5.17 |
| 9.6 | 0.055 | 0.002 | 0.001 | 59.4 | 4.41 |
| 9.8 | 0.060 | 0.002 | 0.001 | 49.9 | 3.75 |
| 10.0 | 0.049 | 0.001 | 0.000 | 39.8 | 3.02 |
| 10.2 | 0.031 | 0.000 | 0.000 | 26.8 | 2.05 |
| 10.4 | 0.014 | 0.000 | 0.000 | 14.1 | 1.08 |
| 10.6 | 0.002 | 0.000 | 0.000 | 5.56 | 0.417 |
| 11.2 | 0.000 | 0.000 | 0.006 | 1220 | 47.5 |
| 11.4 | 0.000 | 0.000 | 0.339 | 5710 | 221 |
| 11.6 | 0.001 | 0.001 | 3.627 | 15900 | 617 |
| 11.8 | 0.007 | 0.004 | 9.811 | 28400 | 1100 |
| 12.0 | 0.014 | 0.008 | 11.537 | 35600 | 1380 |
| 12.2 | 0.023 | 0.009 | 11.419 | 34200 | 1330 |
| 12.4 | 0.024 | 0.006 | 8.069 | 24900 | 965 |
| 12.6 | 0.008 | 0.001 | 2.307 | 12600 | 487 |
| 12.8 | 0.001 | 0.000 | 0.194 | 4060 | 158 |
| 13.0 | 0.000 | 0.000 | 0.004 | 800 | 31 |

The peaks at 1.5 keV are below. A peak's place in LAK is the energy that has the same share of the electrons above it.

| Phase | Binding energy (eV) | In LAK (eV) | Height (b/eV per atom) | Made of |
| --- | --- | --- | --- | --- |
| Tl | 1.0 ± <0.1 | 1.0 | 234 | Tl p 64%, Tl d 22%, Tl s 14% |
| Tl | 4.5 ± 0.3 | 4.8 | 371 | Tl s 83%, Tl d 14% |
| Tl | 12.1 ± 0.3 | 12.4 | 36100 | Tl d 100% |

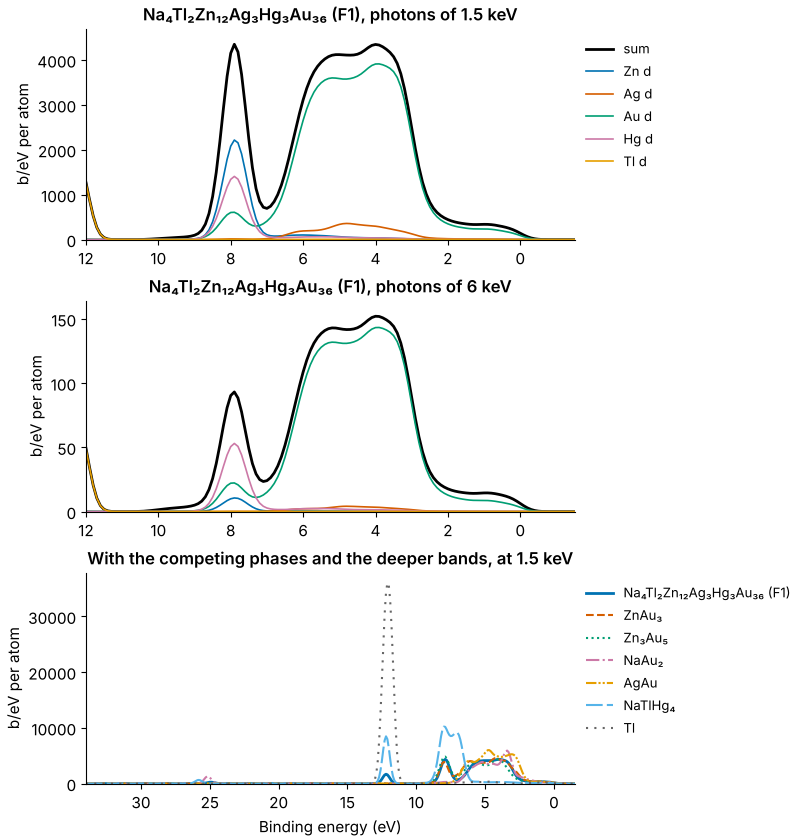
The valence photoemission of Na4Tl2Zn12Ag3Hg3Au36 (F1) in r²SCAN without spin–orbit coupling, by orbital at two photon energies, and beside its competing phases. Each crystal's energies are counted from its own valence top, or Fermi level if it has no gap, and lines are drawn 0.6 eV wide. The first two panels are scaled to the upper band, so a deeper peak may run off them.

### Wall times

Each is the whole time from the start to the converged result. Like runs can differ several times over from one machine to another.

```
VASP, r²SCAN, valence states, Na4Tl2Zn12Ag3Hg3Au36 (F1-1), 60 atoms, 500 eV, 4×4×4 k-points: 156.1 min on 16 virtual CPU cores (AMD EPYC)
VASP, LAK, valence states, Na4Tl2Zn12Ag3Hg3Au36 (F1-1), 60 atoms, 500 eV, 4×4×4 k-points: 218.1 min on 16 virtual CPU cores (AMD EPYC)
VASP, r²SCAN, valence states, ZnAu3, 16 atoms, 500 eV, 7×7×5 k-points: 11.9 min on 16 virtual CPU cores (AMD EPYC)
VASP, LAK, valence states, ZnAu3, 16 atoms, 500 eV, 7×7×5 k-points: 7.7 min on 16 virtual CPU cores (AMD EPYC)
VASP, r²SCAN, valence states, Zn3Au5, 64 atoms, 500 eV, 7×4×3 k-points: 305.4 min on 16 virtual CPU cores (AMD EPYC)
VASP, r²SCAN, valence states, NaAu2, 6 atoms, 500 eV, 8×8×8 k-points: 0.85 min on 16 virtual CPU cores (AMD EPYC)
VASP, LAK, valence states, NaAu2, 6 atoms, 500 eV, 8×8×8 k-points: 1.3 min on 16 virtual CPU cores (AMD EPYC)
VASP, r²SCAN, valence states, AgAu, 2 atoms, 500 eV, 13×13×9 k-points: 0.33 min on 16 virtual CPU cores (AMD EPYC)
VASP, LAK, valence states, AgAu, 2 atoms, 500 eV, 13×13×9 k-points: 0.50 min on 16 virtual CPU cores (AMD EPYC)
VASP, r²SCAN, valence states, NaTlHg4, 6 atoms, 500 eV, 9×9×6 k-points: 1.3 min on 16 virtual CPU cores (AMD EPYC)
VASP, LAK, valence states, NaTlHg4, 6 atoms, 500 eV, 9×9×6 k-points: 1.7 min on 16 virtual CPU cores (Intel(R) Xeon(R) Processor)
VASP, r²SCAN, valence states, Tl, 2 atoms, 500 eV, 12×12×7 k-points: 0.72 min on 16 virtual CPU cores (AMD EPYC)
VASP, LAK, valence states, Tl, 2 atoms, 500 eV, 12×12×7 k-points: 0.27 min on 16 virtual CPU cores (AMD EPYC)
```

## Surface energies, cleavage and equilibrium shape of Na₄Tl₂Zn₁₂Ag₃Hg₃Au₃₆, polymorph F1

### Set-up

The slabs are cut from F1-1, the ordering of polymorph F1 that stands for the most weight at 300 K, 83%. Miller indices refer to the conventional P1 cell with a = 9.659, b = 10.586 and c = 10.607 Å, α = 84.0°, β = 74.6° and γ = 80.0°.

A face's energy γ is what it costs to make a unit of its area, found from a slab with two faces: γ = (E_slab − N e_crystal)/2A, where the slab has N atoms and A is the area of one side. It sets which faces a crystal shows, where it cleaves, and how much small particles or thin films pay for their surface.

The many faces and cuts are ranked first in PET-MAD, an open machine-learned potential trained on r²SCAN, with the D3 dispersion correction added. The faces tried are the lattice's densest planes and those whose planes of atoms lie furthest apart. Each is cut between every two planes of atoms, through a plane whose atoms can be shared between the two sides, and along the path that breaks the weakest bonds, which needn't be flat. Every slab has the crystal's own composition. The lowest cuts are relaxed with their middle held, first in their own symmetry and then after a random shake of 0.1 Å.

### The ranking in PET-MAD

| Face | Spacing of lattice planes (Å) | Widest empty space between planes of atoms (Å) | Faces of its kind, with their opposites |
| --- | --- | --- | --- |
| (010) | 10.40 | 0.36 | 2 |
| (001) | 10.21 | 0.36 | 2 |
| (100) | 9.21 | 0.56 | 2 |
| (101) | 7.90 | 0.33 | 2 |
| (011) | 7.52 | 1.37 | 2 |
| (110) | 7.48 | 0.98 | 2 |
| (0 1 −1) | 7.07 | 1.85 | 2 |
| (111) | 6.92 | 0.46 | 2 |
| (1 −1 0) | 6.42 | 0.31 | 2 |
| (1 0 −1) | 6.11 | 0.86 | 2 |
| (121) | 4.75 | 1.90 | 2 |
| (1 −2 0) | 4.26 | 1.83 | 2 |
| (−2 1 3) | 2.37 | 1.83 | 2 |
| (201) | 4.66 | 1.82 | 2 |

(−2 1 3) gave no usable slab, being too large or rejected as below.

For the cuts that were relaxed the program returned the following, with energies in J/m². Each relaxation has at most 90 steps, and a shake is kept only if it gains over 0.02 J/m² and 4%. A result is rejected if an atom moves over 3 Å, atoms come too close, the slab swells by 2.4 Å or its surface energy falls below −0.03 J/m², which may also drop a real reconstruction. Broken bonds are counted for one surface cell, whose area is given. A bond's cutoff is put in the widest gap among that pair's distances in the crystal, between 1.15 and 1.4 times the shortest, which gives 3.68 Å for Ag–Ag, 3.58 Å for Ag–Hg, 3.62 Å for Ag–Au, 3.46 Å for Au–Au, 3.70 Å for Hg–Au, 3.68 Å for Na–Au, 3.74 Å for Tl–Au and 3.35 Å for Zn–Au.

| Face | Atoms | Area (Å²) | Like sides | Broken bonds | Largest move (Å) | As cut | Relaxed | Shaken |
| --- | --- | --- | --- | --- | --- | --- | --- | --- |
| (110) | 120 | 137.3 | no | 12 Hg–Au, 12 Au–Au, 15 Ag–Au, 17 Na–Au, 10 Tl–Au | 0.63 | 1.080 | 0.953 | 0.953 |
| (110) | 120 | 137.3 | no | 19 Na–Au, 15 Hg–Au, 8 Tl–Au, 12 Ag–Au, 12 Au–Au | 0.77 | 1.075 | 0.962 | 0.962 |
| (0 1 −1) | 120 | 145.4 | no | 4 Na–Au, 16 Zn–Au, 22 Au–Au, 4 Tl–Au, 4 Hg–Au, 4 Ag–Au | 0.76 | 1.054 | 0.964 | 0.964 |
| (110) | 120 | 137.3 | no | 8 Tl–Au, 12 Ag–Au, 2 Ag–Hg, 16 Na–Au, 12 Hg–Au, 12 Au–Au | 2.58 | 1.066 | 0.972 | 0.972 |
| (121) | 120 | 216.2 | no | 36 Zn–Au, 4 Tl–Au, 6 Ag–Au, 2 Ag–Hg, 8 Na–Au, 24 Au–Au, 6 Hg–Au | 0.47 | 1.048 | 0.978 | 0.978 |
| (0 1 −1) | 120 | 145.4 | no | 22 Au–Au, 16 Zn–Au, 6 Na–Au, 4 Hg–Au, 2 Tl–Au, 4 Ag–Au, 1 Ag–Ag | 0.84 | 1.083 | 0.988 | 0.988 |
| (1 0 −1) | 120 | 168.1 | no | 12 Hg–Au, 2 Ag–Hg, 14 Na–Au, 18 Au–Au, 18 Zn–Au, 6 Ag–Au, 4 Tl–Au | 0.68 | 1.085 | 0.990 | 0.990 |
| (121) | 120 | 216.2 | no | 12 Na–Au, 24 Zn–Au, 30 Au–Au, 6 Tl–Au, 9 Hg–Au, 9 Ag–Au | 0.90 | 1.077 | 0.993 | 0.993 |
| (1 0 −1) | 120 | 168.1 | no | 16 Na–Au, 18 Au–Au, 18 Zn–Au, 6 Ag–Au, 15 Hg–Au, 4 Tl–Au | 0.95 | 1.106 | 1.013 | 1.013 |
| (201) | 120 | 220.6 | no | 33 Au–Au, 24 Zn–Au, 8 Na–Au, 6 Hg–Au, 4 Tl–Au, 6 Ag–Au, 1 Ag–Ag | 0.72 | 1.091 | 1.016 | 1.016 |
| (201) | 120 | 220.6 | no | 24 Zn–Au, 6 Ag–Au, 6 Hg–Au, 33 Au–Au, 4 Tl–Au, 8 Na–Au, 1 Ag–Ag | 0.71 | 1.094 | 1.019 | 1.019 |
| (010) | 60 | 98.8 | no | 8 Na–Au, 14 Zn–Au, 19 Au–Au, 3 Hg–Au, 3 Tl–Au | 2.40 | 1.243 | 1.036 | 1.036 |
| (1 0 −1) | 120 | 168.1 | no | 18 Au–Au, 18 Zn–Au, 6 Ag–Au, 17 Na–Au, 15 Hg–Au, 4 Tl–Au | 0.63 | 1.130 | 1.041 | 1.041 |
| (011) | 120 | 136.6 | no | 12 Na–Au, 24 Zn–Au, 12 Au–Au, 12 Hg–Au, 2 Ag–Hg | 1.75 | 1.257 | 1.043 | 1.043 |
| (010) | 120 | 197.6 | no | 17 Na–Au, 28 Zn–Au, 38 Au–Au, 6 Hg–Au, 6 Tl–Au | 2.43 | 1.249 | 1.051 | 1.051 |
| (010) | 120 | 197.6 | no | 17 Na–Au, 28 Zn–Au, 38 Au–Au, 6 Hg–Au, 6 Tl–Au | 2.44 | 1.255 | 1.056 | 1.056 |
| (111) | 120 | 148.6 | no | 23 Au–Au, 3 Ag–Au, 24 Zn–Au, 5 Tl–Au, 6 Na–Au, 7 Hg–Au | 0.80 | 1.209 | 1.063 | 1.063 |
| (010) | 60 | 98.8 | no | 14 Zn–Au, 19 Au–Au, 3 Hg–Au, 9 Na–Au, 3 Tl–Au | 1.38 | 1.254 | 1.067 | 1.067 |
| (101) | 120 | 130.2 | no | 5 Tl–Au, 23 Au–Au, 16 Zn–Au, 3 Ag–Au, 4 Na–Au, 5 Hg–Au | 1.71 | 1.244 | 1.068 | 1.068 |
| (010) | 60 | 98.8 | no | 18 Au–Au, 10 Zn–Au, 5 Hg–Au, 9 Na–Au, 5 Tl–Au, 1 Ag–Au | 0.67 | 1.222 | 1.073 | 1.073 |
| (111) | 120 | 148.6 | no | 25 Au–Au, 6 Hg–Au, 20 Zn–Au, 3 Ag–Au, 9 Na–Au, 6 Tl–Au | 1.33 | 1.223 | 1.074 | 1.074 |
| (101) | 120 | 130.2 | no | 22 Au–Au, 16 Zn–Au, 6 Hg–Au, 3 Na–Au, 6 Tl–Au, 3 Ag–Au | 1.79 | 1.239 | 1.080 | 1.080 |
| (111) | 120 | 148.6 | no | 25 Au–Au, 8 Hg–Au, 17 Zn–Au, 3 Ag–Au, 11 Na–Au, 6 Tl–Au | 0.83 | 1.231 | 1.082 | 1.082 |
| (100) | 60 | 111.7 | no | 14 Zn–Au, 17 Au–Au, 1 Ag–Au, 5 Tl–Au, 10 Na–Au, 5 Hg–Au | 1.05 | 1.205 | 1.087 | 1.087 |
| (1 −2 0) | 180 | 241.3 | no | 30 Zn–Au, 42 Au–Au, 9 Hg–Au, 9 Na–Au, 8 Ag–Au, 4 Tl–Au, 1 Ag–Ag | 0.92 | 1.199 | 1.091 | 1.091 |
| (001) | 60 | 100.7 | no | 21 Au–Au, 12 Zn–Au, 5 Tl–Au, 7 Na–Au, 4 Hg–Au, 1 Ag–Au | 1.07 | 1.242 | 1.093 | 1.093 |
| (100) | 120 | 223.3 | no | 19 Na–Au, 31 Zn–Au, 35 Au–Au, 9 Tl–Au, 9 Hg–Au, 2 Ag–Au | 1.44 | 1.232 | 1.094 | 1.094 |
| (100) | 120 | 223.3 | no | 19 Na–Au, 31 Zn–Au, 35 Au–Au, 9 Tl–Au, 9 Hg–Au, 2 Ag–Au | 1.51 | 1.234 | 1.094 | 1.094 |
| (100) | 60 | 111.7 | no | 11 Na–Au, 14 Zn–Au, 17 Au–Au, 1 Ag–Au, 5 Tl–Au, 5 Hg–Au | 0.77 | 1.207 | 1.097 | 1.097 |
| (100) | 120 | 223.3 | no | 20 Na–Au, 31 Zn–Au, 35 Au–Au, 1 Ag–Au, 9 Tl–Au, 9 Hg–Au | 1.73 | 1.238 | 1.101 | 1.101 |
| (100) | 60 | 111.7 | no | 18 Au–Au, 3 Ag–Au, 10 Zn–Au, 7 Tl–Au, 11 Na–Au, 8 Hg–Au | 1.11 | 1.232 | 1.101 | 1.101 |
| (1 −2 0) | 180 | 241.3 | no | 30 Zn–Au, 42 Au–Au, 6 Hg–Au, 11 Na–Au, 2 Ag–Hg, 6 Tl–Au, 7 Ag–Au, 1 Ag–Ag | 0.95 | 1.212 | 1.103 | 1.103 |
| (001) | 120 | 201.4 | no | 34 Au–Au, 10 Hg–Au, 18 Na–Au, 26 Zn–Au, 6 Tl–Au, 2 Ag–Au | 0.96 | 1.256 | 1.106 | 1.106 |
| (001) | 60 | 100.7 | no | 17 Au–Au, 5 Hg–Au, 9 Na–Au, 13 Zn–Au, 3 Tl–Au, 1 Ag–Au | 0.96 | 1.256 | 1.106 | 1.106 |
| (001) | 120 | 201.4 | no | 14 Na–Au, 26 Zn–Au, 34 Au–Au, 8 Tl–Au, 12 Hg–Au, 2 Ag–Au | 0.61 | 1.249 | 1.110 | 1.110 |
| (001) | 60 | 100.7 | no | 7 Na–Au, 13 Zn–Au, 17 Au–Au, 4 Tl–Au, 6 Hg–Au, 1 Ag–Au | 0.61 | 1.249 | 1.110 | 1.110 |
| (1 −1 0) | 120 | 160.0 | no | 29 Au–Au, 8 Hg–Au, 20 Zn–Au, 5 Ag–Au, 7 Na–Au, 5 Tl–Au | 0.90 | 1.254 | 1.115 | 1.115 |
| (1 −1 0) | 120 | 160.0 | no | 29 Au–Au, 20 Zn–Au, 5 Tl–Au, 7 Na–Au, 6 Hg–Au, 7 Ag–Au, 1 Ag–Hg | 1.98 | 1.273 | 1.118 | 1.118 |
| (111) | 120 | 148.6 | no | 14 Zn–Au, 9 Hg–Au, 25 Au–Au, 6 Ag–Au, 14 Na–Au, 7 Tl–Au | 1.15 | 1.270 | 1.118 | 1.118 |
| (011) | 120 | 136.6 | no | 15 Na–Au, 15 Hg–Au, 24 Zn–Au, 12 Au–Au | 0.54 | 1.255 | 1.126 | 1.126 |
| (011) | 120 | 136.6 | no | 48 Au–Au, 12 Zn–Au, 3 Ag–Au, 4 Na–Au, 3 Hg–Au, 2 Tl–Au | 2.50 | 1.342 | 1.131 | 1.131 |
| (1 −1 0) | 120 | 160.0 | no | 29 Au–Au, 7 Hg–Au, 20 Zn–Au, 5 Ag–Au, 1 Ag–Hg, 7 Na–Au, 6 Tl–Au | 1.86 | 1.275 | 1.131 | 1.131 |
| (1 −1 0) | 120 | 160.0 | no | 29 Au–Au, 20 Zn–Au, 4 Ag–Au, 8 Na–Au, 7 Hg–Au, 6 Tl–Au, 1 Ag–Hg | 0.94 | 1.268 | 1.134 | 1.134 |
| (1 0 −1) | 120 | 168.1 | no | 36 Au–Au, 12 Zn–Au, 12 Ag–Au, 8 Tl–Au, 19 Na–Au, 15 Hg–Au | 2.24 | 1.283 | 1.157 | 1.157 |

A face's best cut is its lowest, though a tie within 5% goes to one with like sides, and then to the one with fewest atoms. The whole ranking took 11 minutes on a machine with 16 CPU cores.

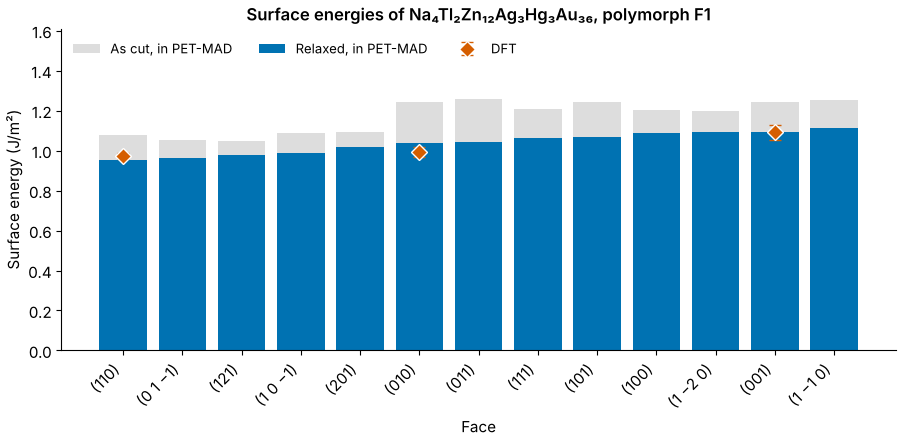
The energy of each face's best cut, before and after relaxing in PET-MAD, and in DFT for the faces that were run there, with their numerical errors where those are larger than the markers.

### The equilibrium shape

By Wulff's construction, the shape of least surface energy for its volume has each face at a distance from the centre in proportion to its γ. A face whose plane lies outside the others' doesn't appear. Where a slab's sides differ, both get their mean energy.

| Face | γ (J/m²) | Share of the area |
| --- | --- | --- |
| (110) | 0.953 | 11% |
| (0 1 −1) | 0.964 | 15% |
| (121) | 0.978 | 8% |
| (1 0 −1) | 0.990 | 12% |
| (201) | 1.016 | 9% |
| (010) | 1.036 | 6% |
| (011) | 1.043 | 9% |
| (111) | 1.063 | 4% |
| (101) | 1.068 | 7% |
| (100) | 1.087 | 2% |
| (1 −2 0) | 1.091 | 5% |
| (001) | 1.093 | 6% |
| (1 −1 0) | 1.115 | 4% |

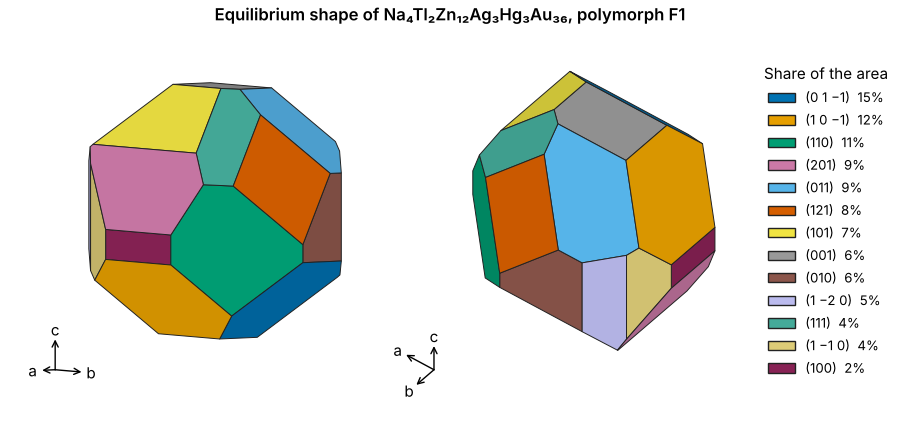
The equilibrium shape by Wulff's construction from PET-MAD's surface energies, seen from two directions. Faces that symmetry makes equal share a colour with their opposites, and the arrows are the cell's edges. It lacks (−2 1 3), which gave no usable slab.

The mean over the area is Σ share × γ = 1.018 J/m², and the faces' spread about it is 5% of that. With the distances in units of γ, the shape has an area of 15.53 and a volume of 5.267, so its shape factor A/V^(2/3) is 5.13, against (36π)^(1/3) = 4.84 for a sphere. The crystal has 17.13 Å³ an atom, so a particle whose volume is that of a cube of side L has a surface energy per atom of 63.51 meV/Å² × 5.13 × 17.13 Å³/L, which is 112 meV for 5 nm, 28 meV for 20 nm and 6 meV for 100 nm.

### Slabs in DFT

The faces (110), (010) and (001) are calculated in r²SCAN+rVV10, in VASP with a 600 eV cutoff. As it is calculated here, without spin or U, the crystal is a metal, so its levels are smeared by a Gaussian of 0.1 eV, and the energies used are energy(sigma->0). Each run starts from PET-MAD's slab. After each DFT point, the next geometry is the least of PET-MAD's energy with its slope corrected to DFT's forces, within 0.2 Å.

#### The (110) face

The slab has 120 atoms in 2 repeats of the crystal, and as cut is 14.1 Å thick between its outermost atoms, with 14.8 Å of vacuum. Its surface cell is 10.607 by 13.026 Å at 83.6°, with an area of 137.31 Å², and its k-mesh is 3×3×1. The cut breaks 12 Hg–Au bonds, 12 Au–Au bonds, 15 Ag–Au bonds, 17 Na–Au bonds and 10 Tl–Au bonds in each surface cell. For speed the projectors are applied in real space, here and in the crystal's run. Its two sides differ, so a dipole correction is applied, and the energy is the mean of the two. The 42 atoms nearest the middle are held.

The crystal itself is calculated first, in a cell with the same surface vectors and a 3×3×5 mesh, so that errors of the mesh cancel. VASP printed:

```
  FREE ENERGIE OF THE ION-ELECTRON SYSTEM (eV)
  ---------------------------------------------------
  free  energy   TOTEN  =     -2211.32909553 eV

  energy  without entropy=    -2211.26371337  energy(sigma->0) =    -2211.29640445

 POSITION                                       TOTAL-FORCE (eV/Angst)
 -----------------------------------------------------------------------------------
      2.75067     13.66163      1.97026         0.003522      0.009533      0.010425
      9.28221     13.49939      1.36022        -0.013852     -0.005928     -0.002201
      5.34353      9.12790      1.37218         0.017186     -0.007197      0.013510
      1.24980      4.84478      1.38146        -0.003723     -0.003201      0.006988
     12.79024     14.09408      5.92658         0.028408      0.034992     -0.016670
     11.00500      5.60945      4.92662        -0.010489     -0.033004     -0.003476
      4.18187     16.28124      5.92648        -0.013684      0.013619     -0.020411
     10.40283     16.42748      4.93122         0.019832     -0.046805      0.005207
      8.79182      9.78318      5.90827        -0.002915      0.023555     -0.008855
      8.43620     14.21666      4.97560        -0.002829      0.007578      0.013521
     10.76897     11.95537      5.89007         0.016191      0.008027      0.008988
      6.40314     12.07243      4.97944        -0.022303     -0.024161      0.004073
      4.75548      5.49185      5.96663         0.030198      0.029674     -0.021222
      4.42877      9.92038      4.94832        -0.007373     -0.021869      0.008507
      6.75803      7.62823      5.90149        -0.013243      0.014607     -0.016933
      2.39467      7.80993      4.93196         0.028210     -0.026705      0.007688
      9.29663      9.28095      1.97374        -0.000061      0.016755      0.014301
      7.31850      7.18159      2.00060        -0.013256     -0.001070     -0.005018
      5.33781      5.06787      1.96942         0.004258     -0.006888      0.017458
      4.33734     14.11713      4.38389        -0.056081     -0.055436     -0.012454
      8.82724      5.65525      6.45154         0.035529      0.008776      0.007352
      8.30267     16.38575      6.50770        -0.029420      0.032569     -0.006844
      4.92150      3.36723      4.38370        -0.011574      0.003628     -0.018122
     11.43793      3.14730      3.91769         0.011853     -0.023362      0.016723
     12.28291     16.56431      6.88610         0.000437      0.017749      0.013105
      6.82862     13.73111      2.91079         0.027572      0.052683      0.008877
      3.84290      0.37523      0.49782        -0.031039     -0.069533     -0.006485
     10.89039     13.96380      3.96498        -0.002571      0.004163     -0.005442
     12.86617      5.81065      6.91069         0.033679      0.025529     -0.015317
      4.81725     11.60054      2.88658         0.020932      0.040590     -0.019593
      5.83493      2.59213      0.48794        -0.000283     -0.017304      0.016204
     10.90040      9.78383      4.31801        -0.020169     -0.003267      0.019548
      6.26843     14.24664      6.49335         0.040763      0.017204      0.015121
      4.23494     12.05120      6.54087        -0.007240      0.058074     -0.023160
     12.96625     11.97586      4.35666         0.000198     -0.020429     -0.003871
      8.85091     11.77297      3.94038         0.011770     -0.012667      0.020765
      8.33014     12.26967      6.98205        -0.008529      0.007628      0.047758
      2.84334      9.44802      2.87971         0.020118      0.052496     -0.002690
      1.22698      9.00429      0.49961        -0.030560     -0.048432     -0.020196
      6.89551      9.59968      3.89855        -0.005583     -0.030473     -0.017732
     10.31959     14.39569      6.99652         0.009075     -0.035078     -0.003933
     11.40209      7.28198      2.87371         0.006834      0.054101     -0.004590
      3.28587     11.17318      0.49674         0.000973     -0.035666      0.027263
      6.88274      5.50302      4.31030        -0.040644     -0.018219      0.007936
     12.80662      9.96136      6.49055         0.019678      0.035205      0.002819
     10.82225      7.78064      6.47784        -0.011101      0.041858      0.016188
      8.91038      7.63948      4.30217        -0.012921     -0.024953     -0.042255
      4.89889      7.47283      3.84953         0.018589     -0.009585      0.006704
      4.26980      7.96514      6.87467         0.005115     -0.011437      0.022751
      9.37582      5.13550      2.87294         0.017982      0.060534      0.007424
      7.78116      4.78341      0.51448        -0.020288     -0.038261     -0.017209
      2.87866      5.35577      3.95339        -0.036029     -0.021827      0.013154
      6.32984     10.11706      6.90124         0.019564     -0.024369     -0.049426
      7.33870      2.96298      2.88838         0.031717      0.056481     -0.022824
      9.79377      6.88831      0.52048        -0.042409     -0.024281      0.005799
      7.37651     11.25839      1.39717        -0.005701     -0.006168     -0.009331
      3.34087      6.95298      1.38811         0.013329      0.020369     -0.022317
      9.86376      2.67062      1.37067         0.028552      0.012059      0.019887
      3.31776      2.89265      1.97835        -0.018187     -0.010348      0.013319
     11.31291     11.51150      1.95166        -0.028005     -0.042115     -0.000789
 -----------------------------------------------------------------------------------
    total drift:                               -0.016374      0.013879      0.013443
```

Its 60 atoms have −2211.2964 eV, or −36.85494 eV each, and its largest force is 0.080 eV/Å. Those leftover forces are taken off the slab's, and the work that they do is added back to its energy, so that only the face moves the atoms.

The slab's point 1:

```
       N       E                     dE             d eps       ncg     rms          rms(c)
DAV:   1    -0.442583685956E+04   -0.44258E+04   -0.39984E+01 19560   0.775E+01    0.314E+01
DAV:   2    -0.443760686962E+04   -0.11770E+02   -0.77382E+01 21270   0.103E+02    0.444E+01
DAV:   3    -0.440440733505E+04    0.33200E+02   -0.31343E+01 21375   0.550E+01    0.245E+01
DAV:   4    -0.440645099679E+04   -0.20437E+01   -0.83625E+00 19080   0.964E+00    0.315E+01
DAV:   5    -0.440625254178E+04    0.19846E+00   -0.83914E-01 20895   0.472E+00    0.282E+01
DAV:   6    -0.440650423051E+04   -0.25169E+00   -0.16110E+00 20040   0.632E+00    0.188E+01
DAV:   7    -0.440618330810E+04    0.32092E+00   -0.94015E-01 19395   0.680E+00    0.135E+01
DAV:   8    -0.440623578177E+04   -0.52474E-01   -0.27009E-01 20730   0.207E+00    0.131E+01
DAV:   9    -0.440626029096E+04   -0.24509E-01   -0.27493E-02 19140   0.534E-01    0.135E+01
DAV:  10    -0.440607774922E+04    0.18254E+00   -0.14401E-01 18960   0.158E+00    0.101E+01
DAV:  11    -0.440602086094E+04    0.56888E-01   -0.14168E-01 20280   0.193E+00    0.859E+00
DAV:  12    -0.440603270955E+04   -0.11849E-01   -0.17157E-02 20310   0.504E-01    0.855E+00
DAV:  13    -0.440601645313E+04    0.16256E-01   -0.32445E-03 20010   0.284E-01    0.798E+00
DAV:  14    -0.440599413474E+04    0.22318E-01   -0.14424E-02 20955   0.794E-01    0.666E+00
DAV:  15    -0.440598495408E+04    0.91807E-02   -0.12495E-02 20970   0.435E-01    0.560E+00
DAV:  16    -0.440598353508E+04    0.14190E-02   -0.32680E-03 15360   0.250E-01    0.521E+00
DAV:  17    -0.440596654589E+04    0.16989E-01   -0.17324E-02 20025   0.645E-01    0.310E+00
DAV:  18    -0.440595886304E+04    0.76828E-02   -0.34821E-02 19050   0.717E-01    0.915E-01
DAV:  19    -0.440595947819E+04   -0.61515E-03   -0.78649E-03 18435   0.340E-01    0.552E-01
DAV:  20    -0.440595927308E+04    0.20512E-03   -0.14994E-03 16725   0.195E-01    0.176E-01
DAV:  21    -0.440595951101E+04   -0.23793E-03   -0.28450E-04 14175   0.943E-02    0.141E-01
DAV:  22    -0.440596002790E+04   -0.51689E-03   -0.10636E-04  9000   0.113E-01    0.105E-01
DAV:  23    -0.440596079533E+04   -0.76743E-03   -0.47076E-04 14325   0.104E-01    0.100E-01
DAV:  24    -0.440596116224E+04   -0.36691E-03   -0.22951E-04 10605   0.603E-02    0.644E-02
DAV:  25    -0.440596136945E+04   -0.20722E-03   -0.29342E-05  7845   0.322E-02    0.585E-02
DAV:  26    -0.440596181505E+04   -0.44560E-03   -0.60472E-05  7965   0.245E-02    0.282E-02
DAV:  27    -0.440596212658E+04   -0.31152E-03   -0.57119E-05  8220   0.208E-02    0.707E-02
DAV:  28    -0.440596251927E+04   -0.39269E-03   -0.47769E-05  7935   0.243E-02    0.722E-02
DAV:  29    -0.440596273895E+04   -0.21968E-03   -0.36118E-05  7950   0.170E-02    0.742E-02
DAV:  30    -0.440596295385E+04   -0.21490E-03   -0.39104E-05  7875   0.241E-02    0.936E-02
DAV:  31    -0.440596334579E+04   -0.39195E-03   -0.50335E-05  7950   0.274E-02    0.384E-02
DAV:  32    -0.440596345278E+04   -0.10699E-03   -0.31389E-05  7935   0.227E-02    0.565E-02
DAV:  33    -0.440596362034E+04   -0.16756E-03   -0.32238E-05  7890   0.201E-02    0.413E-02
DAV:  34    -0.440596375537E+04   -0.13504E-03   -0.51529E-05  8175   0.153E-02    0.266E-02
DAV:  35    -0.440596377434E+04   -0.18963E-04   -0.15194E-05  7470   0.143E-02
   1 F= -.44059638E+04 E0= -.44058779E+04  d E =-.171781E+00

  FREE ENERGIE OF THE ION-ELECTRON SYSTEM (eV)
  ---------------------------------------------------
  free  energy   TOTEN  =     -4405.96377434 eV

  energy  without entropy=    -4405.79199336  energy(sigma->0) =    -4405.87788385

 dipolmoment           0.000000      0.000000     -0.942540 electrons x Angstroem

 POSITION                                       TOTAL-FORCE (eV/Angst)
 -----------------------------------------------------------------------------------
      7.83715      0.55334     13.38174        -0.028417     -0.021005     -0.128129
      5.34353      9.12790     13.39370        -0.048390     -0.004205     -0.139244
      1.24980      4.84478     13.40298        -0.046711      0.018243     -0.149872
      1.30562      0.71559     13.99178         0.008678     -0.039754      0.199092
     10.49708      6.04700     21.11945        -0.040803      0.048858      0.015480
      6.25074      1.95745     21.31488        -0.023770      0.013832      0.019202
      3.86361     10.37171     21.18582        -0.023830      0.033538      0.017118
      3.78768      6.44585     21.63160         0.030874     -0.012195      0.034538
      9.92583     12.84916      9.69417        -0.034310      0.009761      0.041880
      7.92030     10.71670      9.67963        -0.006142     -0.020799     -0.016236
     10.47729      2.09896      9.67206         0.025684      0.003787     -0.008999
      1.88479      4.24292      9.71147        -0.023866      0.025283      0.028130
      5.91858      8.54538      9.70549        -0.060354      0.035452      0.083854
      3.91273      6.42160      9.69526        -0.020354     -0.000080      0.012930
      8.24257      6.29120     10.32219         0.030974      0.022676     -0.010306
      4.24065      1.97632     10.34037        -0.003231      0.023645     -0.046953
      6.27312      4.13525     10.33109        -0.010385      0.027097     -0.037444
      1.66994     10.60441     10.34537        -0.012149      0.022175     -0.034094
     10.28384      8.41885     10.33324         0.021048      0.040741     -0.035898
      3.68364     12.76233     10.36773         0.028118      0.021946     -0.021721
     11.00500      5.60945     16.94814        -0.028725      0.098333      0.005006
      8.95778      3.48144     16.95274        -0.033751      0.196312      0.238485
      2.39467      7.80993     16.95349         0.113050      0.026488      0.232993
      4.42877      9.92038     16.96985        -0.087718     -0.036185     -0.017621
      6.99115      1.27062     16.99713        -0.248155      0.260253     -0.141381
      6.40314     12.07243     17.00097        -0.231124      0.060740      0.167790
     10.84116     11.92627     17.93116         0.003846     -0.018447     -0.015858
      6.82479      7.58006     17.97745        -0.056668      0.031979      0.030376
      8.81991      9.77918     17.93870        -0.030913      0.016556     -0.007102
      2.79621      3.28235     18.00688        -0.046764      0.045086     -0.006250
      0.79874      1.16701     17.97724         0.031569      0.097084     -0.029455
      4.80321      5.52168     17.97230         0.021445      0.042647     -0.047917
      5.33781      5.06787     13.99095         0.022898     -0.023027      0.162361
      9.29663      9.28095     13.99526        -0.020899     -0.007966      0.145945
      7.31850      7.18159     14.02212         0.002396     -0.006772      0.137909
      7.91180     10.75451     21.17302        -0.015574      0.024870      0.005058
     10.38379      2.03454     21.15900        -0.017593      0.036891     -0.007294
      9.92198     12.83558     21.15351         0.021218     -0.034997     -0.043466
      8.25463     12.40491      7.75414         0.050815      0.016531     -0.043929
      8.80856      1.60084      7.76702         0.057728      0.072927     -0.025265
     10.83707      3.79003      7.76834         0.021899      0.045108     -0.046923
      2.24054      5.94311      7.78741         0.043025      0.033991     -0.052570
      6.24804     10.24895      7.77365         0.052903      0.016582     -0.039384
      4.25695      8.10492      7.76372         0.030901      0.047967     -0.055613
      2.22515      1.89356      8.45476         0.047071     -0.006924      0.068716
      4.24319      4.06379      8.49011        -0.007471     -0.062293      0.039774
     10.27038     10.51854      8.44220         0.039250     -0.042593      0.070358
      6.25149      6.20695      8.45860         0.050244     -0.059437      0.051456
      1.67138     12.68771      8.46451        -0.003323     -0.056737      0.045402
      8.26637      8.36813      8.47625         0.005421     -0.025549      0.078707
      6.17640      2.12800      8.52578         0.004732     -0.030804     -0.005705
      5.62257     12.92276      8.52805        -0.009977     -0.061726      0.092476
      8.19486      4.27079      8.51419         0.049154     -0.023295      0.042977
     10.21360      6.44620      8.53993        -0.017492     -0.047766     -0.005133
      3.62689     10.77357      8.56105         0.014198     -0.027816     -0.004221
      1.62785      8.61455      8.52804        -0.018884     -0.060497      0.062384
      6.20715      0.09132     10.97330        -0.002781      0.004261      0.016244
      8.20816      2.22326     10.98923        -0.043613      0.083189      0.006128
     10.18460      4.40393     10.99897        -0.023409      0.057776     -0.001551
      3.61960      8.70221     10.98631         0.005456      0.035379      0.027620
      5.67170     10.83466     11.00976        -0.073872      0.076111     -0.024391
      1.60947      6.51329     11.02886        -0.027870      0.079607     -0.011010
      1.75728      2.30422     11.52409         0.004130     -0.035130      0.028181
      9.78299     10.89918     11.52024        -0.001149     -0.009247      0.039246
      3.79667      4.51651     11.53859         0.031158     -0.010707     -0.021933
     10.36505      0.17580     11.52581         0.051738      0.025080     -0.001297
      5.79831      6.66449     11.58550        -0.015654     -0.012662      0.087899
      7.78651      8.77971     11.58743         0.047662     -0.039321      0.022906
      5.83493      2.59213     12.50946         0.005673     -0.071357     -0.211969
      3.28587     11.17318     12.51827         0.004618     -0.078961     -0.190963
      3.84290      0.37523     12.51934        -0.106695     -0.124527     -0.257733
      1.22698      9.00429     12.52113        -0.060182     -0.185575     -0.248291
      7.78116      4.78341     12.53600        -0.009665     -0.152448     -0.294054
      9.79377      6.88831     12.54201        -0.023419     -0.122005     -0.238164
      9.37582      5.13550     14.89446        -0.003549      0.057790      0.053334
     11.40209      7.28198     14.89524        -0.014009      0.108063      0.015691
      2.84334      9.44802     14.90123         0.019774      0.041184      0.087190
      4.81725     11.60054     14.90810        -0.024330      0.128586     -0.011135
      7.33870      2.96298     14.90990        -0.015903      0.112263      0.027842
      5.38357      0.78506     14.93231         0.002827      0.030492      0.071305
      4.89889      7.47283     15.87105         0.068749      0.019639      0.092045
      6.89551      9.59968     15.92007        -0.018008     -0.106522     -0.027698
      0.83142      3.14730     15.93921         0.121361      0.026297      0.070182
      8.85091     11.77297     15.96191         0.135935     -0.062109     -0.050665
      2.87866      5.35577     15.97491        -0.038879     -0.059654      0.077228
      9.44534      1.01776     15.98650         0.078676     -0.063115     -0.129248
      8.91037      7.63948     16.32369         0.070746      0.000733      0.160044
      6.88274      5.50302     16.33183         0.087248     -0.056240      0.162548
     10.90040      9.78383     16.33953         0.097128     -0.067621      0.179648
      2.35974     11.97586     16.37818         0.099899     -0.054094      0.144448
      4.92150      3.36723     16.40522        -0.000143     -0.003324      0.128075
      2.89228      1.17109     16.40541         0.074614     -0.133622      0.188538
      8.86308      5.65484     18.55335         0.048090      0.031499     -0.005721
     10.91854      7.74398     18.58410        -0.069150      0.057533     -0.015399
      2.27941      9.90534     18.63256         0.012326      0.057044     -0.025996
      4.85480      1.34291     18.61651         0.007870      0.016056      0.003512
      6.84740      3.45467     18.61873        -0.076428      0.096814     -0.024120
      4.28863     12.01094     18.63343        -0.038856      0.048925     -0.053312
      4.32645      7.93767     18.94598        -0.010073     -0.015227     -0.052079
     10.95068      3.70851     18.88240        -0.060350      0.004210     -0.036572
      6.30179     10.02249     18.89275         0.010935      0.025743     -0.049185
      2.31884      5.79662     18.97678         0.073948      0.015132     -0.044243
      8.32744     12.29207     18.84384        -0.032167      0.009652      0.070264
      8.89633      1.51975     18.84583        -0.004140     -0.017011      0.068559
      8.52709      8.16112     20.04068        -0.021154      0.010297     -0.091064
      4.37967      3.92926     20.04872        -0.051219     -0.043460     -0.073286
      6.43386      5.95245     20.12418        -0.016605     -0.060526     -0.051509
      2.43644      1.52017     20.13973        -0.007716     -0.087053     -0.089377
     10.43850     10.33238     20.05726        -0.024611     -0.087273     -0.130222
      1.85080     12.44000     20.05729        -0.018665     -0.023950     -0.129998
      9.86376      2.67062     13.39219         0.026691     -0.021822     -0.012643
      3.34087      6.95298     13.40963        -0.065816      0.056536     -0.057281
      7.37651     11.25839     13.41869        -0.048616     -0.007243     -0.048668
      1.55056      8.49929     21.37233         0.049225     -0.040452     -0.052579
      5.84129     12.61283     21.17409         0.033570     -0.032825     -0.097614
      8.36553      4.01441     21.15798         0.021990     -0.034241     -0.136850
     11.31291     11.51150     13.97318         0.021752     -0.016259      0.244950
      3.31776      2.89265     13.99988         0.011681     -0.008524      0.261487
      2.05436      3.78974     21.78952         0.065143     -0.098337     -0.140683
      6.29068      8.35756     21.76854         0.086682     -0.059960     -0.103027
 -----------------------------------------------------------------------------------
    total drift:                                0.014349      0.006886     -0.093058
```

The whole job in r²SCAN+rVV10, with the crystal's run, took 238 minutes on a machine with 60 CPU cores. For each point the relaxation's driver returned the following. Its force is the largest on a free atom, after the crystal's are taken off.

| Point | Energy (eV) | Work added back (eV) | Largest force (eV/Å) | Surface energy (J/m²) | Expected further fall (J/m²) | Electronic cycles |
| --- | --- | --- | --- | --- | --- | --- |
| 1 | −4405.8779 | −0.0116 | 0.178 | 0.9745 | 0.0083 | 35 |

At the lowest point, γ = (E_slab + W − N e_crystal)/2A = (−4405.8779 + (−0.0116) − 120 × (−36.85494))/(2 × 137.31) = 0.06082 eV/Å², or 0.974 J/m². PET-MAD gave 0.953. The largest force on a held atom is 0.39 eV/Å. No step was taken in DFT, so this is its energy at PET-MAD's geometry, and a step is expected to gain 0.0083 J/m².

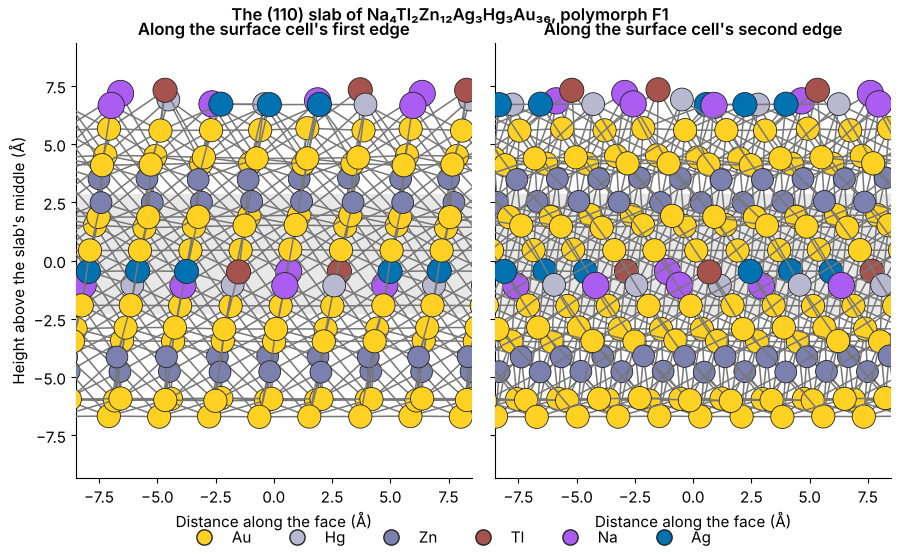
The (110) slab as PET-MAD relaxed it, seen edge on from two directions, with vacuum above and below. The grey band spans the atoms that were held where the crystal has them.

To test the thickness, the same cut is relaxed in PET-MAD with more repeats and a deeper skin of free atoms, in the cut's own symmetry. It returned:

| Atoms | Thickness (Å) | Energy (eV) | Crystal's energy per atom (eV) | γ (J/m²) |
| --- | --- | --- | --- | --- |
| 120 | 14.10 | −381.6394 | −3.316432 | 0.9528 |
| 180 | 21.58 | −580.8468 | −3.316432 | 0.9399 |

Once relaxed it has Tl, Na and Hg outermost on top and Au below. The atom that moved most is Hg 114, by 0.63 Å. The atoms are numbered in the order of VASP's output. In the table x and y lie in the face and z is the height above the slab's middle, all in Å. The move is from the atom's place in the crystal, and a positive outward move is away from the middle. Neighbours are counted out to the bonds' cutoffs.

| Atom | x | y | z | Move | Outward | Neighbours in the crystal, as cut and relaxed |
| --- | --- | --- | --- | --- | --- | --- |
| Na 1 | 7.837 | 0.553 | −1.077 | held |  | 9, 9, 9 |
| Na 2 | 5.344 | 9.128 | −1.065 | held |  | 9, 9, 9 |
| Na 3 | 1.250 | 4.845 | −1.055 | held |  | 9, 9, 9 |
| Na 4 | 1.306 | 0.716 | −0.467 | held |  | 9, 9, 9 |
| Na 5 | 10.497 | 6.047 | 6.661 | 0.277 | +0.253 | 9, 5, 5 |
| Na 6 | 6.251 | 1.957 | 6.857 | 0.536 | +0.437 | 9, 5, 5 |
| Na 7 | 3.864 | 10.372 | 6.728 | 0.304 | +0.298 | 9, 5, 5 |
| Na 8 | 3.788 | 6.446 | 7.173 | 0.255 | +0.155 | 9, 4, 4 |
| Zn 9 | 8.481 | −0.097 | −4.764 | 0.284 | −0.230 | 9, 9, 8 |
| Zn 10 | 7.920 | 10.717 | −4.779 | 0.280 | −0.211 | 9, 9, 8 |
| Zn 11 | 10.477 | 2.099 | −4.786 | 0.266 | −0.203 | 9, 9, 8 |
| Zn 12 | 1.885 | 4.243 | −4.747 | 0.263 | −0.226 | 9, 9, 8 |
| Zn 13 | 5.919 | 8.545 | −4.753 | 0.235 | −0.193 | 9, 9, 8 |
| Zn 14 | 3.913 | 6.422 | −4.763 | 0.220 | −0.179 | 9, 9, 8 |
| Zn 15 | 8.243 | 6.291 | −4.136 | 0.163 | +0.105 | 9, 9, 9 |
| Zn 16 | 4.241 | 1.976 | −4.118 | 0.152 | +0.098 | 9, 9, 9 |
| Zn 17 | 6.273 | 4.135 | −4.127 | 0.160 | +0.114 | 9, 9, 9 |
| Zn 18 | 1.670 | 10.604 | −4.113 | 0.184 | +0.118 | 9, 9, 9 |
| Zn 19 | 10.284 | 8.419 | −4.125 | 0.193 | +0.130 | 9, 9, 9 |
| Zn 20 | 3.684 | 12.762 | −4.091 | 0.194 | +0.136 | 9, 9, 9 |
| Zn 21 | 11.005 | 5.609 | 2.490 | held |  | 9, 9, 9 |
| Zn 22 | 8.958 | 3.481 | 2.494 | held |  | 9, 9, 9 |
| Zn 23 | 2.395 | 7.810 | 2.495 | held |  | 9, 9, 9 |
| Zn 24 | 4.429 | 9.920 | 2.512 | held |  | 9, 9, 9 |
| Zn 25 | 6.991 | 1.271 | 2.539 | held |  | 9, 9, 9 |
| Zn 26 | 6.403 | 12.072 | 2.543 | held |  | 9, 9, 9 |
| Zn 27 | 10.841 | 11.926 | 3.473 | 0.080 | +0.020 | 9, 9, 9 |
| Zn 28 | 6.825 | 7.580 | 3.519 | 0.099 | +0.054 | 9, 9, 9 |
| Zn 29 | 8.820 | 9.779 | 3.480 | 0.030 | +0.009 | 9, 9, 9 |
| Zn 30 | 2.796 | 3.282 | 3.549 | 0.099 | +0.059 | 9, 9, 9 |
| Zn 31 | 0.799 | 1.167 | 3.519 | 0.069 | +0.029 | 9, 9, 9 |
| Zn 32 | 4.803 | 5.522 | 3.514 | 0.058 | −0.016 | 9, 9, 9 |
| Ag 33 | 5.338 | 5.068 | −0.467 | held |  | 11, 11, 11 |
| Ag 34 | 9.297 | 9.281 | −0.463 | held |  | 11, 11, 11 |
| Ag 35 | 7.319 | 7.182 | −0.436 | held |  | 11, 11, 11 |
| Ag 36 | 7.912 | 10.755 | 6.715 | 0.335 | −0.302 | 11, 6, 6 |
| Ag 37 | 10.384 | 2.035 | 6.701 | 0.358 | −0.321 | 11, 6, 6 |
| Ag 38 | 9.922 | 12.836 | 6.695 | 0.372 | −0.353 | 11, 6, 6 |
| Au 39 | 8.255 | 12.405 | −6.704 | 0.369 | −0.344 | 12, 7, 8 |
| Au 40 | 8.809 | 1.601 | −6.691 | 0.383 | −0.356 | 12, 7, 8 |
| Au 41 | 10.837 | 3.790 | −6.690 | 0.373 | −0.352 | 12, 7, 8 |
| Au 42 | 2.241 | 5.943 | −6.671 | 0.381 | −0.364 | 12, 7, 8 |
| Au 43 | 6.248 | 10.249 | −6.685 | 0.368 | −0.348 | 12, 7, 8 |
| Au 44 | 4.257 | 8.105 | −6.695 | 0.327 | −0.316 | 12, 7, 8 |
| Au 45 | 2.225 | 1.894 | −6.004 | 0.137 | −0.068 | 13, 9, 9 |
| Au 46 | 4.243 | 4.064 | −5.968 | 0.107 | −0.055 | 13, 9, 9 |
| Au 47 | 10.270 | 10.519 | −6.016 | 0.062 | +0.013 | 13, 9, 9 |
| Au 48 | 6.251 | 6.207 | −6.000 | 0.049 | +0.019 | 13, 9, 9 |
| Au 49 | 1.671 | 12.688 | −5.994 | 0.119 | +0.026 | 13, 9, 9 |
| Au 50 | 8.266 | 8.368 | −5.982 | 0.086 | +0.026 | 13, 9, 9 |
| Au 51 | 6.176 | 2.128 | −5.933 | 0.360 | +0.313 | 12, 10, 9 |
| Au 52 | 5.623 | 12.923 | −5.930 | 0.351 | +0.319 | 12, 10, 9 |
| Au 53 | 8.195 | 4.271 | −5.944 | 0.372 | +0.341 | 12, 10, 9 |
| Au 54 | 10.214 | 6.446 | −5.918 | 0.403 | +0.354 | 12, 10, 9 |
| Au 55 | 3.627 | 10.774 | −5.897 | 0.402 | +0.360 | 12, 10, 9 |
| Au 56 | 1.628 | 8.615 | −5.930 | 0.422 | +0.393 | 12, 10, 9 |
| Au 57 | 6.207 | 0.091 | −3.485 | 0.065 | +0.015 | 12, 12, 13 |
| Au 58 | 8.208 | 2.223 | −3.469 | 0.061 | +0.026 | 12, 12, 13 |
| Au 59 | 10.185 | 4.404 | −3.459 | 0.070 | +0.029 | 12, 12, 13 |
| Au 60 | 3.620 | 8.702 | −3.472 | 0.099 | +0.044 | 12, 12, 13 |
| Au 61 | 5.672 | 10.835 | −3.449 | 0.079 | +0.035 | 12, 12, 13 |
| Au 62 | 1.609 | 6.513 | −3.429 | 0.082 | +0.049 | 12, 12, 13 |
| Au 63 | 1.757 | 2.304 | −2.934 | 0.169 | −0.112 | 13, 13, 13 |
| Au 64 | 9.783 | 10.899 | −2.938 | 0.167 | −0.097 | 13, 13, 13 |
| Au 65 | 3.797 | 4.517 | −2.920 | 0.118 | −0.100 | 13, 13, 13 |
| Au 66 | 10.365 | 0.176 | −2.932 | 0.134 | −0.078 | 13, 13, 13 |
| Au 67 | 5.798 | 6.664 | −2.873 | 0.095 | −0.066 | 13, 13, 13 |
| Au 68 | 7.787 | 8.780 | −2.871 | 0.094 | −0.054 | 13, 13, 13 |
| Au 69 | 5.835 | 2.592 | −1.949 | held |  | 12, 12, 12 |
| Au 70 | 3.286 | 11.173 | −1.940 | held |  | 12, 12, 12 |
| Au 71 | 3.843 | 0.375 | −1.939 | held |  | 12, 12, 12 |
| Au 72 | 1.227 | 9.004 | −1.937 | held |  | 12, 12, 12 |
| Au 73 | 7.781 | 4.783 | −1.922 | held |  | 12, 12, 12 |
| Au 74 | 9.794 | 6.888 | −1.916 | held |  | 12, 12, 12 |
| Au 75 | 9.376 | 5.136 | 0.436 | held |  | 12, 12, 12 |
| Au 76 | 11.402 | 7.282 | 0.437 | held |  | 12, 12, 12 |
| Au 77 | 2.843 | 9.448 | 0.443 | held |  | 12, 12, 12 |
| Au 78 | 4.817 | 11.601 | 0.450 | held |  | 12, 12, 12 |
| Au 79 | 7.339 | 2.963 | 0.452 | held |  | 12, 12, 12 |
| Au 80 | 5.384 | 0.785 | 0.474 | held |  | 12, 12, 12 |
| Au 81 | 4.899 | 7.473 | 1.413 | held |  | 13, 13, 13 |
| Au 82 | 6.896 | 9.600 | 1.462 | held |  | 13, 13, 13 |
| Au 83 | 0.831 | 3.147 | 1.481 | held |  | 13, 13, 13 |
| Au 84 | 8.851 | 11.773 | 1.504 | held |  | 13, 13, 13 |
| Au 85 | 2.879 | 5.356 | 1.517 | held |  | 13, 13, 13 |
| Au 86 | 9.445 | 1.018 | 1.528 | held |  | 13, 13, 13 |
| Au 87 | 8.910 | 7.639 | 1.865 | held |  | 12, 12, 12 |
| Au 88 | 6.883 | 5.503 | 1.874 | held |  | 12, 12, 12 |
| Au 89 | 10.900 | 9.784 | 1.881 | held |  | 12, 12, 12 |
| Au 90 | 2.360 | 11.976 | 1.920 | held |  | 12, 12, 12 |
| Au 91 | 4.921 | 3.367 | 1.947 | held |  | 12, 12, 12 |
| Au 92 | 2.892 | 1.171 | 1.947 | held |  | 12, 12, 12 |
| Au 93 | 8.863 | 5.655 | 4.095 | 0.088 | +0.080 | 12, 12, 12 |
| Au 94 | 10.919 | 7.744 | 4.126 | 0.133 | +0.085 | 12, 12, 12 |
| Au 95 | 2.279 | 9.905 | 4.174 | 0.155 | +0.120 | 12, 12, 12 |
| Au 96 | 4.855 | 1.343 | 4.158 | 0.114 | +0.102 | 12, 12, 12 |
| Au 97 | 6.847 | 3.455 | 4.160 | 0.091 | +0.090 | 12, 12, 12 |
| Au 98 | 4.289 | 12.011 | 4.175 | 0.098 | +0.071 | 12, 12, 12 |
| Au 99 | 4.326 | 7.938 | 4.488 | 0.080 | +0.050 | 13, 13, 12 |
| Au 100 | 10.951 | 3.709 | 4.424 | 0.147 | −0.025 | 13, 13, 13 |
| Au 101 | 6.302 | 10.022 | 4.434 | 0.103 | −0.030 | 13, 13, 13 |
| Au 102 | 2.319 | 5.797 | 4.518 | 0.075 | +0.045 | 13, 13, 13 |
| Au 103 | 8.327 | 12.292 | 4.386 | 0.161 | −0.160 | 13, 13, 13 |
| Au 104 | 8.896 | 1.520 | 4.388 | 0.187 | −0.172 | 13, 13, 13 |
| Au 105 | 8.527 | 8.161 | 5.582 | 0.142 | +0.047 | 12, 10, 10 |
| Au 106 | 4.380 | 3.929 | 5.590 | 0.166 | +0.046 | 12, 10, 10 |
| Au 107 | 6.434 | 5.952 | 5.666 | 0.129 | +0.120 | 12, 10, 10 |
| Au 108 | 2.436 | 1.520 | 5.681 | 0.183 | +0.134 | 12, 10, 10 |
| Au 109 | 10.438 | 10.332 | 5.599 | 0.104 | +0.037 | 12, 10, 10 |
| Au 110 | 1.851 | 12.440 | 5.599 | 0.108 | +0.031 | 12, 10, 10 |
| Hg 111 | 9.864 | 2.671 | −1.066 | held |  | 9, 9, 9 |
| Hg 112 | 3.341 | 6.953 | −1.049 | held |  | 10, 10, 10 |
| Hg 113 | 7.377 | 11.258 | −1.040 | held |  | 10, 10, 10 |
| Hg 114 | 1.551 | 8.499 | 6.914 | 0.631 | +0.496 | 9, 5, 4 |
| Hg 115 | 5.841 | 12.613 | 6.716 | 0.309 | +0.280 | 10, 6, 6 |
| Hg 116 | 8.366 | 4.014 | 6.700 | 0.325 | +0.255 | 10, 6, 6 |
| Tl 117 | 11.313 | 11.511 | −0.485 | held |  | 9, 9, 9 |
| Tl 118 | 3.318 | 2.893 | −0.458 | held |  | 9, 9, 9 |
| Tl 119 | 2.054 | 3.790 | 7.331 | 0.516 | +0.332 | 9, 4, 4 |
| Tl 120 | 6.291 | 8.358 | 7.310 | 0.507 | +0.284 | 9, 4, 4 |

These are the cut slab's bonds that have an atom within 2 Å of the outermost ones, with the same pairs of atoms after relaxing.

| Bond | Count | Mean and range as cut (Å) | Relaxed (Å) |
| --- | --- | --- | --- |
| Ag–Ag | 2 | 2.891 (2.88 to 2.90) | 2.882 (2.87 to 2.89) |
| Ag–Hg | 2 | 2.811 (2.81 to 2.82) | 2.805 (2.78 to 2.83) |
| Ag–Au | 12 | 2.954 (2.84 to 3.13) | 2.841 (2.78 to 2.90) |
| Au–Au | 84 | 2.958 (2.83 to 3.16) | 2.965 (2.74 to 3.28) |
| Hg–Au | 15 | 3.039 (2.90 to 3.16) | 3.230 (2.84 to 3.73) |
| Na–Au | 19 | 3.022 (2.89 to 3.21) | 3.186 (3.00 to 3.65) |
| Tl–Au | 8 | 3.017 (2.94 to 3.10) | 3.140 (2.83 to 3.47) |
| Zn–Au | 90 | 2.724 (2.63 to 3.00) | 2.722 (2.57 to 3.41) |

The surface stress f is the face's pull on the crystal along it. VASP printed these stresses for the slab's lowest point and then for the crystal, where a negative one is tension. x and y are those of the coordinates above, in which the surface cell's edges are (10.607, 0.000) and (1.445, 12.946) Å.

```
  Direction    XX          YY          ZZ          XY          YZ          ZX
  in kB     -10.59173   -13.59898    -2.34482    -1.21036     0.57544    -0.74777

  Direction    XX          YY          ZZ          XY          YZ          ZX
  in kB      -0.62050    -4.51199     0.04047     2.61177     5.16799     0.27372
```

With the slab's cell of 3970.6 Å³, and the 2055.4 Å³ that its atoms fill in the crystal, f = −0.01 (σ_slab V_slab − σ_crystal V_crystal)/2A in N/m. So f_xx = −0.01 × (−10.592 × 3970.6 − (−0.621) × 2055.4)/(2 × 137.31) = 1.48 N/m, and likewise f_yy = 1.63 and f_xy = 0.37. Its principal values are 1.18 and 1.93 N/m. A positive value means that the face would shrink, and each is the mean of the slab's two sides.

By Tersoff and Hamann's rule, an STM's current follows the density of the states between the Fermi level and the bias, at the tip. The tip is set to follow the density that those states have on average 2.5 Å above the outermost atom, or 8 times their largest near 5 Å if that is more. From VASP's partial densities the program returned:

| States | Window on the slab's zero (eV) | Levels in it | Density followed (e/Å³) | Lowest and highest tip (Å) | Corrugation (Å) |
| --- | --- | --- | --- | --- | --- |
| filled | 1.22 to 1.72 | 44 | 2.13e−04 | 1.64 and 3.08 | 1.44 |
| empty | 1.72 to 2.22 | 37 | 1.93e−04 | 1.86 and 3.03 | 1.17 |

The tip is kept between −2.0 and 5 Å. An image that rests on few levels depends on the k-mesh.

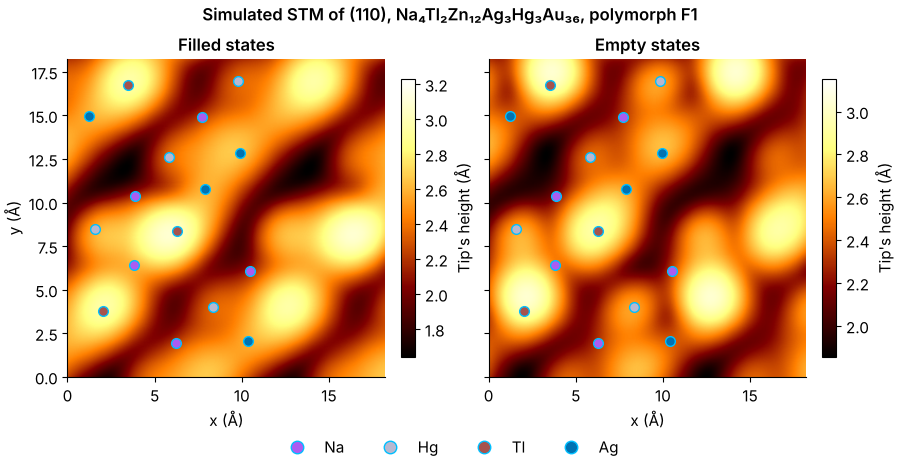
The (110) slab's upper side in a simulated constant-current STM, from its filled and empty states within 0.5 eV of the Fermi level. Heights are from the outermost atom, and the atoms within 1.2 Å of that are marked up to x = 11 Å.

#### The (010) face

The slab has 60 atoms in 1 repeat of the crystal, and as cut is 10.2 Å thick between its outermost atoms, with 14.8 Å of vacuum. Its surface cell is 9.659 by 10.607 Å at 105.4°, with an area of 98.79 Å², and its k-mesh is 4×4×1. The cut breaks 8 Na–Au bonds, 14 Zn–Au bonds, 19 Au–Au bonds, 3 Hg–Au bonds and 3 Tl–Au bonds in each surface cell. For speed the projectors are applied in real space, here and in the crystal's run. Its two sides differ, so a dipole correction is applied, and the energy is the mean of the two. The 22 atoms nearest the middle are held.

The crystal itself is calculated first, in a cell with the same surface vectors and a 4×4×3 mesh, so that errors of the mesh cancel. VASP printed:

```
  FREE ENERGIE OF THE ION-ELECTRON SYSTEM (eV)
  ---------------------------------------------------
  free  energy   TOTEN  =     -2211.30991127 eV

  energy  without entropy=    -2211.23555668  energy(sigma->0) =    -2211.27273398

 POSITION                                       TOTAL-FORCE (eV/Angst)
 -----------------------------------------------------------------------------------
      1.06328      9.93814      0.97433         0.019047     -0.015845     -0.002528
      2.22863      3.48467      0.74161        -0.002780      0.007951      0.004169
      8.34451      6.59542      4.26155         0.027215      0.001148      0.000524
      7.61973     -0.35817      7.70888        -0.000609     -0.000650      0.002717
      7.03790      1.16847      2.98164         0.002202     -0.018482     -0.024107
     10.57987      1.33840      9.20450        -0.015646      0.014800      0.010064
      6.01148      9.81399      1.22403        -0.005078     -0.007222     -0.015374
      6.97307      3.62661      0.51413        -0.026417     -0.008902      0.019946
      3.48986      4.33993      6.43487         0.002487      0.010401     -0.005550
      5.21739      5.18359      2.31711         0.021140      0.010659     -0.000897
      5.24644      2.77228      4.67852         0.025142     -0.029740      0.005548
      3.45091      6.80650      4.04245        -0.017337      0.030900      0.020353
      0.00241      7.56736      9.91802         0.001101     -0.027036     -0.021830
      1.66840      8.36413      5.75326        -0.004050      0.011239      0.002271
      1.70880      5.95958      8.16250        -0.007169     -0.003326     -0.017338
      2.71657     -0.23812      7.43943        -0.008538     -0.009829      0.016003
      0.28680      2.93596      4.49661         0.016448     -0.002248     -0.007220
      8.23787      4.51788      6.19959         0.004567      0.000248     -0.000422
      6.47565      6.08764      7.87957         0.006425     -0.004512      0.010075
      3.61541      8.99414      2.04490        -0.075437      0.042184      0.035977
      1.55111      3.77028     10.07533         0.020717     -0.045710      0.000679
      7.61400      5.98084      1.48599         0.015365      0.038054     -0.042407
      5.41349      7.38391      0.28002        -0.008495      0.012034     -0.006928
      6.65333      0.96658      0.17938        -0.005355     -0.008496      0.034834
      9.06462      2.25172      1.56773         0.000568      0.007194     -0.006898
      2.91275      6.21731      1.47830         0.034699     -0.021323     -0.029022
      0.39954      7.12430      0.37143        -0.048186      0.029796      0.048342
      4.93967      2.56204      1.91877        -0.014585      0.013147     -0.006352
      3.06655     -0.00190     10.22374         0.022260     -0.033942     -0.023716
      1.13812      7.81548      3.17597         0.003007     -0.019935     -0.051902
      4.03863      4.90221      8.98723        -0.000368      0.009928      0.018159
      2.81691      1.96816      5.48783         0.004580      0.018752      0.014073
      5.83604      7.60182      3.19639         0.046367     -0.043966      0.009150
      4.07390      9.22636      4.98887        -0.006136      0.013275     -0.061971
      4.65244      0.33023      3.74937        -0.001602     -0.003786      0.025217
      3.12270      4.17773      3.66464         0.018052     -0.008352      0.022481
      5.62653      5.40606      5.07590         0.032575      0.024860      0.028981
     -0.62574      9.37777      4.90159         0.025600     -0.008249     -0.012946
      9.31760      0.13221      3.84152        -0.037496      0.032139      0.009657
      1.32473      5.71144      5.38613        -0.040877      0.001135      0.009022
      7.38520      3.82623      3.37611        -0.005647     -0.015521      0.021624
     10.05434      0.78212      6.63860         0.019652     -0.000536     -0.047632
     -1.36476      8.71568      2.09695         0.003347     -0.007115      0.034240
      8.94866      5.16518      8.92319        -0.007144      0.034963      0.022294
      5.10739      0.62084      6.63827         0.034223     -0.010038     -0.029030
      3.32005      2.18751      8.38308         0.018975      0.013627     -0.036295
      1.04651      3.54536      7.20154        -0.031912      0.000996      0.009961
     -0.46307      7.29069      7.06604         0.017444     -0.016497      0.012592
      1.99673      8.61925      8.47102         0.004075     -0.005796      0.027343
      8.28479      2.39715      8.36300         0.039486     -0.023404     -0.039582
      5.83265      3.37692      7.24217        -0.043724      0.018223      0.008502
      7.52635      8.92681      8.82908        -0.035344      0.031613      0.031315
      3.79834      6.97801      6.75760        -0.018696     -0.036925     -0.018172
      6.50998      4.02198     10.11798         0.020056     -0.032853     -0.025378
      7.57877      1.76963      5.55429        -0.024653      0.029904      0.029549
      0.46602      4.97656      2.56441        -0.024465     -0.001010     -0.000299
      6.57784      8.18674      6.01874        -0.013556      0.004837     -0.026348
      5.83547      1.21786      9.44955         0.040787     -0.021810      0.001643
      4.69877      7.69420      9.63284         0.016408      0.013610     -0.019171
      2.08424      1.33897      2.69105        -0.032718      0.015444      0.032009
 -----------------------------------------------------------------------------------
    total drift:                                0.029591      0.003116     -0.001614
```

Its 60 atoms have −2211.2727 eV, or −36.85455 eV each, and its largest force is 0.094 eV/Å. Those leftover forces are taken off the slab's, and the work that they do is added back to its energy, so that only the face moves the atoms.

The slab's point 1:

```
       N       E                     dE             d eps       ncg     rms          rms(c)
DAV:   1    -0.221818606788E+04   -0.22182E+04   -0.11252E+02 20325   0.828E+01    0.198E+01
DAV:   2    -0.220547207238E+04    0.12714E+02   -0.29577E+01 20430   0.479E+01    0.264E+01
DAV:   3    -0.220400543763E+04    0.14666E+01   -0.48046E+00 21435   0.105E+01    0.258E+01
DAV:   4    -0.220173575906E+04    0.22697E+01   -0.12014E+00 20355   0.637E+00    0.209E+01
DAV:   5    -0.219917347251E+04    0.25623E+01   -0.42378E+00 20520   0.121E+01    0.119E+01
DAV:   6    -0.219912550286E+04    0.47970E-01   -0.21751E+00 21645   0.609E+00    0.554E+00
DAV:   7    -0.219914152280E+04   -0.16020E-01   -0.17679E-01 20460   0.213E+00    0.512E+00
DAV:   8    -0.219914192597E+04   -0.40317E-03   -0.13311E-02 21030   0.452E-01    0.512E+00
DAV:   9    -0.219914044297E+04    0.14830E-02   -0.19567E-03 19680   0.267E-01    0.516E+00
DAV:  10    -0.219903517875E+04    0.10526E+00   -0.28909E-01 20250   0.732E+00    0.381E+00
DAV:  11    -0.219903993590E+04   -0.47572E-02   -0.21853E-01 21285   0.323E+00    0.524E+00
DAV:  12    -0.219904096154E+04   -0.10256E-02   -0.50155E-02 19500   0.114E+00    0.517E+00
DAV:  13    -0.219902706530E+04    0.13896E-01   -0.41760E-03 20280   0.109E+00    0.464E+00
DAV:  14    -0.219899135571E+04    0.35710E-01   -0.76601E-02 19455   0.455E+00    0.242E+00
DAV:  15    -0.219899918834E+04   -0.78326E-02   -0.40931E-02 21240   0.790E-01    0.218E+00
DAV:  16    -0.219899821847E+04    0.96987E-03   -0.58548E-03 20625   0.747E-01    0.190E+00
DAV:  17    -0.219899952404E+04   -0.13056E-02   -0.61964E-03 21390   0.527E-01    0.176E+00
DAV:  18    -0.219900566297E+04   -0.61389E-02   -0.13451E-02 19815   0.165E+00    0.220E+00
DAV:  19    -0.219900695503E+04   -0.12921E-02   -0.62799E-03 22005   0.621E-01    0.219E+00
DAV:  20    -0.219900626816E+04    0.68688E-03   -0.25240E-03 20910   0.362E-01    0.222E+00
DAV:  21    -0.219900572049E+04    0.54767E-03   -0.99397E-04 19335   0.235E-01    0.223E+00
DAV:  22    -0.219900532822E+04    0.39227E-03   -0.56876E-04 18405   0.214E-01    0.229E+00
DAV:  23    -0.219900756368E+04   -0.22355E-02   -0.27227E-03 20460   0.361E-01    0.239E+00
DAV:  24    -0.219900831357E+04   -0.74988E-03   -0.14021E-03 19515   0.157E-01    0.252E+00
DAV:  25    -0.219900896360E+04   -0.65004E-03   -0.18427E-04 10635   0.102E-01    0.257E+00
DAV:  26    -0.219901088156E+04   -0.19180E-02   -0.63603E-04 16680   0.326E-01    0.277E+00
DAV:  27    -0.219901351648E+04   -0.26349E-02   -0.67152E-04 17475   0.346E-01    0.301E+00
DAV:  28    -0.219901374409E+04   -0.22761E-03   -0.26783E-04 10710   0.700E-02    0.304E+00
DAV:  29    -0.219901417444E+04   -0.43035E-03   -0.23290E-05  8175   0.506E-02    0.308E+00
DAV:  30    -0.219901472955E+04   -0.55511E-03   -0.18982E-05  7980   0.418E-02    0.313E+00
DAV:  31    -0.219901806618E+04   -0.33366E-02   -0.51520E-04 15675   0.268E-01    0.340E+00
DAV:  32    -0.219901892115E+04   -0.85496E-03   -0.27418E-04 12630   0.100E-01    0.349E+00
DAV:  33    -0.219901846356E+04    0.45758E-03   -0.45531E-05  8625   0.601E-02    0.345E+00
DAV:  34    -0.219901882530E+04   -0.36173E-03   -0.14163E-05  7545   0.468E-02    0.345E+00
DAV:  35    -0.219901815424E+04    0.67106E-03   -0.42602E-05  8490   0.926E-02    0.336E+00
DAV:  36    -0.219901650605E+04    0.16482E-02   -0.23971E-04 10695   0.219E-01    0.316E+00
DAV:  37    -0.219901498343E+04    0.15226E-02   -0.38433E-04 14745   0.234E-01    0.298E+00
DAV:  38    -0.219901364601E+04    0.13374E-02   -0.43053E-04 15435   0.263E-01    0.273E+00
DAV:  39    -0.219901190962E+04    0.17364E-02   -0.81822E-04 16425   0.396E-01    0.237E+00
DAV:  40    -0.219901007636E+04    0.18333E-02   -0.21725E-03 18360   0.653E-01    0.184E+00
DAV:  41    -0.219900965831E+04    0.41805E-03   -0.23018E-03 20655   0.505E-01    0.146E+00
DAV:  42    -0.219900980342E+04   -0.14511E-03   -0.90104E-04 15390   0.196E-01    0.130E+00
DAV:  43    -0.219900960675E+04    0.19667E-03   -0.66498E-04 15765   0.412E-01    0.951E-01
DAV:  44    -0.219901023815E+04   -0.63139E-03   -0.16699E-03 18240   0.585E-01    0.585E-01
DAV:  45    -0.219901124277E+04   -0.10046E-02   -0.11290E-03 19185   0.213E-01    0.389E-01
DAV:  46    -0.219901159149E+04   -0.34872E-03   -0.17515E-04 10170   0.701E-02    0.292E-01
DAV:  47    -0.219901173771E+04   -0.14622E-03   -0.26318E-05  8415   0.582E-02    0.274E-01
DAV:  48    -0.219901192088E+04   -0.18317E-03   -0.29095E-05  8445   0.521E-02    0.214E-01
DAV:  49    -0.219901214856E+04   -0.22768E-03   -0.42810E-05  8580   0.320E-02    0.153E-01
DAV:  50    -0.219901217629E+04   -0.27729E-04   -0.24151E-05  8070   0.311E-02    0.149E-01
DAV:  51    -0.219901221545E+04   -0.39168E-04   -0.11620E-05  7575   0.298E-02    0.115E-01
DAV:  52    -0.219901173051E+04    0.48495E-03   -0.89962E-05  8070   0.116E-01    0.840E-02
DAV:  53    -0.219901191940E+04   -0.18889E-03   -0.38359E-05  8475   0.822E-02    0.254E-02
DAV:  54    -0.219901196231E+04   -0.42906E-04   -0.20026E-05  8160   0.701E-02    0.353E-02
DAV:  55    -0.219901205770E+04   -0.95396E-04   -0.22030E-05  8100   0.583E-02    0.552E-02
DAV:  56    -0.219901213362E+04   -0.75922E-04   -0.20535E-05  7875   0.258E-02    0.484E-02
DAV:  57    -0.219901219046E+04   -0.56840E-04   -0.32395E-05  8400   0.717E-02    0.754E-03
DAV:  58    -0.219901234869E+04   -0.15823E-03   -0.20800E-05  7545   0.262E-02    0.671E-03
DAV:  59    -0.219901238355E+04   -0.34861E-04   -0.66375E-06  7845   0.174E-02    0.547E-03
DAV:  60    -0.219901242299E+04   -0.39435E-04   -0.11147E-05  7785   0.141E-02    0.601E-03
DAV:  61    -0.219901243332E+04   -0.10334E-04   -0.41148E-06  7605   0.161E-02
   1 F= -.21990124E+04 E0= -.21989741E+04  d E =-.767232E-01

  FREE ENERGIE OF THE ION-ELECTRON SYSTEM (eV)
  ---------------------------------------------------
  free  energy   TOTEN  =     -2199.01243332 eV

  energy  without entropy=    -2198.93571011  energy(sigma->0) =    -2198.97407171

 dipolmoment           0.000000      0.000000      0.031645 electrons x Angstroem

 POSITION                                       TOTAL-FORCE (eV/Angst)
 -----------------------------------------------------------------------------------
      0.59083      7.68023      6.74376         0.031306     -0.035383      0.001655
     -1.31489      6.59542     10.69722         0.036592     -0.225774     -0.042653
      4.80854      9.86903     14.14456        -0.206130     -0.287463      0.371303
      4.12314      3.62494     18.05404        -0.013709     -0.029054      0.011990
      5.84815      9.73749      7.96017        -0.077449     -0.050157      0.039238
      5.22525      5.10532      8.69531         0.027806      0.002532     -0.023312
      6.90686      1.08570      9.37719         0.018067     -0.069616     -0.078848
      3.44367      6.75201     10.60944         0.039648      0.033491      0.002244
      5.24644      2.77228     11.11420        -0.117430     -0.081541      0.341332
      1.66840      8.36413     12.18894        -0.009423      0.149822      0.117983
      3.48986      4.33993     12.87055         0.017745     -0.128396     -0.029768
     -0.09463      9.98907     13.87511         0.165193      0.093779     -0.127295
      1.71736      5.96949     14.44994        -0.058556     -0.008733     -0.017494
      1.07708      1.40632     15.71491         0.015994      0.073308      0.084258
     -0.06058      7.67128     16.47068        -0.007985     -0.034573      0.023512
     -0.72398      3.07702     17.08780         0.097577      0.058913     -0.041549
      0.28680      2.93596     10.93228         0.252834      0.256832     -0.100426
      8.23787      4.51788     12.63526         0.048352      0.150174     -0.012192
      6.47565      6.08764     14.31524        -0.009757      0.224531     -0.380271
      2.90855      6.23379      8.16395        -0.039600      0.026871      0.031838
      7.66456      6.02394      8.10346         0.047607      0.012985     -0.048278
     -0.50971      2.03698      8.36385         0.031952      0.054077     -0.000095
      4.87112      2.61421      8.56363        -0.010979      0.016077      0.057935
      3.39732      9.00570      8.35050        -0.009190     -0.062017      0.102605
     -1.46598      8.71892      8.61988        -0.073874     -0.038845      0.091067
      1.07755      7.79704      9.64886         0.035367     -0.007526     -0.024325
      5.65713      7.52700      9.42002        -0.016719      0.030433      0.028607
      7.35024      3.76176      9.73088        -0.080266     -0.004589      0.082287
      2.89750      4.08858     10.04984         0.008263      0.003239      0.003413
      4.48091      0.31305     10.10506         0.043846      0.014719      0.046370
      9.35679      0.09088     10.43452        -0.076751      0.021969      0.105959
     -0.62574      9.37777     11.33726         0.133459      0.191172     -0.009443
      4.07390      9.22636     11.42455        -0.165133      0.117634     -0.229332
      5.62653      5.40606     11.51158         0.088340      0.050688      0.010189
      1.32473      5.71144     11.82181        -0.222000     -0.128275     -0.254596
      2.81691      1.96816     11.92350        -0.012635     -0.111623     -0.211800
      7.57877      1.76963     11.98997        -0.318497     -0.084412     -0.278994
      5.10739      0.62084     13.07394        -0.080206      0.047001      0.012471
      0.39493      0.78212     13.07427         0.365956      0.132901      0.297601
      3.79834      6.97801     13.19327         0.324743      0.082596      0.407321
     -0.46307      7.29069     13.50172        -0.140571      0.006052      0.032711
      1.04651      3.54536     13.63722         0.183842     -0.173848     -0.014817
      5.83265      3.37692     13.67784        -0.224930     -0.118943     -0.094190
      8.28329      2.43302     14.64423         0.076783     -0.002444     -0.115126
      3.50172      2.25668     14.92946        -0.049637      0.068227     -0.056520
      2.15311      8.61518     14.88286        -0.018840     -0.025921      0.050412
     -2.07753      9.04261     15.38045         0.025641      0.022719      0.022548
     -0.58659      5.27563     15.51786         0.002641     -0.077584      0.002321
      4.13180      5.03977     15.42575        -0.021316      0.036284     -0.004328
      1.67488      3.81616     16.51351        -0.017727      0.001549     -0.059639
      6.60100      4.04055     16.44146         0.089564      0.018065     -0.084392
      0.42880     10.17975     16.47690        -0.011951      0.002627     -0.060063
      8.50134      0.47706     16.75289         0.047397     -0.007196      0.018427
      7.11682      6.76108     16.88214        -0.001753     -0.030865     -0.001442
      2.23980      6.54086     16.89820        -0.001737     -0.024200     -0.055713
      0.49935      4.69962      8.33222         0.029123      0.012147      0.070892
      6.57784      8.18674     12.45441        -0.052362     -0.177483      0.075585
      5.78611      1.22760     16.57563        -0.059346     -0.033890      0.011365
      2.29999      1.24731      8.12119         0.029552      0.044773      0.032315
      4.60793      8.06709     17.31315        -0.108729      0.002165     -0.130851
 -----------------------------------------------------------------------------------
    total drift:                               -0.003691     -0.060704     -0.011651
```

The slab's point 2, which is its lowest:

```
       N       E                     dE             d eps       ncg     rms          rms(c)
DAV:   1    -0.218518237669E+04   -0.21852E+04   -0.19659E+03 20505   0.118E+02    0.193E+01
DAV:   2    -0.219839715884E+04   -0.13215E+02   -0.12138E+02 19410   0.269E+01    0.384E+00
DAV:   3    -0.219902830626E+04   -0.63115E+00   -0.64470E+00 20985   0.706E+00    0.286E+00
DAV:   4    -0.219906965490E+04   -0.41349E-01   -0.43349E-01 20880   0.196E+00    0.250E+00
DAV:   5    -0.219907002601E+04   -0.37111E-03   -0.47262E-02 22455   0.635E-01    0.226E+00
DAV:   6    -0.219906758909E+04    0.24369E-02   -0.12225E-02 21135   0.598E-01    0.154E+00
DAV:   7    -0.219906888326E+04   -0.12942E-02   -0.33364E-02 20955   0.984E-01    0.354E-01
DAV:   8    -0.219907072545E+04   -0.18422E-02   -0.16874E-02 21045   0.355E-01    0.467E-01
DAV:   9    -0.219907058927E+04    0.13618E-03   -0.88308E-04 18315   0.981E-02    0.450E-01
DAV:  10    -0.219907088669E+04   -0.29742E-03   -0.23537E-04 13080   0.115E-01    0.307E-01
DAV:  11    -0.219907107202E+04   -0.18533E-03   -0.10377E-03 17040   0.190E-01    0.111E-01
DAV:  12    -0.219907112673E+04   -0.54716E-04   -0.49198E-04 19020   0.121E-01    0.791E-02
DAV:  13    -0.219907115624E+04   -0.29509E-04   -0.32643E-05  9810   0.377E-02    0.716E-02
DAV:  14    -0.219907121315E+04   -0.56910E-04   -0.21460E-05  8565   0.388E-02    0.531E-02
DAV:  15    -0.219907134294E+04   -0.12978E-03   -0.87125E-05  9615   0.585E-02    0.251E-02
DAV:  16    -0.219907135113E+04   -0.81928E-05   -0.27550E-05  9105   0.391E-02
   1 F= -.21990714E+04 E0= -.21990346E+04  d E =-.734129E-01

  FREE ENERGIE OF THE ION-ELECTRON SYSTEM (eV)
  ---------------------------------------------------
  free  energy   TOTEN  =     -2199.07135113 eV

  energy  without entropy=    -2198.99793820  energy(sigma->0) =    -2199.03464466

 dipolmoment           0.000000      0.000000      0.039628 electrons x Angstroem

 POSITION                                       TOTAL-FORCE (eV/Angst)
 -----------------------------------------------------------------------------------
      0.57352      7.61982      6.76148         0.020043     -0.010058      0.000309
     -1.31489      6.59542     10.69722         0.030123     -0.242617     -0.011801
      4.80854      9.86903     14.14456        -0.200605     -0.267838      0.328991
      4.12215      3.53047     18.02259        -0.001789     -0.002887      0.010093
      5.82800      9.73109      7.98648        -0.015527     -0.010225      0.007267
      5.22274      5.11357      8.66719         0.018866      0.016389     -0.013377
      6.90825      1.07353      9.33604         0.010116     -0.021005     -0.016513
      3.45606      6.74997     10.61430        -0.024215      0.031722      0.016477
      5.24644      2.77228     11.11420        -0.124335     -0.088784      0.398424
      1.66840      8.36413     12.18894         0.004016      0.153310      0.148138
      3.48986      4.33993     12.87055         0.028101     -0.107165     -0.014120
     -0.09463      9.98907     13.87511         0.169047      0.092756     -0.158778
      1.69945      5.97737     14.42668        -0.009067     -0.009963     -0.017481
      1.09556      1.41142     15.75502        -0.005374      0.021063      0.013110
     -0.08632      7.67559     16.53779        -0.006849     -0.019201     -0.026132
     -0.68560      3.08784     17.05997        -0.013547     -0.003991      0.013254
      0.28680      2.93596     10.93228         0.255554      0.260564     -0.065858
      8.23787      4.51788     12.63526         0.049129      0.170159     -0.026714
      6.47565      6.08764     14.31524         0.007243      0.246484     -0.423362
      2.88297      6.22278      8.18119         0.014097     -0.028255     -0.011279
      7.67132      6.00862      8.10433         0.023204      0.028712     -0.025931
     -0.51081      2.04152      8.37225         0.007809      0.013255     -0.002168
      4.88168      2.61938      8.57240        -0.015038      0.015456      0.000613
      3.40039      8.96160      8.37832        -0.056464      0.023196      0.041753
     -1.49316      8.70877      8.64890        -0.001779     -0.009181      0.024509
      1.07274      7.80508      9.66083         0.005545     -0.023987     -0.043244
      5.66128      7.52229      9.44015         0.035929     -0.040961      0.010300
      7.33349      3.76266      9.75458        -0.008845     -0.016003      0.029280
      2.91031      4.08775     10.05985         0.019880     -0.008198      0.012749
      4.51007      0.31559     10.12539         0.004509     -0.003421      0.033946
      9.34177      0.09592     10.45795        -0.041900      0.028616      0.026524
     -0.62574      9.37777     11.33726         0.134146      0.221901      0.003669
      4.07390      9.22636     11.42455        -0.188045      0.107940     -0.183480
      5.62653      5.40606     11.51158         0.097597      0.044444      0.026674
      1.32473      5.71144     11.82181        -0.214071     -0.127430     -0.300356
      2.81691      1.96816     11.92350        -0.031827     -0.136942     -0.216909
      7.57877      1.76963     11.98997        -0.366497     -0.080495     -0.314354
      5.10739      0.62084     13.07394        -0.068221      0.043360      0.034777
      0.39493      0.78212     13.07427         0.417677      0.125085      0.356606
      3.79834      6.97801     13.19327         0.320410      0.090134      0.429075
     -0.46307      7.29069     13.50172        -0.179425      0.029529      0.032940
      1.04651      3.54536     13.63722         0.181115     -0.173421     -0.061703
      5.83265      3.37692     13.67784        -0.227153     -0.121011     -0.109668
      8.29612      2.42947     14.62339         0.041560     -0.021799     -0.045620
      3.48508      2.27134     14.89997         0.005438      0.016298     -0.046148
      2.14873      8.61710     14.88874        -0.004005     -0.014584      0.027320
     -2.05728      9.04036     15.38123        -0.033448      0.022769      0.027632
     -0.58601      5.27293     15.51159        -0.007959      0.030723      0.013598
      4.13567      5.05531     15.43015        -0.003305      0.019107      0.006399
      1.69204      3.82790     16.49275         0.013516     -0.040378     -0.005662
      6.62511      4.03454     16.41051         0.023292     -0.036833     -0.017576
      0.42447     10.19089     16.46837         0.009886     -0.032536     -0.019979
      8.51579      0.48839     16.74059        -0.003955     -0.002455      0.016048
      7.10578      6.75272     16.88282        -0.010609      0.017035     -0.013306
      2.19401      6.51855     16.87684        -0.046626      0.026400      0.017794
      0.49730      4.69833      8.41395        -0.006437      0.005076     -0.019414
      6.57784      8.18674     12.45441        -0.050702     -0.197825      0.113006
      5.77729      1.21753     16.56375         0.020127     -0.010538      0.004684
      2.30567      1.25814      8.19794         0.002891      0.005462     -0.008802
      4.54718      8.06733     17.11315        -0.003249      0.003042     -0.006225
 -----------------------------------------------------------------------------------
    total drift:                                0.004595     -0.033672     -0.029204
```

The whole job in r²SCAN+rVV10, with the crystal's run, took 199 minutes on a machine with 60 CPU cores. For each point the relaxation's driver returned the following. Its force is the largest on a free atom, after the crystal's are taken off.

| Point | Energy (eV) | Work added back (eV) | Largest force (eV/Å) | Surface energy (J/m²) | Expected further fall (J/m²) | Electronic cycles |
| --- | --- | --- | --- | --- | --- | --- |
| 1 | −2198.9741 | −0.0175 | 0.172 | 0.9959 | 0.0045 | 61 |
| 2 | −2199.0346 | −0.0165 | 0.022 | 0.9911 | 0.0001 | 16 |

At the lowest point, γ = (E_slab + W − N e_crystal)/2A = (−2199.0346 + (−0.0165) − 60 × (−36.85455))/(2 × 98.79) = 0.06186 eV/Å², or 0.991 J/m². PET-MAD gave 1.036. The largest force on a held atom is 0.56 eV/Å. The relaxation ends here, since the forces on free atoms are under 0.04 eV/Å.

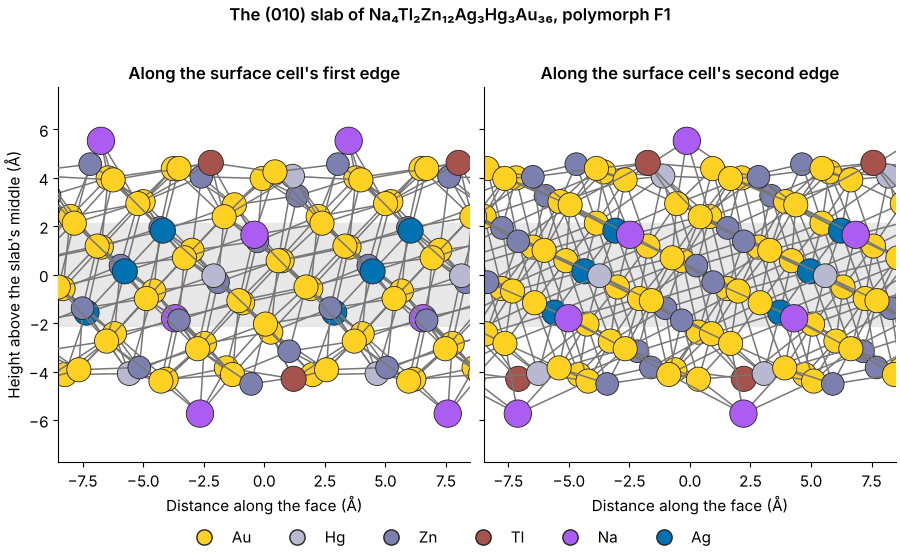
The (010) slab at its lowest point in DFT, seen edge on from two directions, with vacuum above and below. The grey band spans the atoms that were held where the crystal has them.

To test the thickness, the same cut is relaxed in PET-MAD with more repeats and a deeper skin of free atoms, in the cut's own symmetry. It returned:

| Atoms | Thickness (Å) | Energy (eV) | Crystal's energy per atom (eV) | γ (J/m²) |
| --- | --- | --- | --- | --- |
| 60 | 10.17 | −186.1922 | −3.316069 | 1.0357 |
| 120 | 20.57 | −385.4295 | −3.316069 | 1.0135 |
| 180 | 30.98 | −584.4300 | −3.316069 | 1.0106 |

Once relaxed it has Na outermost. The atom that moved most is Na 1, by 2.46 Å. The atoms are numbered in the order of VASP's output. In the table x and y lie in the face and z is the height above the slab's middle, all in Å. The move is from the atom's place in the crystal, and a positive outward move is away from the middle. Neighbours are counted out to the bonds' cutoffs.

| Atom | x | y | z | Move | Outward | Neighbours in the crystal, as cut and relaxed |
| --- | --- | --- | --- | --- | --- | --- |
| Na 1 | 0.574 | 7.620 | −5.734 | 2.457 | +0.649 | 9, 5, 5 |
| Na 2 | −1.315 | 6.595 | −1.798 | held |  | 9, 9, 9 |
| Na 3 | 4.809 | 9.869 | 1.649 | held |  | 9, 9, 9 |
| Na 4 | 4.122 | 3.530 | 5.527 | 0.825 | +0.442 | 9, 5, 4 |
| Zn 5 | 5.828 | 9.731 | −4.509 | 0.384 | −0.327 | 9, 5, 5 |
| Zn 6 | 5.223 | 5.114 | −3.828 | 0.111 | +0.086 | 9, 7, 7 |
| Zn 7 | 6.908 | 1.074 | −3.159 | 0.180 | +0.081 | 9, 8, 8 |
| Zn 8 | 3.456 | 6.750 | −1.881 | 0.148 | −0.136 | 9, 9, 9 |
| Zn 9 | 5.246 | 2.772 | −1.381 | held |  | 9, 9, 9 |
| Zn 10 | 1.668 | 8.364 | −0.306 | held |  | 9, 9, 9 |
| Zn 11 | 3.490 | 4.340 | 0.375 | held |  | 9, 9, 9 |
| Zn 12 | −0.095 | 9.989 | 1.380 | held |  | 9, 9, 9 |
| Zn 13 | 1.699 | 5.977 | 1.931 | 0.173 | −0.171 | 9, 9, 9 |
| Zn 14 | 1.096 | 1.411 | 3.260 | 0.222 | +0.115 | 9, 8, 8 |
| Zn 15 | −0.086 | 7.676 | 4.043 | 0.231 | +0.184 | 9, 7, 7 |
| Zn 16 | 8.974 | 3.088 | 4.565 | 0.349 | −0.293 | 9, 5, 5 |
| Ag 17 | 0.287 | 2.936 | −1.563 | held |  | 11, 11, 11 |
| Ag 18 | 8.238 | 4.518 | 0.140 | held |  | 11, 11, 11 |
| Ag 19 | 6.476 | 6.088 | 1.820 | held |  | 11, 11, 11 |
| Au 20 | 2.883 | 6.223 | −4.314 | 0.269 | −0.267 | 12, 6, 8 |
| Au 21 | 7.671 | 6.009 | −4.391 | 0.193 | −0.183 | 12, 6, 7 |
| Au 22 | −0.511 | 2.042 | −4.123 | 0.433 | −0.369 | 13, 7, 7 |
| Au 23 | 4.882 | 2.619 | −3.923 | 0.233 | −0.218 | 13, 8, 7 |
| Au 24 | 3.400 | 8.962 | −4.117 | 0.240 | +0.102 | 12, 9, 9 |
| Au 25 | −1.493 | 8.709 | −3.846 | 0.173 | −0.116 | 12, 9, 9 |
| Au 26 | 1.073 | 7.805 | −2.834 | 0.082 | −0.049 | 12, 11, 11 |
| Au 27 | 5.661 | 7.522 | −3.055 | 0.271 | +0.192 | 12, 11, 12 |
| Au 28 | 7.333 | 3.763 | −2.741 | 0.100 | +0.057 | 13, 12, 12 |
| Au 29 | 2.910 | 4.088 | −2.435 | 0.234 | +0.040 | 13, 12, 12 |
| Au 30 | 4.510 | 0.316 | −2.370 | 0.155 | +0.060 | 12, 12, 11 |
| Au 31 | 9.342 | 0.096 | −2.037 | 0.186 | −0.181 | 12, 12, 12 |
| Au 32 | −0.626 | 9.378 | −1.158 | held |  | 12, 12, 11 |
| Au 33 | 4.074 | 9.226 | −1.071 | held |  | 12, 12, 12 |
| Au 34 | 5.627 | 5.406 | −0.984 | held |  | 13, 13, 13 |
| Au 35 | 1.325 | 5.711 | −0.673 | held |  | 13, 13, 13 |
| Au 36 | 2.817 | 1.968 | −0.572 | held |  | 12, 12, 11 |
| Au 37 | 7.579 | 1.770 | −0.505 | held |  | 12, 12, 12 |
| Au 38 | 5.107 | 0.621 | 0.579 | held |  | 12, 12, 12 |
| Au 39 | 0.395 | 0.782 | 0.579 | held |  | 12, 12, 12 |
| Au 40 | 3.798 | 6.978 | 0.698 | held |  | 13, 13, 12 |
| Au 41 | −0.463 | 7.291 | 1.007 | held |  | 13, 13, 13 |
| Au 42 | 1.047 | 3.545 | 1.142 | held |  | 12, 12, 12 |
| Au 43 | 5.833 | 3.377 | 1.183 | held |  | 12, 12, 12 |
| Au 44 | 8.296 | 2.429 | 2.128 | 0.179 | −0.175 | 12, 12, 12 |
| Au 45 | 3.485 | 2.271 | 2.405 | 0.202 | +0.081 | 12, 12, 12 |
| Au 46 | 2.149 | 8.617 | 2.394 | 0.153 | −0.018 | 13, 12, 12 |
| Au 47 | −2.057 | 9.040 | 2.886 | 0.179 | +0.116 | 13, 12, 12 |
| Au 48 | −0.586 | 5.273 | 3.016 | 0.225 | +0.153 | 12, 11, 12 |
| Au 49 | 4.136 | 5.055 | 2.935 | 0.181 | +0.007 | 12, 11, 11 |
| Au 50 | 1.692 | 3.828 | 3.998 | 0.153 | −0.018 | 12, 9, 9 |
| Au 51 | 6.625 | 4.035 | 3.915 | 0.184 | −0.143 | 12, 9, 9 |
| Au 52 | 0.424 | 10.191 | 3.973 | 0.257 | −0.191 | 13, 8, 7 |
| Au 53 | 8.516 | 0.488 | 4.245 | 0.326 | −0.278 | 13, 7, 7 |
| Au 54 | 7.106 | 6.753 | 4.388 | 0.282 | −0.236 | 12, 6, 6 |
| Au 55 | 2.194 | 6.519 | 4.382 | 0.340 | −0.333 | 12, 6, 7 |
| Hg 56 | 0.497 | 4.698 | −4.081 | 0.650 | +0.586 | 10, 8, 8 |
| Hg 57 | 6.578 | 8.187 | −0.041 | held |  | 10, 10, 10 |
| Hg 58 | 5.777 | 1.218 | 4.069 | 0.681 | +0.679 | 9, 8, 8 |
| Tl 59 | 2.306 | 1.258 | −4.297 | 0.958 | +0.929 | 9, 8, 6 |
| Tl 60 | 4.547 | 8.067 | 4.618 | 1.120 | +1.045 | 9, 7, 6 |

These are the cut slab's bonds that have an atom within 2 Å of the outermost ones, with the same pairs of atoms after relaxing.

| Bond | Count | Mean and range as cut (Å) | Relaxed (Å) |
| --- | --- | --- | --- |
| Ag–Hg | 1 | 2.816 (2.82) | 3.081 (3.08) |
| Ag–Au | 3 | 3.054 (2.98 to 3.13) | 2.830 (2.73 to 2.94) |
| Au–Au | 38 | 2.952 (2.86 to 3.16) | 2.871 (2.76 to 3.13) |
| Hg–Au | 15 | 3.013 (2.90 to 3.16) | 3.163 (2.83 to 3.65) |
| Na–Au | 13 | 2.998 (2.90 to 3.19) | 3.438 (2.74 to 5.73) |
| Tl–Au | 15 | 3.049 (2.93 to 3.20) | 3.322 (2.83 to 4.14) |
| Zn–Au | 36 | 2.731 (2.64 to 2.97) | 2.682 (2.52 to 3.15) |

No surface stress is taken from this slab, since a held atom is under more than 0.5 eV/Å or has lost a neighbour.

By Tersoff and Hamann's rule, an STM's current follows the density of the states between the Fermi level and the bias, at the tip. The tip is set to follow the density that those states have on average 2.5 Å above the outermost atom, or 8 times their largest near 5 Å if that is more. From VASP's partial densities the program returned:

| States | Window on the slab's zero (eV) | Levels in it | Density followed (e/Å³) | Lowest and highest tip (Å) | Corrugation (Å) |
| --- | --- | --- | --- | --- | --- |
| filled | 0.36 to 0.86 | 40 | 4.21e−05 | 1.89 and 2.90 | 1.01 |
| empty | 0.86 to 1.36 | 47 | 6.89e−05 | 1.95 and 2.85 | 0.90 |

The tip is kept between −2.0 and 5 Å. An image that rests on few levels depends on the k-mesh.

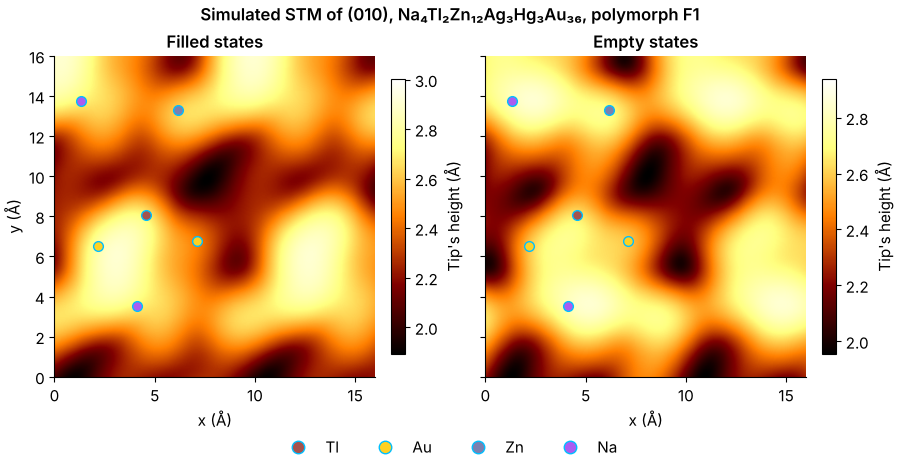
The (010) slab's upper side in a simulated constant-current STM, from its filled and empty states within 0.5 eV of the Fermi level. Heights are from the outermost atom, and the atoms within 1.2 Å of that are marked in the left half.

#### The (001) face

The slab has 60 atoms in 1 repeat of the crystal, and as cut is 10.8 Å thick between its outermost atoms, with 14.8 Å of vacuum. Its surface cell is 9.659 by 10.586 Å at 80.0°, with an area of 100.68 Å², and its k-mesh is 4×3×1. The cut breaks 21 Au–Au bonds, 12 Zn–Au bonds, 5 Tl–Au bonds, 7 Na–Au bonds, 4 Hg–Au bonds and 1 Ag–Au bond in each surface cell. For speed the projectors are applied in real space, here and in the crystal's run. Its two sides differ, so a dipole correction is applied, and the energy is the mean of the two. The 25 atoms nearest the middle are held.

The crystal itself is calculated first, in a cell with the same surface vectors and a 4×3×4 mesh, so that errors of the mesh cancel. VASP printed:

```
  FREE ENERGIE OF THE ION-ELECTRON SYSTEM (eV)
  ---------------------------------------------------
  free  energy   TOTEN  =     -2211.30962887 eV

  energy  without entropy=    -2211.23527410  energy(sigma->0) =    -2211.27245149

 POSITION                                       TOTAL-FORCE (eV/Angst)
 -----------------------------------------------------------------------------------
      6.68567      2.47109      4.43744         0.017448     -0.003250      0.005357
      5.03982      2.00389      0.68553         0.004400      0.001216      0.001186
      4.30749      5.96005      7.56903         0.001614     -0.000798     -0.004270
     10.43092      9.19689      4.08715        -0.011769      0.006052      0.014526
      9.84909      4.38377      2.85777        -0.000874     -0.013134      0.019767
      1.88519      0.16064      2.30076        -0.012601      0.010191     -0.016353
      1.97445      2.72805      4.54580        -0.003412     -0.025523      0.008075
      9.78426      1.76802      0.55803        -0.022240      0.023971      0.006649
      9.11225      8.26958      9.68483        -0.000364     -0.007523     -0.009353
     10.83978      4.10728      9.09917         0.018753      0.000341     -0.010799
      8.05764      5.97752      1.15143         0.027684      0.006242      0.028549
      9.07329      5.72823      7.37199        -0.020321      0.026586     -0.031633
      3.77833      1.12169      6.24681         0.004662     -0.011148      0.028478
      7.29078      7.33875      5.71087        -0.001315     -0.006962     -0.013097
      7.33118      9.89302      7.96076        -0.005614     -0.023781      0.003487
      5.52776      8.92049      3.98411        -0.005124      0.010251      0.008326
      3.09799      5.78576      0.99940         0.018156     -0.004749      0.004383
      4.20085      8.02367      9.52188         0.003653     -0.002834      0.000247
     12.09804      9.60266      7.85057         0.006713      0.010562      0.001299
      9.23779      3.59836      5.31296        -0.076880      0.033087     -0.043239
      5.32703      1.51510     10.02673         0.021363      0.003899      0.046200
      3.57698      3.22814      8.35521         0.016091     -0.044645     -0.036454
     11.03587      1.93716      7.02995        -0.006972     -0.005468     -0.011654
      9.46452      1.59952      3.23374        -0.003427      0.036340      0.007180
      2.21640      2.90517      1.86466         0.000820     -0.008822     -0.008486
      8.53514      3.20574      8.11967         0.034786     -0.027088      0.022576
      6.02192      2.04455      7.28335        -0.047747      0.046402     -0.033666
      7.75086      3.23621      1.53308        -0.012438     -0.006959     -0.013569
      4.03129      1.26135      3.57500         0.022624     -0.022534      0.033841
      6.76050      4.80062      6.41891         0.004879     -0.049170      0.025845
      9.66102     10.78198      8.96474         0.002374      0.018139     -0.010881
      5.62810      6.83531      1.90361         0.003470      0.012159     -0.020558
     11.45843      4.83430      6.63089         0.047279      0.010225      0.042264
      9.69629      6.52217      4.89791        -0.004374     -0.061438     -0.011729
      7.46363      5.20220      3.64660        -0.001451      0.024779      0.001914
      8.74509      5.51481     10.01919         0.018525      0.021734      0.007429
     11.24892      6.84687      8.70538         0.031692      0.026491     -0.027306
      4.99664      6.42563      4.75223         0.025244     -0.012373      0.007736
      2.46938      5.30650      3.83849        -0.036959      0.007653     -0.033804
      6.94712      7.13749      8.38128        -0.039865      0.008820     -0.001604
     10.19639      4.61201      0.18062        -0.006327      0.023190      0.014691
      3.20612      8.05769      3.01570         0.018973     -0.047004      0.004375
      4.25762      3.66765      5.58764         0.004067      0.033955      0.006388
      4.91164     10.70169      8.70627        -0.006474      0.020965     -0.037348
      7.91858      8.06740      3.17669         0.033629     -0.027840      0.012150
      6.13124      9.71129      1.50443         0.020613     -0.038466     -0.012518
      3.85770      8.44751      0.22278        -0.032791      0.010540     -0.001687
      5.15932      8.71582      6.70050         0.018824      0.014762      0.017793
      7.61911     10.03535      5.28705         0.005601      0.028012      0.004022
     11.09598      9.67820      1.29646         0.039715     -0.036759      0.026630
      8.64384      8.49854      0.38836        -0.044606      0.008023     -0.017217
      3.48933     10.37357      4.95779        -0.034449      0.027752     -0.033308
      9.42072      8.42744      7.03177        -0.021181     -0.016478      0.038183
     10.28591      1.54199      9.77287         0.021039     -0.023159      0.034850
     10.38996      6.91401      2.09762        -0.023102      0.028353     -0.031650
      6.08841      4.36699      9.29040        -0.023222     -0.000280      0.001948
     12.20023      7.61476      5.87139        -0.013353     -0.026595     -0.002497
      6.80020      0.41272      2.40581         0.041974      0.003100      0.021400
      8.47470      0.82917      6.13798         0.015402     -0.020391     -0.013890
      4.89543      4.08313      2.70570        -0.032816      0.031379     -0.019176
 -----------------------------------------------------------------------------------
    total drift:                               -0.005737     -0.013453     -0.000261
```

Its 60 atoms have −2211.2725 eV, or −36.85454 eV each, and its largest force is 0.094 eV/Å. Those leftover forces are taken off the slab's, and the work that they do is added back to its energy, so that only the face moves the atoms.

The slab's point 1:

```
       N       E                     dE             d eps       ncg     rms          rms(c)
DAV:   1    -0.219843732867E+04   -0.21984E+04   -0.22178E+01 13230   0.349E+01    0.195E+01
DAV:   2    -0.219778239519E+04    0.65493E+00   -0.35751E+00 14730   0.184E+01    0.180E+01
DAV:   3    -0.219758832313E+04    0.19407E+00   -0.90897E-01 14160   0.905E+00    0.146E+01
DAV:   4    -0.219758650616E+04    0.18170E-02   -0.11684E+00 14640   0.802E+00    0.721E+00
DAV:   5    -0.219757974330E+04    0.67629E-02   -0.31839E-01 13500   0.657E+00    0.207E+00
DAV:   6    -0.219754769561E+04    0.32048E-01   -0.10296E-01 12750   0.391E+00    0.857E-01
DAV:   7    -0.219755117152E+04   -0.34759E-02   -0.59837E-02 15045   0.116E+00    0.427E-01
DAV:   8    -0.219755173859E+04   -0.56707E-03   -0.70681E-03 13485   0.796E-01    0.240E-01
DAV:   9    -0.219755225263E+04   -0.51404E-03   -0.10952E-03 14400   0.256E-01    0.195E-01
DAV:  10    -0.219755256549E+04   -0.31286E-03   -0.32924E-04 10635   0.143E-01    0.941E-02
DAV:  11    -0.219755291088E+04   -0.34539E-03   -0.18541E-04  9990   0.107E-01    0.590E-02
DAV:  12    -0.219755330390E+04   -0.39302E-03   -0.43195E-05  6045   0.756E-02    0.316E-02
DAV:  13    -0.219755364293E+04   -0.33903E-03   -0.34084E-05  5970   0.523E-02    0.242E-02
DAV:  14    -0.219755406129E+04   -0.41836E-03   -0.44348E-05  5865   0.293E-02    0.202E-02
DAV:  15    -0.219755447425E+04   -0.41297E-03   -0.31484E-05  5640   0.348E-02    0.140E-02
DAV:  16    -0.219755525762E+04   -0.78337E-03   -0.11640E-04  6450   0.447E-02    0.155E-02
DAV:  17    -0.219755555179E+04   -0.29417E-03   -0.75765E-05  6960   0.207E-02    0.158E-02
DAV:  18    -0.219755566950E+04   -0.11772E-03   -0.15476E-05  5580   0.232E-02    0.160E-02
DAV:  19    -0.219755588726E+04   -0.21776E-03   -0.39170E-05  5715   0.201E-02    0.150E-02
DAV:  20    -0.219755600919E+04   -0.12193E-03   -0.29595E-05  5730   0.174E-02    0.128E-02
DAV:  21    -0.219755608966E+04   -0.80467E-04   -0.40216E-05  5820   0.194E-02    0.104E-02
DAV:  22    -0.219755611501E+04   -0.25349E-04   -0.13405E-05  5640   0.172E-02    0.114E-02
DAV:  23    -0.219755612987E+04   -0.14862E-04   -0.88571E-06  5310   0.128E-02
   1 F= -.21975561E+04 E0= -.21975065E+04  d E =-.993181E-01

  FREE ENERGIE OF THE ION-ELECTRON SYSTEM (eV)
  ---------------------------------------------------
  free  energy   TOTEN  =     -2197.55612987 eV

  energy  without entropy=    -2197.45681177  energy(sigma->0) =    -2197.50647082

 dipolmoment           0.000000      0.000000     -0.435312 electrons x Angstroem

 POSITION                                       TOTAL-FORCE (eV/Angst)
 -----------------------------------------------------------------------------------
      1.37184      5.37535     10.24487         0.003862     -0.013168     -0.025361
      5.03982      2.00389     13.55065         0.177784      0.281895      0.346511
     10.53478      8.95212     17.42197         0.015579      0.006369      0.007725
      7.39032      2.73143     17.86544         0.031418      0.029510     -0.008930
      4.56305      6.79197      8.41378         0.045816      0.035635     -0.123903
      0.93154      0.63456      8.92147        -0.043890     -0.074136      0.013174
      6.32157      5.03467     10.09662         0.000310     -0.012671     -0.052747
      4.52829      9.28000     10.73490         0.023666     -0.047253      0.040852
      8.02858      3.47056     11.75694         0.008973     -0.017506     -0.109394
      6.30105      7.63286     12.34260         0.007227     -0.068035     -0.112243
      9.78426      1.76802     13.42315        -0.085594      0.024243     -0.019655
      8.05764      5.97752     14.01656        -0.081128     -0.029273      0.016985
      1.88229      0.09963     15.04058        -0.016537      0.024494     -0.066499
      9.81014      4.36422     15.58411        -0.009056     -0.031171      0.044145
      5.52469      8.81890     16.80337        -0.051252      0.056242      0.009415
      1.94641      2.73492     17.35700        -0.061407     -0.093737      0.054398
      9.31264      8.96488     10.42832         0.011396      0.012084      0.002466
      1.38966      7.38695     12.17965        -0.057767      0.024951      0.014290
      3.09799      5.78576     13.86453         0.128339     -0.038119      0.108966
      2.28276      5.78051      7.71183         0.016457     -0.036634      0.041003
      7.00102      5.97828      7.86264         0.049761     -0.084260      0.094202
      4.72158      9.42734      8.22591         0.067729      0.044527      0.038925
      1.56081      3.14983      8.37730        -0.003939      0.027374      0.033737
      4.10553      4.18378      9.03568        -0.023835     -0.013011      0.079934
      8.58992      4.01150      9.17811         0.031973     -0.049825      0.033572
      2.32658      8.20165      9.24536         0.036740      0.060796      0.096934
      8.16951      1.21958      9.62302        -0.021347      0.087645      0.070089
      6.72823      7.97077      9.72703        -0.051195     -0.018462      0.017713
      3.35670      1.42071      9.80278        -0.075629      0.024472     -0.016562
      5.72394      2.56903     10.77745         0.258721     -0.325015     -0.186901
      0.76579      2.59142     11.01298        -0.138098     -0.293757     -0.045128
      4.13592      6.50077     11.03905         0.018948      0.038069      0.227403
      8.43773      6.21015     11.36315        -0.067274      0.075713      0.054127
      2.10045     10.06497     11.36404        -0.161043     -0.004130     -0.177163
      6.84983     10.14526     11.62251         0.281868      0.225317     -0.271789
      7.47471      0.90527     12.43064        -0.082402     -0.159571      0.101054
      5.93390      4.87810     12.67696         0.053911      0.041187      0.445126
      2.51584      0.87838     12.68451         0.092643      0.264813     -0.453765
     10.19639      4.61201     13.04574         0.018924      0.183397     -0.234608
      3.85770      8.44751     13.08790        -0.068620     -0.136442      0.235030
      8.64384      8.49854     13.25348         0.029237      0.310746     -0.099675
     11.09598      9.67820     14.16158        -0.385199     -0.069203      0.143936
      6.13124      9.71129     14.36956         0.331460      0.165958     -0.092445
      7.75086      3.23621     14.39821        -0.139577     -0.091224      0.045756
      2.21640      2.90517     14.72978         0.023611      0.065728     -0.295866
      5.62810      6.83531     14.76873         0.019415     -0.310164      0.291969
     10.32276      7.00578     15.05570        -0.050176      0.062719     -0.095730
      3.20250      7.99324     15.95799         0.052739     -0.075750     -0.041631
      7.89920      8.22698     16.04840        -0.003512     -0.003006     -0.061377
      9.46877      1.54515     16.11208        -0.010883     -0.061980     -0.071127
      4.14237      1.49297     16.32489         0.006137     -0.012458     -0.002216
      7.68500      5.51872     16.59466        -0.037687      0.040789     -0.006893
      2.42135      5.35021     16.58950        -0.080654      0.053511     -0.047530
      1.87510      0.09076     17.54466        -0.008494      0.002365     -0.080589
      9.84017      4.47489     18.07605        -0.024921      0.005066     -0.051905
      9.53102      7.15899      8.13580        -0.064995     -0.020665     -0.003531
      3.27721      3.73027     11.94818        -0.001497     -0.044416      0.025817
      6.80120      0.55107     15.70756         0.019265     -0.008746     -0.003065
      5.72830      0.39033      8.23615        -0.022040     -0.038856      0.078890
      5.04450      4.32831     16.39879         0.065735      0.007028      0.044084
 -----------------------------------------------------------------------------------
    total drift:                                0.013839     -0.001613     -0.105222
```

The slab's point 2, which is its lowest:

```
       N       E                     dE             d eps       ncg     rms          rms(c)
DAV:   1    -0.217402874373E+04   -0.21740E+04   -0.15582E+03 14610   0.154E+02    0.286E+01
DAV:   2    -0.219677631474E+04   -0.22748E+02   -0.21570E+02 13275   0.373E+01    0.657E+00
DAV:   3    -0.219757799045E+04   -0.80168E+00   -0.80418E+00 15105   0.105E+01    0.514E+00
DAV:   4    -0.219761781896E+04   -0.39829E-01   -0.46457E-01 15435   0.297E+00    0.456E+00
DAV:   5    -0.219761199651E+04    0.58225E-02   -0.49935E-02 15210   0.102E+00    0.401E+00
DAV:   6    -0.219760190349E+04    0.10093E-01   -0.37699E-02 14790   0.136E+00    0.225E+00
DAV:   7    -0.219760526407E+04   -0.33606E-02   -0.47671E-02 14940   0.954E-01    0.790E-01
DAV:   8    -0.219760702525E+04   -0.17612E-02   -0.19595E-02 15105   0.520E-01    0.678E-01
DAV:   9    -0.219760702078E+04    0.44644E-05   -0.18702E-03 14610   0.157E-01    0.611E-01
DAV:  10    -0.219760779062E+04   -0.76983E-03   -0.93915E-04 14250   0.220E-01    0.332E-01
DAV:  11    -0.219760777291E+04    0.17704E-04   -0.67803E-04 13275   0.188E-01    0.119E-01
DAV:  12    -0.219760783734E+04   -0.64426E-04   -0.35506E-04 12405   0.803E-02    0.739E-02
DAV:  13    -0.219760785769E+04   -0.20350E-04   -0.27839E-05  6465   0.334E-02    0.680E-02
DAV:  14    -0.219760789590E+04   -0.38215E-04   -0.11304E-05  5505   0.272E-02    0.437E-02
DAV:  15    -0.219760794838E+04   -0.52476E-04   -0.30708E-05  6225   0.209E-02    0.183E-02
DAV:  16    -0.219760796577E+04   -0.17389E-04   -0.10257E-05  5580   0.208E-02
   1 F= -.21976080E+04 E0= -.21975596E+04  d E =-.967334E-01

  FREE ENERGIE OF THE ION-ELECTRON SYSTEM (eV)
  ---------------------------------------------------
  free  energy   TOTEN  =     -2197.60796577 eV

  energy  without entropy=    -2197.51123233  energy(sigma->0) =    -2197.55959905

 dipolmoment           0.000000      0.000000     -0.446257 electrons x Angstroem

 POSITION                                       TOTAL-FORCE (eV/Angst)
 -----------------------------------------------------------------------------------
      1.35673      5.36989     10.24482        -0.013339      0.025469     -0.007830
      5.03982      2.00389     13.55065         0.180158      0.288369      0.363732
     10.53991      8.91549     17.41411         0.005640      0.022429      0.005817
      7.52994      2.78518     17.89101        -0.013151     -0.013082      0.015285
      4.59938      6.80290      8.36341         0.005942      0.004073     -0.016540
      0.90738      0.59880      8.90309         0.001573     -0.007272      0.031810
      6.33671      5.01574     10.09906        -0.025346      0.017895     -0.035453
      4.53639      9.26578     10.74689         0.000028     -0.033748      0.012967
      8.02858      3.47056     11.75694         0.025236     -0.010989     -0.095878
      6.30105      7.63286     12.34260         0.006551     -0.084675     -0.094465
      9.78426      1.76802     13.42315        -0.078117      0.041298     -0.063689
      8.05764      5.97752     14.01656        -0.114690     -0.056674     -0.006215
      1.88556      0.09906     15.02225        -0.013149     -0.002514     -0.013860
      9.78954      4.34744     15.58806        -0.010984     -0.014772      0.021369
      5.51847      8.83460     16.80527        -0.018943      0.011862      0.006808
      1.81231      2.69432     17.35613        -0.007429     -0.033930      0.006086
      9.31509      8.96047     10.43558         0.004385      0.004825      0.014219
      1.38966      7.38695     12.17965        -0.045423      0.024835     -0.003531
      3.09799      5.78576     13.86453         0.163180     -0.058433      0.046112
      2.29188      5.78835      7.73223         0.030367     -0.007804      0.006505
      7.04239      5.95188      7.88272         0.013327     -0.057000      0.008787
      4.75683      9.44084      8.23951         0.008707      0.035063      0.008481
      1.56731      3.13955      8.38362         0.003977      0.019341      0.005515
      4.08840      4.20987      9.08165        -0.002776     -0.039378      0.038946
      8.59784      3.98216      9.16571         0.035741     -0.006427      0.026298
      2.36246      8.20310      9.27270         0.019618      0.007303      0.015294
      8.16607      1.23232      9.65114         0.000395      0.011824     -0.003023
      6.72570      7.95032      9.73105        -0.015194     -0.016280      0.027296
      3.32579      1.42036      9.83365        -0.053878      0.041841     -0.025751
      5.72394      2.56903     10.77745         0.205983     -0.355504     -0.165822
      0.76579      2.59142     11.01298        -0.140212     -0.309850     -0.018214
      4.13592      6.50077     11.03905         0.032873      0.023803      0.165854
      8.43773      6.21015     11.36315        -0.069422      0.069593      0.071713
      2.10045     10.06497     11.36404        -0.154952      0.013622     -0.134152
      6.84983     10.14526     11.62251         0.300469      0.223254     -0.232792
      7.47471      0.90527     12.43064        -0.087410     -0.179609      0.153209
      5.93390      4.87810     12.67696         0.047734      0.062071      0.460911
      2.51584      0.87838     12.68451         0.109382      0.280354     -0.500774
     10.19639      4.61201     13.04574         0.018955      0.161087     -0.210521
      3.85770      8.44751     13.08790        -0.068704     -0.157628      0.249584
      8.64384      8.49854     13.25348         0.024211      0.354011     -0.137265
     11.09598      9.67820     14.16158        -0.416433     -0.125993      0.095656
      6.13124      9.71129     14.36956         0.322720      0.195013     -0.142408
      7.75086      3.23621     14.39821        -0.171611     -0.102519      0.042481
      2.21640      2.90517     14.72978        -0.043558      0.135237     -0.253283
      5.62810      6.83531     14.76873         0.022905     -0.361471      0.289640
     10.31579      7.00766     15.03042        -0.027110      0.030328     -0.045277
      3.21519      7.97218     15.93531         0.021918     -0.046212     -0.004525
      7.89098      8.24853     16.02603         0.032587     -0.019853      0.017273
      9.42682      1.46279     16.07397        -0.007424      0.016214     -0.011119
      4.08740      1.50480     16.31855         0.005577     -0.019471      0.017885
      7.66081      5.55231     16.58721         0.001830      0.005226     -0.014045
      2.41801      5.34035     16.55544        -0.025260      0.005737     -0.044848
      1.84314      0.05965     17.52614        -0.041810      0.005819     -0.020133
      9.84638      4.57583     18.07048        -0.001298      0.033727      0.011038
      9.54455      7.18190      8.13982        -0.010369     -0.015402     -0.006140
      3.27721      3.73027     11.94818        -0.013438     -0.031938      0.068152
      6.74357      0.58120     15.77171         0.036507     -0.002833     -0.011011
      5.71423      0.36307      8.31884         0.004065     -0.021565      0.004636
      5.05508      4.31363     16.49790        -0.001110      0.021299      0.009206
 -----------------------------------------------------------------------------------
    total drift:                               -0.010890      0.025094     -0.062282
```

The whole job in r²SCAN+rVV10, with the crystal's run, took 105 minutes on a machine with 60 CPU cores. For each point the relaxation's driver returned the following. Its force is the largest on a free atom, after the crystal's are taken off.

| Point | Energy (eV) | Work added back (eV) | Largest force (eV/Å) | Surface energy (J/m²) | Expected further fall (J/m²) | Electronic cycles |
| --- | --- | --- | --- | --- | --- | --- |
| 1 | −2197.5065 | −0.0092 | 0.128 | 1.0946 | 0.0038 | 23 |
| 2 | −2197.5596 | −0.0074 | 0.032 | 1.0905 | 0.0002 | 16 |

At the lowest point, γ = (E_slab + W − N e_crystal)/2A = (−2197.5596 + (−0.0074) − 60 × (−36.85454))/(2 × 100.68) = 0.06806 eV/Å², or 1.090 J/m². PET-MAD gave 1.093. The largest force on a held atom is 0.58 eV/Å. The relaxation ends here, since the forces on free atoms are under 0.04 eV/Å.

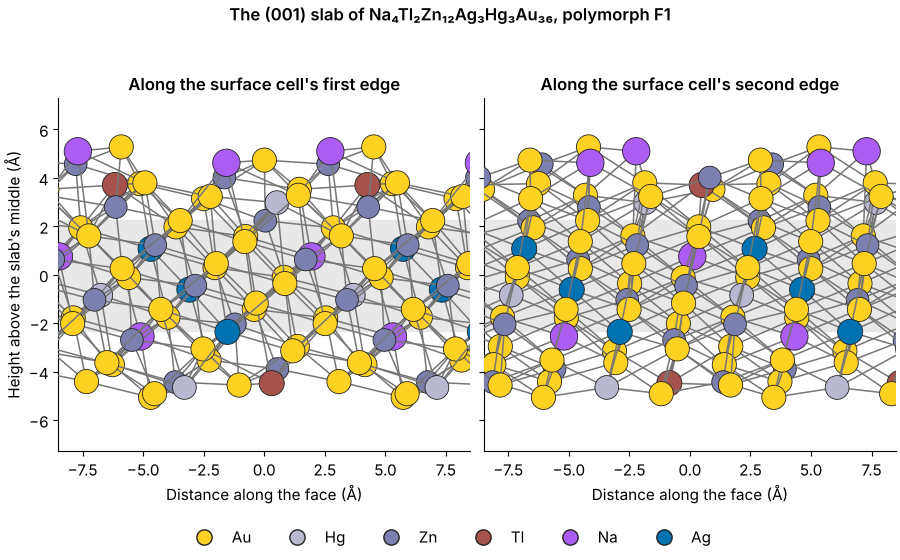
The (001) slab at its lowest point in DFT, seen edge on from two directions, with vacuum above and below. The grey band spans the atoms that were held where the crystal has them.

To test the thickness, the same cut is relaxed in PET-MAD with more repeats and a deeper skin of free atoms, in the cut's own symmetry. It returned:

| Atoms | Thickness (Å) | Energy (eV) | Crystal's energy per atom (eV) | γ (J/m²) |
| --- | --- | --- | --- | --- |
| 60 | 10.77 | −185.2603 | −3.316720 | 1.0935 |
| 120 | 20.98 | −384.6597 | −3.316720 | 1.0619 |
| 180 | 31.18 | −583.7151 | −3.316720 | 1.0578 |

Once relaxed it has Au and Na outermost on top and Au, Hg and Tl below. The atom that moved most is Au 55, by 1.16 Å. The atoms are numbered in the order of VASP's output. In the table x and y lie in the face and z is the height above the slab's middle, all in Å. The move is from the atom's place in the crystal, and a positive outward move is away from the middle. Neighbours are counted out to the bonds' cutoffs.

| Atom | x | y | z | Move | Outward | Neighbours in the crystal, as cut and relaxed |
| --- | --- | --- | --- | --- | --- | --- |
| Na 1 | 1.357 | 5.370 | −2.549 | 0.148 | −0.018 | 9, 9, 9 |
| Na 2 | 5.040 | 2.004 | 0.757 | held |  | 9, 9, 9 |
| Na 3 | 10.540 | 8.915 | 4.620 | 0.552 | +0.462 | 9, 6, 6 |
| Na 4 | 7.530 | 2.785 | 5.097 | 1.076 | +0.588 | 9, 5, 4 |
| Zn 5 | 4.599 | 6.803 | −4.431 | 0.157 | +0.005 | 9, 7, 7 |
| Zn 6 | 0.907 | 0.599 | −3.891 | 0.129 | +0.001 | 9, 7, 7 |
| Zn 7 | 6.337 | 5.016 | −2.695 | 0.127 | −0.069 | 9, 8, 8 |
| Zn 8 | 4.536 | 9.266 | −2.047 | 0.130 | −0.128 | 9, 9, 9 |
| Zn 9 | 8.029 | 3.471 | −1.037 | held |  | 9, 9, 9 |
| Zn 10 | 6.301 | 7.633 | −0.451 | held |  | 9, 9, 9 |
| Zn 11 | 9.784 | 1.768 | 0.629 | held |  | 9, 9, 9 |
| Zn 12 | 8.058 | 5.978 | 1.223 | held |  | 9, 9, 9 |
| Zn 13 | 1.886 | 0.099 | 2.228 | 0.156 | −0.144 | 9, 9, 9 |
| Zn 14 | 9.790 | 4.347 | 2.794 | 0.152 | −0.135 | 9, 8, 8 |
| Zn 15 | 5.518 | 8.835 | 4.011 | 0.097 | −0.044 | 9, 6, 6 |
| Zn 16 | 1.812 | 2.694 | 4.562 | 0.174 | −0.055 | 9, 6, 6 |
| Ag 17 | 9.315 | 8.960 | −2.358 | 0.078 | +0.073 | 11, 10, 10 |
| Ag 18 | 1.390 | 7.387 | −0.614 | held |  | 11, 11, 11 |
| Ag 19 | 3.098 | 5.786 | 1.070 | held |  | 11, 11, 11 |
| Au 20 | 2.292 | 5.788 | −5.062 | 0.339 | −0.322 | 12, 6, 6 |
| Au 21 | 7.042 | 5.952 | −4.911 | 0.369 | −0.327 | 12, 5, 5 |
| Au 22 | 4.757 | 9.441 | −4.555 | 0.302 | −0.295 | 13, 7, 7 |
| Au 23 | 1.567 | 3.140 | −4.410 | 0.213 | −0.138 | 12, 7, 7 |
| Au 24 | 4.088 | 4.210 | −3.712 | 0.147 | −0.005 | 12, 9, 9 |
| Au 25 | 8.598 | 3.982 | −3.628 | 0.253 | +0.123 | 12, 9, 9 |
| Au 26 | 2.362 | 8.203 | −3.521 | 0.151 | +0.086 | 13, 11, 11 |
| Au 27 | 8.166 | 1.232 | −3.143 | 0.097 | +0.037 | 12, 9, 9 |
| Au 28 | 6.726 | 7.950 | −3.063 | 0.202 | −0.042 | 13, 12, 12 |
| Au 29 | 3.326 | 1.420 | −2.960 | 0.158 | +0.107 | 12, 11, 11 |
| Au 30 | 5.724 | 2.569 | −2.017 | held |  | 12, 11, 11 |
| Au 31 | 0.766 | 2.591 | −1.781 | held |  | 12, 12, 12 |
| Au 32 | 4.136 | 6.501 | −1.755 | held |  | 13, 13, 13 |
| Au 33 | 8.438 | 6.210 | −1.431 | held |  | 13, 13, 13 |
| Au 34 | 2.100 | 10.065 | −1.430 | held |  | 12, 12, 12 |
| Au 35 | 6.850 | 10.145 | −1.172 | held |  | 12, 12, 12 |
| Au 36 | 7.475 | 0.905 | −0.363 | held |  | 12, 12, 12 |
| Au 37 | 5.934 | 4.878 | −0.117 | held |  | 13, 13, 12 |
| Au 38 | 2.516 | 0.878 | −0.110 | held |  | 12, 12, 12 |
| Au 39 | 10.196 | 4.612 | 0.252 | held |  | 13, 13, 13 |
| Au 40 | 3.858 | 8.448 | 0.294 | held |  | 12, 12, 12 |
| Au 41 | 8.644 | 8.499 | 0.459 | held |  | 12, 12, 12 |
| Au 42 | 11.096 | 9.678 | 1.368 | held |  | 12, 12, 12 |
| Au 43 | 6.131 | 9.711 | 1.576 | held |  | 12, 12, 12 |
| Au 44 | 7.751 | 3.236 | 1.604 | held |  | 13, 13, 13 |
| Au 45 | 2.216 | 2.905 | 1.936 | held |  | 13, 13, 13 |
| Au 46 | 5.628 | 6.835 | 1.975 | held |  | 12, 11, 11 |
| Au 47 | 10.316 | 7.008 | 2.236 | 0.137 | +0.068 | 12, 11, 12 |
| Au 48 | 3.215 | 7.972 | 3.141 | 0.102 | +0.054 | 12, 10, 10 |
| Au 49 | 7.891 | 8.249 | 3.232 | 0.184 | −0.016 | 12, 9, 9 |
| Au 50 | 9.427 | 1.463 | 3.280 | 0.144 | −0.025 | 13, 12, 11 |
| Au 51 | 4.087 | 1.505 | 3.525 | 0.278 | −0.122 | 13, 10, 9 |
| Au 52 | 7.661 | 5.552 | 3.793 | 0.409 | +0.075 | 12, 8, 9 |
| Au 53 | 2.418 | 5.340 | 3.761 | 0.160 | −0.148 | 12, 7, 8 |
| Au 54 | 3.690 | 10.483 | 4.732 | 0.374 | −0.297 | 13, 7, 7 |
| Au 55 | 9.846 | 4.576 | 5.276 | 1.156 | −0.108 | 12, 5, 5 |
| Hg 56 | 9.545 | 7.182 | −4.654 | 0.466 | +0.389 | 10, 7, 7 |
| Hg 57 | 3.277 | 3.730 | −0.846 | held |  | 10, 10, 10 |
| Hg 58 | 6.744 | 0.581 | 2.978 | 0.531 | +0.501 | 9, 8, 8 |
| Tl 59 | 5.714 | 0.363 | −4.475 | 0.509 | +0.477 | 9, 6, 6 |
| Tl 60 | 5.055 | 4.314 | 3.704 | 0.969 | +0.927 | 9, 7, 6 |

These are the cut slab's bonds that have an atom within 2 Å of the outermost ones, with the same pairs of atoms after relaxing.

| Bond | Count | Mean and range as cut (Å) | Relaxed (Å) |
| --- | --- | --- | --- |
| Ag–Hg | 1 | 2.807 (2.81) | 2.913 (2.91) |
| Ag–Au | 5 | 3.022 (2.95 to 3.08) | 2.957 (2.81 to 3.17) |
| Au–Au | 43 | 2.967 (2.83 to 3.16) | 2.939 (2.74 to 3.72) |
| Hg–Au | 9 | 3.014 (2.90 to 3.12) | 3.067 (2.80 to 3.54) |
| Na–Au | 17 | 3.008 (2.89 to 3.19) | 3.140 (2.71 to 4.00) |
| Tl–Au | 13 | 3.036 (2.93 to 3.20) | 3.235 (2.83 to 3.96) |
| Zn–Au | 45 | 2.722 (2.64 to 3.00) | 2.715 (2.49 to 3.16) |

No surface stress is taken from this slab, since a held atom is under more than 0.5 eV/Å or has lost a neighbour.

By Tersoff and Hamann's rule, an STM's current follows the density of the states between the Fermi level and the bias, at the tip. The tip is set to follow the density that those states have on average 2.5 Å above the outermost atom, or 8 times their largest near 5 Å if that is more. From VASP's partial densities the program returned:

| States | Window on the slab's zero (eV) | Levels in it | Density followed (e/Å³) | Lowest and highest tip (Å) | Corrugation (Å) |
| --- | --- | --- | --- | --- | --- |
| filled | −0.11 to 0.39 | 34 | 1.31e−04 | 1.59 and 3.25 | 1.66 |
| empty | 0.39 to 0.89 | 32 | 1.39e−04 | 1.53 and 3.24 | 1.71 |

The tip is kept between −2.0 and 5 Å. An image that rests on few levels depends on the k-mesh.

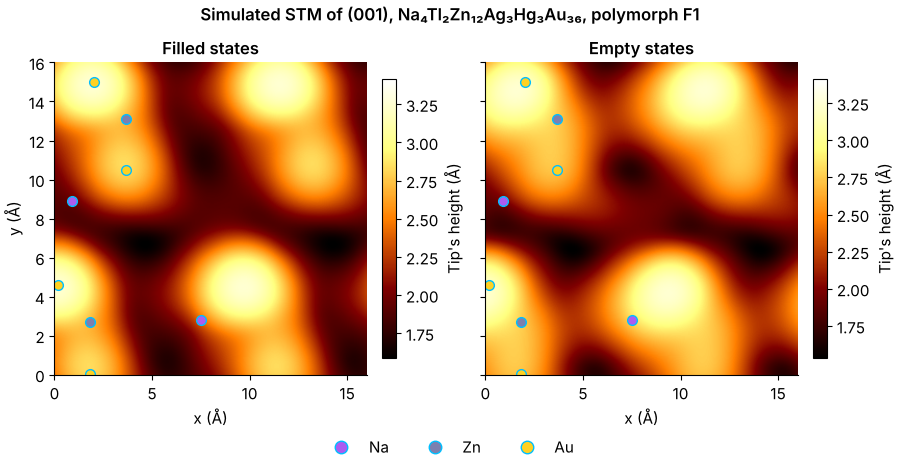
The (001) slab's upper side in a simulated constant-current STM, from its filled and empty states within 0.5 eV of the Fermi level. Heights are from the outermost atom, and the atoms within 1.2 Å of that are marked in the left half.

### What the slabs give

| Face | DFT (J/m²) | PET-MAD (J/m²) | Ratio | 2γ in DFT (meV/Å²) |
| --- | --- | --- | --- | --- |
| (110) | 0.974 | 0.953 | 1.02 | 121.6 |
| (010) | 0.991 | 1.036 | 0.96 | 123.7 |
| (001) | 1.090 | 1.093 | 1.00 | 136.1 |

The errors of (110) in J/m² are 0.008 for further relaxation and 0.013 for the thickness, which combine as √(0.008² + 0.013²) = 0.015. The errors of (010) in J/m² are 0.000 for further relaxation and 0.025 for the thickness, which combine as √(0.000² + 0.025²) = 0.025. The errors of (001) in J/m² are 0.000 for further relaxation and 0.036 for the thickness, which combine as √(0.000² + 0.036²) = 0.036. The error bars cover further relaxation and the thickness. They don't cover the mesh or the functional's own error.

The least work that parts the crystal along (110) is that of making two faces, 2γ = 1.949 J/m², or less once the slab is fully relaxed.

### Other orderings of this polymorph

Each of these is ranked in the same way, and the faces below are calculated in DFT. Its indices refer to its own conventional cell, so they needn't name the same plane.

#### F1-554

It stands for 17% of the weight, and its P1 cell has a = 9.691, b = 10.562 and c = 10.613 Å, α = 84.4°, β = 74.6° and γ = 80.0°. In PET-MAD its faces have (0 1 −1) 0.963, (110) 0.971, (1 0 −1) 0.984, (121) 0.984, (201) 1.009, (011) 1.035, (111) 1.058, (101) 1.063, (1 −2 0) 1.067, (001) 1.074, (010) 1.089, (1 −1 0) 1.098 and (100) 1.098 J/m².

##### The (0 1 −1) face of F1-554

The slab has 120 atoms in 2 repeats of the crystal, and as cut is 12.3 Å thick between its outermost atoms, with 14.8 Å of vacuum. Its surface cell is 9.691 by 15.683 Å at 107.2°, with an area of 145.16 Å², and its k-mesh is 4×3×1. The cut breaks 22 Au–Au bonds, 16 Zn–Au bonds, 4 Na–Au bonds, 4 Hg–Au bonds, 4 Tl–Au bonds, 4 Ag–Au bonds, 1 Ag–Hg bond and 1 Ag–Tl bond in each surface cell. For speed the projectors are applied in real space, here and in the crystal's run. Its two sides differ, so a dipole correction is applied, and the energy is the mean of the two. The 40 atoms nearest the middle are held.

The crystal itself is calculated first, in a cell with the same surface vectors and a 4×3×5 mesh, so that errors of the mesh cancel. VASP printed:

```
  FREE ENERGIE OF THE ION-ELECTRON SYSTEM (eV)
  ---------------------------------------------------
  free  energy   TOTEN  =     -2210.94218468 eV

  energy  without entropy=    -2210.87137325  energy(sigma->0) =    -2210.90677897

 POSITION                                       TOTAL-FORCE (eV/Angst)
 -----------------------------------------------------------------------------------
      2.88438      5.97102      3.46318         0.008982      0.014219      0.016620
      2.20581      1.38140      1.25878         0.005252     -0.008456     -0.010948
     -2.51886     13.49542      1.08117         0.013766      0.024205      0.021014
      2.99675      8.80889      3.56416        -0.010613     -0.018157     -0.007924
      2.40719     13.19070      1.23535        -0.017621     -0.003738     -0.049191
      5.96621      9.03523      5.83142         0.010103      0.009171      0.044714
      1.36568     20.64336      5.95670        -0.024389      0.010784     -0.038206
      6.97820      1.66797      1.14092        -0.006050     -0.017359      0.047972
     -1.18376     13.10269      5.91692        -0.000040     -0.012322     -0.032886
      0.53899     16.60598      3.49919         0.016101     -0.009016      0.015013
      0.61054     13.15033      3.55177        -0.028349     -0.030069     -0.009507
     -1.18741     16.58050      5.85708         0.007864      0.003621      0.039678
     -1.90062      5.65676      3.54109        -0.018964      0.018827     -0.044909
     -0.15313      9.14530      1.17958         0.025238      0.013310      0.004164
     -0.12105      5.73178      1.16069         0.005432     -0.016160     -0.017383
     -1.93445      9.11379      3.46144         0.026521      0.005614      0.057986
     -4.14096     16.40841      3.55473        -0.052789     -0.024489     -0.016203
      3.54719     13.37035      5.89427         0.046130      0.018491      0.011917
      4.62640      5.96625      1.13771         0.012219     -0.000183     -0.004890
     -1.04320     19.50061      5.94302         0.030337     -0.024868      0.025743
     -0.29706      2.79102      1.10328         0.053475      0.009275     -0.038117
      3.00967     17.70858      3.45902        -0.004777      0.007616     -0.043840
      5.38205      4.54530      3.61248        -0.044561      0.019634      0.013368
      3.89910      7.35462      6.12977         0.042865      0.002409      0.032696
      4.47005     14.95189      0.93708         0.028915     -0.002982      0.016308
     -1.76309     17.93999      3.60825         0.049725     -0.015831     -0.030487
      0.41524      4.36636      3.38241        -0.033091      0.007873      0.040084
      0.28446     14.89660      1.47813        -0.011773      0.023347      0.037016
     -1.60879      7.34185      5.63843        -0.046401      0.018622     -0.033763
     -3.52662     17.81892      5.97760         0.043641     -0.027827     -0.049130
      2.20734      4.40935      1.09031        -0.065210      0.022788      0.046755
     -1.78812     12.03351      3.52795        -0.009667     -0.025547      0.034764
      1.22313     17.66393      5.82059        -0.026281     -0.017506      0.038256
      2.26490     10.26320      1.13914        -0.000663      0.039129     -0.035943
     -0.00827     12.05647      1.18177        -0.047034      0.006298      0.018373
     -1.52530     14.90139      3.78663         0.025733      0.013292     -0.009051
      0.92835     14.78699      5.68039         0.000180     -0.003483      0.013831
     -2.50138     10.46137      1.20425         0.027199      0.004562     -0.034832
      4.70506     11.87157      1.07807        -0.027559      0.002632      0.048710
     -3.25854     14.87180      6.16895         0.003662      0.017500     -0.004966
      2.68238     14.87161      3.34339        -0.015235      0.033689     -0.043238
      5.44477     10.39238      3.58674         0.034176      0.001035     -0.045566
     -6.05624     19.28432      5.80962        -0.039914      0.005816      0.048711
      7.11581      4.61061      1.21018         0.010988     -0.046222      0.035952
      0.48340     10.25365      3.49864         0.037197      0.016663     -0.019572
     -1.34888     10.21106      5.85743        -0.014160     -0.010219     -0.037601
     -3.60481     12.00590      5.95593        -0.019384      0.005910     -0.010864
     -2.30475      7.42126      1.34838         0.010821     -0.025636      0.015015
      0.15670      7.38459      3.21360         0.015719     -0.021061     -0.022656
      3.68789     10.39558      5.96352         0.043219     -0.011436     -0.043247
      1.15210     11.85675      5.84474        -0.031203      0.023864      0.041178
      5.66460      7.37240      3.73316        -0.024923     -0.002914     -0.034217
      2.01074      7.40949      0.92711        -0.034947      0.004019      0.007042
      4.67368      3.01808      1.29148         0.037233     -0.012202     -0.039475
      2.94152     11.82617      3.49898        -0.035271      0.008200      0.032653
     -3.61696     20.80740      5.78157         0.084657      0.018351      0.021901
      4.73500      8.75503      1.22185        -0.012257      0.021049      0.009715
      3.76113     16.17362      5.86678        -0.021857     -0.010302     -0.008659
     -4.31608     13.55195      3.49294         0.016642     -0.015876      0.013377
      1.22090      8.77287      5.99436        -0.049010     -0.037953     -0.033257
 -----------------------------------------------------------------------------------
    total drift:                                0.032927      0.018072      0.014585
```

Its 60 atoms have −2210.9068 eV, or −36.84845 eV each, and its largest force is 0.089 eV/Å. Those leftover forces are taken off the slab's, and the work that they do is added back to its energy, so that only the face moves the atoms.

The slab's point 1:

```
       N       E                     dE             d eps       ncg     rms          rms(c)
DAV:   1    -0.440626992945E+04   -0.44063E+04   -0.42280E+01 26190   0.336E+01    0.272E+01
DAV:   2    -0.440559256040E+04    0.67737E+00   -0.75299E+00 27585   0.300E+01    0.254E+01
DAV:   3    -0.440482965569E+04    0.76290E+00   -0.22119E+00 29175   0.157E+01    0.223E+01
DAV:   4    -0.440563758850E+04   -0.80793E+00   -0.56178E+00 28605   0.259E+01    0.115E+01
DAV:   5    -0.440484115234E+04    0.79644E+00   -0.41701E+00 29460   0.203E+01    0.428E+00
DAV:   6    -0.440468118546E+04    0.15997E+00   -0.92175E-01 25125   0.856E+00    0.176E+00
DAV:   7    -0.440465980135E+04    0.21384E-01   -0.33306E-01 28125   0.287E+00    0.123E+00
DAV:   8    -0.440466298700E+04   -0.31856E-02   -0.71842E-02 26295   0.174E+00    0.101E+00
DAV:   9    -0.440466418435E+04   -0.11974E-02   -0.50821E-02 24375   0.162E+00    0.693E-01
DAV:  10    -0.440466192290E+04    0.22615E-02   -0.21533E-02 25245   0.135E+00    0.709E-01
DAV:  11    -0.440466284186E+04   -0.91897E-03   -0.77469E-03 25470   0.529E-01    0.238E-01
DAV:  12    -0.440466228084E+04    0.56103E-03   -0.34247E-03 21405   0.533E-01    0.101E-01
DAV:  13    -0.440466236047E+04   -0.79634E-04   -0.75966E-04 19590   0.149E-01    0.832E-02
DAV:  14    -0.440466249665E+04   -0.13618E-03   -0.27300E-04 14760   0.126E-01    0.940E-02
DAV:  15    -0.440466270148E+04   -0.20483E-03   -0.92255E-05 12210   0.915E-02    0.307E-02
DAV:  16    -0.440466283684E+04   -0.13536E-03   -0.87710E-05 12255   0.496E-02    0.292E-02
DAV:  17    -0.440466292006E+04   -0.83229E-04   -0.45827E-05 10845   0.318E-02    0.177E-02
DAV:  18    -0.440466300433E+04   -0.84267E-04   -0.22586E-05 10695   0.247E-02    0.149E-02
DAV:  19    -0.440466315424E+04   -0.14991E-03   -0.28480E-05 10815   0.257E-02    0.212E-02
DAV:  20    -0.440466327165E+04   -0.11740E-03   -0.25557E-05 10815   0.195E-02    0.117E-02
DAV:  21    -0.440466334869E+04   -0.77042E-04   -0.15859E-05 10680   0.174E-02    0.100E-02
DAV:  22    -0.440466343992E+04   -0.91235E-04   -0.20934E-05 10905   0.167E-02    0.984E-03
DAV:  23    -0.440466357903E+04   -0.13911E-03   -0.42160E-05 11025   0.136E-02    0.123E-02
DAV:  24    -0.440466361850E+04   -0.39461E-04   -0.14812E-05 10770   0.145E-02    0.140E-02
DAV:  25    -0.440466366291E+04   -0.44412E-04   -0.14223E-05 10680   0.134E-02    0.869E-03
DAV:  26    -0.440466369683E+04   -0.33927E-04   -0.10394E-05 10455   0.109E-02
   1 F= -.44046637E+04 E0= -.44045782E+04  d E =-.170945E+00

  FREE ENERGIE OF THE ION-ELECTRON SYSTEM (eV)
  ---------------------------------------------------
  free  energy   TOTEN  =     -4404.66369683 eV

  energy  without entropy=    -4404.49275139  energy(sigma->0) =    -4404.57822411

 dipolmoment           0.000000      0.000000     -0.308991 electrons x Angstroem

 POSITION                                       TOTAL-FORCE (eV/Angst)
 -----------------------------------------------------------------------------------
     -0.68155      5.81506      9.85877         0.016720      0.009489     -0.032544
     -0.54755      8.72394      9.95733         0.014770     -0.017090     -0.051942
      0.06684     13.34320     12.33081        -0.000606     -0.042134      0.069312
      4.82880      1.20266     12.43179         0.087650      0.004285     -0.061941
     -3.57010     13.21376     17.28429        -0.007232      0.039942      0.041253
      1.19051      1.15730     17.22318        -0.014003      0.003168      0.001039
      1.72916      5.63624     19.91521         0.001680     -0.010080     -0.041190
      2.03425      8.92431     20.13428         0.012858      0.017570      0.036017
      6.08131      9.01735      7.63848         0.034772     -0.016480      0.016704
      3.50731      1.51091      7.54320        -0.030727     -0.028743      0.049750
     -1.07406     13.06370      7.68624        -0.035443     -0.022863     -0.110983
      6.00951      5.50825      7.74623        -0.041858      0.041357     -0.117056
      4.16634      8.97574      9.99707        -0.049220      0.019201      0.034626
     -2.92676     13.10587     10.00433         0.005137     -0.023974     -0.066814
      1.66990      1.44985     10.02331         0.007202      0.035607     -0.008577
      4.20847      5.56986     10.07436        -0.008807     -0.031768     -0.085145
     -0.10240      1.50756     12.32907         0.049577     -0.038991      0.084947
      2.37104      8.99975     12.36682         0.027373     -0.088327     -0.001725
      4.97329     13.02894     12.40871        -0.034038     -0.006002     -0.041413
      2.44259      5.54410     12.41940        -0.033010      0.029714     -0.097521
      7.79826      1.42900     14.69904        -0.022744     -0.070691      0.006972
      0.64465      8.97427     14.72471         0.119555     -0.016532      0.197975
      0.64829      5.49646     14.78455         0.044113      0.053267      0.107820
      3.19773     13.03713     14.82433        -0.047821      0.140758     -0.194529
      5.99439      1.45692     17.15890        -0.007180      0.008157      0.051070
     -1.11864      5.55152     17.18106        -0.014524     -0.018095     -0.029171
     -1.13797      8.88473     17.15743         0.014285      0.037622     -0.004899
      1.38563     13.06608     17.18250        -0.001454     -0.041993     -0.072870
      6.58418      8.99195     19.50500         0.045885      0.012660      0.064139
      4.12697      1.47092     19.47045         0.093327     -0.000943      0.079695
      6.77424      5.25868     19.67445        -0.055890      0.017542      0.008002
     -0.47073     13.03366     19.52300        -0.018184     -0.019249      0.014541
      3.66367     13.35572      7.64090         0.030836     -0.008066      0.056430
      1.84277     13.31891     10.04144         0.042473     -0.004482     -0.043103
     -2.30890      8.80218     12.42236         0.139848     -0.059838     -0.091201
      5.37925      5.76412     14.76190        -0.098145      0.033017      0.019128
      3.58711      5.75977     17.15215         0.064440     -0.013776     -0.013798
      9.07566      1.12869     19.51698        -0.061031      0.014086     -0.063348
     -1.64904      7.23103      7.46393        -0.015729      0.053873     -0.056135
      0.97259     14.75801      7.50476         0.055460      0.014134      0.047505
      8.24517      4.15260      7.57113        -0.021983      0.038032      0.118724
      5.80840      2.68201      7.46293         0.001983     -0.054465      0.131862
      1.25277     11.84815      7.67175        -0.075948     -0.017500      0.155780
     -1.24451     10.17409      7.53536         0.002733      0.024767      0.022783
      3.57502      4.48867      7.64951        -0.089036     -0.066879      0.094470
     -3.46448     11.97251      7.68055        -0.132927     -0.065694      0.079770
      3.82668     10.35379      7.74646        -0.032329      0.027408      0.050562
      1.16205      2.70600      7.78283         0.037694     -0.007727     -0.000663
      3.95274      7.31217      7.89632         0.073909      0.053174      0.077780
     -3.20604     14.79489      7.83728        -0.033802      0.030958      0.055144
     -0.78470     14.74489      9.85179        -0.015814      0.011561     -0.025044
      6.28751      7.28784      9.83306         0.061884     -0.025128      0.034362
      6.49519      4.17581      9.99702         0.034182      0.003126      0.074552
     -0.59669     11.72679      9.98635        -0.031727      0.033400      0.079566
     -3.11239     10.13540     10.02059         0.077116      0.051539     -0.020009
      4.04685      2.61412     10.02571         0.052196      0.040754     -0.049548
      1.81796      4.46298     10.03981        -0.026031     -0.071756      0.065853
     -0.66715      2.78772     10.07695         0.057600      0.046981     -0.041804
      4.31906     11.97817     10.07700         0.056536     -0.096509      0.019747
      1.87829     10.29219     10.11363         0.074737     -0.026501     -0.039800
      4.56213     14.78975     10.20365         0.037056     -0.010900      0.038964
      2.09240      7.30088     10.29738         0.018809      0.057306      0.073086
     -2.66085     14.75677     12.08123        -0.067720     -0.086010      0.068555
      4.51443      7.26538     12.21102        -0.131769     -0.030597      0.001819
     -2.40230     11.73854     12.25004        -0.061490      0.078532      0.052180
      4.84172     10.10235     12.32665        -0.128089     -0.023707     -0.044086
      2.31545      2.64742     12.36626        -0.052082      0.000817     -0.034499
      4.77357      4.21994     12.36661        -0.121538      0.031066      0.084095
      0.04393      4.42728     12.39558        -0.017520     -0.012690     -0.028243
      7.27682      2.78615     12.45437         0.051925     -0.066849      0.048505
      0.06896     10.33377     12.47588         0.093040     -0.088943     -0.114770
      2.56451     11.91748     12.48010        -0.056114     -0.066476     -0.112678
      2.84706     14.74458     12.60079        -0.003013     -0.002614      0.059790
      0.30675      7.29517     12.65426         0.039713     -0.005389     -0.066314
     -4.42634     14.71403     14.50606        -0.039580     -0.024648      0.026870
      2.76040      7.18077     14.54802        -0.052443      0.039675      0.105929
      5.46726     11.67810     14.67724         0.002651      0.077999      0.098087
      3.05518     10.05770     14.68821        -0.075314     -0.113233      0.198874
      2.98415      4.25053     14.71236        -0.108022      0.153671      0.081323
      0.48317      2.60483     14.72506         0.063188      0.089251      0.045453
      0.78885     11.89439     14.81065         0.127003     -0.125750      0.023067
      7.91869      4.39968     14.82356         0.115643      0.072880      0.040616
      5.51994      2.78935     14.83114         0.120012     -0.061841     -0.137474
     -1.69457     10.21269     14.84523         0.099006     -0.038112     -0.081251
      1.08156     14.72680     14.99740         0.160385      0.107944     -0.067272
     -1.42648      7.26557     15.03657         0.206917      0.019998     -0.079489
      1.02246      7.16212     16.98006        -0.050782     -0.004550      0.007573
      3.50138     14.68522     16.96604        -0.011922      0.020880      0.001085
      3.65003     11.72522     17.00075        -0.039340      0.008624      0.068090
      1.19918      4.23399     17.11025        -0.110912      0.024337      0.029836
      8.36802      2.53097     17.02466         0.050737      0.018946      0.003620
      1.26803      9.97799     17.19675        -0.001093      0.075465     -0.033205
     -0.96551     11.84388     17.11491        -0.064252     -0.074917     -0.017141
      6.23614     10.26715     17.13033        -0.012532     -0.040882     -0.088722
      6.15541      4.41566     17.14941        -0.017723     -0.031185      0.054947
      3.69803      2.83407     17.17769        -0.019697     -0.014915     -0.047316
      6.36547      7.23661     17.18961         0.003091      0.005111     -0.075102
     -0.72105     14.71735     17.38756        -0.037226      0.041951      0.009386
     -1.09373      7.18857     19.26219        -0.008463     -0.025598     -0.033982
      1.60929     14.71376     19.37284        -0.002720      0.046556     -0.117674
     -0.67588      4.06664     19.34814         0.001968     -0.042565     -0.049292
      6.58186      2.49286     19.59676         0.055689      0.090666     -0.137489
     -0.67247     10.04379     19.46247         0.049350      0.059961     -0.110403
      1.83494     11.80724     19.42394         0.062552     -0.048301     -0.044578
     -2.75708     11.92607     19.77166        -0.038917     -0.097941     -0.044508
      4.48350     10.55765     19.42878         0.019355      0.003453     -0.077647
      1.79407      2.63826     19.56558         0.079921     -0.023545     -0.131837
      4.32577      4.21613     19.58505         0.031423      0.041854     -0.100979
      4.85223      6.99544     19.60042        -0.098752     -0.006621     -0.065807
     -2.58683     14.75721     19.73404         0.001627      0.010192     -0.015134
      0.93943      5.69525      7.23699         0.061790     -0.018918      0.026642
      8.38427      1.18641      7.18683        -0.027618      0.014133      0.046267
      6.58750      1.14764     10.02026        -0.041025      0.076165     -0.008437
     -1.78490     13.20117     14.64920        -0.071831      0.038873      0.171115
      5.59318      8.56740     14.73441        -0.295823      0.028220     -0.037127
      3.69203      8.56223     17.40360        -0.023413      0.022641      0.021569
      1.37744      8.87712      6.94899         0.008058     -0.068854      0.081676
      7.20742      5.94572     12.36056         0.099362      0.042425     -0.016052
      3.05296      1.16664     14.86199        -0.111492     -0.052650     -0.060011
      4.27530     13.33663     20.40844        -0.041330     -0.025267     -0.075607
 -----------------------------------------------------------------------------------
    total drift:                                0.038400     -0.018031     -0.017195
```

The slab's point 2, which is its lowest:

```
       N       E                     dE             d eps       ncg     rms          rms(c)
DAV:   1    -0.440480361658E+04   -0.44048E+04   -0.79823E-05 11850   0.100E-01    0.414E-02
DAV:   2    -0.440480361796E+04   -0.13793E-05   -0.91788E-05 10440   0.130E-01    0.508E-02
DAV:   3    -0.440480360870E+04    0.92630E-05   -0.42897E-05 10050   0.707E-02    0.178E-02
DAV:   4    -0.440480362240E+04   -0.13704E-04   -0.10348E-04 12975   0.266E-02    0.253E-02
DAV:   5    -0.440480362523E+04   -0.28298E-05   -0.29846E-05  9735   0.244E-02
   1 F= -.44048036E+04 E0= -.44047201E+04  d E =-.167049E+00

  FREE ENERGIE OF THE ION-ELECTRON SYSTEM (eV)
  ---------------------------------------------------
  free  energy   TOTEN  =     -4404.80362523 eV

  energy  without entropy=    -4404.63657666  energy(sigma->0) =    -4404.72010094

 dipolmoment           0.000000      0.000000     -0.320058 electrons x Angstroem

 POSITION                                       TOTAL-FORCE (eV/Angst)
 -----------------------------------------------------------------------------------
     -0.64723      5.82158      9.83477         0.007009      0.018164      0.027693
     -0.53929      8.71965      9.96211        -0.006035     -0.007678     -0.017619
      0.06684     13.34320     12.33081         0.008218     -0.015955      0.112327
      4.82880      1.20266     12.43179         0.076513     -0.004880     -0.042687
     -3.58520     13.22773     17.25067        -0.010410      0.017057      0.017036
      1.16655      1.14654     17.19086         0.014229      0.015337      0.000230
      1.76030      5.64757     19.83912         0.034119     -0.009543     -0.007501
      2.06648      8.94575     20.21682        -0.018749     -0.012819      0.010618
      6.06909      9.04223      7.63450        -0.006295     -0.005215      0.047625
      3.46630      1.44627      7.57090         0.003842      0.022892      0.023855
     -1.13783     13.04573      7.66351        -0.000681     -0.001440     -0.023455
      5.97788      5.52734      7.71272        -0.022138     -0.004300     -0.034983
      4.17742      8.97416     10.01708         0.002864     -0.014103      0.052655
     -2.92098     13.10034     10.00142         0.000305     -0.018577     -0.018466
      1.67660      1.45870     10.03275         0.021293      0.002551      0.003781
      4.21534      5.56595     10.06746        -0.009662      0.011329     -0.050601
     -0.10240      1.50756     12.32907         0.053246     -0.028386      0.117238
      2.37104      8.99975     12.36682         0.034292     -0.104707      0.070844
      4.97329     13.02894     12.40871        -0.019271      0.003338      0.003742
      2.44259      5.54410     12.41940        -0.017393      0.040710     -0.049032
      7.79826      1.42900     14.69904        -0.026489     -0.066315     -0.024324
      0.64465      8.97427     14.72471         0.115370     -0.025749      0.147041
      0.64829      5.49646     14.78455         0.035394      0.077779      0.041677
      3.19773     13.03713     14.82433        -0.045387      0.134650     -0.222011
      5.97629      1.47063     17.13486        -0.007967     -0.017290      0.039051
     -1.13465      5.56816     17.16463         0.000865     -0.026133     -0.016668
     -1.14864      8.89735     17.14410         0.018559     -0.002538      0.001788
      1.37155     13.04795     17.15896        -0.015652      0.006142     -0.044380
      6.63375      9.00581     19.50259         0.027073     -0.002311      0.052043
      4.18299      1.47979     19.48600         0.008758     -0.003363      0.004564
      6.79378      5.30636     19.68752        -0.015380      0.002095     -0.031453
     -0.44608     13.02123     19.50888        -0.027657     -0.034535      0.002307
      3.61711     13.34019      7.67259         0.047036      0.011666      0.000608
      1.86876     13.33495     10.06110         0.008531     -0.005327     -0.025900
     -2.30890      8.80218     12.42236         0.155048     -0.088634     -0.065401
      5.37925      5.76412     14.76190        -0.093634      0.036953     -0.055193
      3.59043      5.76063     17.12131         0.019140     -0.004433     -0.012229
      9.10559      1.14314     19.48652        -0.055082     -0.008389     -0.008328
     -1.63937      7.26415      7.46089        -0.064750      0.012476     -0.032573
      0.98100     14.73254      7.54802        -0.015850     -0.013813      0.027072
      8.18579      4.14616      7.60000        -0.044388      0.005576      0.055880
      5.75709      2.66183      7.53696        -0.031171     -0.012241      0.058635
      1.19737     11.81976      7.74183        -0.047990      0.026030      0.038876
     -1.25180     10.20083      7.56853        -0.011473     -0.006657     -0.027547
      3.51489      4.49296      7.68183         0.025088     -0.016498      0.033544
     -3.54694     11.92022      7.71937        -0.002748      0.015582      0.001863
      3.74261     10.34405      7.79270         0.039989     -0.027875     -0.039658
      1.14099      2.69201      7.79805         0.056184     -0.041181     -0.056202
      3.99116      7.32615      7.92022         0.040415      0.018998      0.045200
     -3.26434     14.76514      7.87602         0.010660      0.016314     -0.013167
     -0.78425     14.73845      9.85060        -0.034649     -0.011308      0.013265
      6.32036      7.28260      9.84380         0.031429     -0.012594      0.012261
      6.51752      4.21905     10.00773        -0.021739      0.010510      0.031463
     -0.59083     11.74314     10.01574        -0.054826      0.026495      0.030900
     -3.09307     10.12389     10.03557         0.051319      0.013158     -0.053540
      4.07496      2.61243     10.02347         0.003063      0.028776     -0.019226
      1.83159      4.43314     10.07008        -0.054666      0.002488      0.034440
     -0.66147      2.80621     10.08714         0.025212      0.011132     -0.053388
      4.33388     11.96139     10.09396         0.016848     -0.051777      0.014388
      1.87910     10.28450     10.13558         0.039912     -0.011803     -0.039910
      4.56780     14.79010     10.22924         0.017887     -0.026678      0.004977
      2.10686      7.29073     10.31300        -0.007292      0.026637      0.029995
     -2.66085     14.75677     12.08123        -0.047208     -0.095015      0.066947
      4.51443      7.26538     12.21102        -0.124672     -0.039383      0.028999
     -2.40230     11.73854     12.25004        -0.066006      0.098961      0.093864
      4.84172     10.10235     12.32665        -0.110502     -0.029953      0.013138
      2.31545      2.64742     12.36626        -0.012252     -0.030143      0.005623
      4.77357      4.21994     12.36661        -0.120412      0.031943      0.076395
      0.04393      4.42728     12.39558        -0.041083      0.026376     -0.003825
      7.27682      2.78615     12.45437         0.046765     -0.057116      0.071264
      0.06896     10.33377     12.47588         0.097496     -0.103102     -0.074120
      2.56451     11.91748     12.48010        -0.058619     -0.064523     -0.088149
      2.84706     14.74458     12.60079        -0.014103     -0.003999      0.079943
      0.30675      7.29517     12.65426         0.031447     -0.005558     -0.059132
     -4.42634     14.71403     14.50606        -0.049924     -0.031797      0.007001
      2.76040      7.18077     14.54802        -0.058856      0.049062      0.099240
      5.46726     11.67810     14.67724        -0.019064      0.102387      0.046986
      3.05518     10.05770     14.68821        -0.067744     -0.114344      0.190477
      2.98415      4.25053     14.71236        -0.096962      0.144708      0.023446
      0.48317      2.60483     14.72506         0.047387      0.073418      0.020054
      0.78885     11.89439     14.81065         0.116768     -0.122626     -0.027357
      7.91869      4.39968     14.82356         0.112348      0.061656      0.005767
      5.51994      2.78935     14.83114         0.099325     -0.049276     -0.144641
     -1.69457     10.21269     14.84523         0.106744     -0.056555     -0.172465
      1.08156     14.72680     14.99740         0.133531      0.107183     -0.116429
     -1.42648      7.26557     15.03657         0.236507      0.022637     -0.156473
      1.00963      7.16868     16.97076        -0.038995      0.008874     -0.001729
      3.48220     14.69408     16.94623         0.027869     -0.015516      0.029292
      3.65606     11.72848     16.99958        -0.027330      0.011212      0.047203
      1.18593      4.24219     17.08324        -0.072910      0.028330      0.055635
      8.35734      2.53918     17.01925         0.053242      0.015580     -0.040152
      1.26338      9.99337     17.16710        -0.004700      0.042462     -0.042385
     -0.99366     11.83407     17.09734        -0.046046      0.001139      0.028505
      6.20716     10.24862     17.10112         0.003154      0.006807     -0.022838
      6.15057      4.43471     17.14061         0.008870     -0.051759      0.048799
      3.67428      2.82349     17.16677         0.029470     -0.022549     -0.004819
      6.35371      7.25420     17.16475         0.009179     -0.022382      0.017230
     -0.73750     14.71551     17.37196        -0.010796      0.025918      0.051804
     -1.08218      7.20283     19.24286         0.003575     -0.011840     -0.021646
      1.61799     14.72852     19.30377        -0.021074      0.031578     -0.064793
     -0.64846      4.08145     19.30883        -0.043758      0.022190      0.035956
      6.63222      2.52789     19.53228        -0.006478      0.012230     -0.065440
     -0.60686     10.05875     19.42708         0.039023      0.020207     -0.011805
      1.87315     11.78729     19.38722        -0.035809      0.012310      0.027117
     -2.74900     11.88752     19.67707         0.009052     -0.015317      0.002195
      4.49219     10.50596     19.41080         0.036984     -0.008601     -0.031442
      1.83717      2.63667     19.48698         0.068209     -0.023473     -0.034125
      4.37963      4.24611     19.51148        -0.032271      0.023944      0.009200
      4.83716      7.03730     19.57777        -0.009755     -0.012442     -0.036720
     -2.57791     14.74380     19.68656         0.038303      0.019202     -0.010514
      0.88590      5.60469      7.18496         0.066033     -0.001895      0.005372
      8.36035      1.18573      7.23005        -0.028966     -0.012401      0.014120
      6.59578      1.16988     10.03942        -0.009792      0.020899     -0.007271
     -1.78490     13.20117     14.64920        -0.070733      0.061649      0.151700
      5.59318      8.56740     14.73441        -0.346725      0.041701     -0.140711
      3.65307      8.55209     17.40421        -0.001783      0.029011      0.005097
      1.35137      8.75648      7.07369        -0.020944     -0.009511      0.007078
      7.20742      5.94572     12.36056         0.139408      0.060769      0.005928
      3.05296      1.16664     14.86199        -0.113640     -0.066635     -0.112529
      4.27567     13.32603     20.29385         0.008937     -0.006419     -0.003907
 -----------------------------------------------------------------------------------
    total drift:                                0.052484     -0.038895     -0.139989
```

The whole job in r²SCAN+rVV10, with the crystal's run, took 338 minutes on a machine with 60 CPU cores. For each point the relaxation's driver returned the following. Its force is the largest on a free atom, after the crystal's are taken off.

| Point | Energy (eV) | Work added back (eV) | Largest force (eV/Å) | Surface energy (J/m²) | Expected further fall (J/m²) | Electronic cycles |
| --- | --- | --- | --- | --- | --- | --- |
| 1 | −4404.5782 | −0.0013 | 0.163 | 0.9511 | 0.0063 | 26 |
| 2 | −4404.7201 | 0.0201 | 0.036 | 0.9444 | 0.0003 | 5 |

At the lowest point, γ = (E_slab + W − N e_crystal)/2A = (−4404.7201 + (0.0201) − 120 × (−36.84845))/(2 × 145.16) = 0.05895 eV/Å², or 0.944 J/m². PET-MAD gave 0.963. The largest force on a held atom is 0.38 eV/Å. The relaxation ends here, since the forces on free atoms are under 0.04 eV/Å.

To test the thickness, the same cut is relaxed in PET-MAD with more repeats and a deeper skin of free atoms, in the cut's own symmetry. It returned:

| Atoms | Thickness (Å) | Energy (eV) | Crystal's energy per atom (eV) | γ (J/m²) |
| --- | --- | --- | --- | --- |
| 120 | 12.34 | −379.7574 | −3.310084 | 0.9631 |
| 180 | 19.44 | −578.4778 | −3.310084 | 0.9568 |

Once relaxed it has Tl and Na outermost on top and Tl, Hg, Au, Zn and Ag below. The atom that moved most is Tl 120, by 0.85 Å. The atoms are numbered in the order of VASP's output. In the table x and y lie in the face and z is the height above the slab's middle, all in Å. The move is from the atom's place in the crystal, and a positive outward move is away from the middle. Neighbours are counted out to the bonds' cutoffs.

| Atom | x | y | z | Move | Outward | Neighbours in the crystal, as cut and relaxed |
| --- | --- | --- | --- | --- | --- | --- |
| Na 1 | −0.647 | 5.822 | −3.745 | 0.138 | +0.114 | 9, 9, 9 |
| Na 2 | −0.539 | 8.720 | −3.618 | 0.183 | +0.164 | 9, 9, 9 |
| Na 3 | 0.067 | 13.343 | −1.249 | held |  | 9, 9, 9 |
| Na 4 | 4.829 | 1.203 | −1.148 | held |  | 9, 9, 9 |
| Na 5 | −3.585 | 13.228 | 3.671 | 0.224 | +0.206 | 9, 9, 9 |
| Na 6 | 1.167 | 1.147 | 3.611 | 0.062 | −0.032 | 9, 9, 9 |
| Na 7 | 1.760 | 5.648 | 6.259 | 0.444 | +0.412 | 9, 7, 7 |
| Na 8 | 2.066 | 8.946 | 6.637 | 0.784 | +0.689 | 9, 7, 5 |
| Zn 9 | 6.069 | 9.042 | −5.946 | 0.108 | −0.032 | 9, 7, 7 |
| Zn 10 | 3.466 | 1.446 | −6.009 | 0.166 | +0.058 | 9, 7, 7 |
| Zn 11 | −1.138 | 13.046 | −5.917 | 0.077 | +0.025 | 9, 7, 7 |
| Zn 12 | 5.978 | 5.527 | −5.867 | 0.143 | +0.016 | 9, 7, 7 |
| Zn 13 | 4.177 | 8.974 | −3.563 | 0.069 | −0.009 | 9, 9, 9 |
| Zn 14 | −2.921 | 13.100 | −3.579 | 0.032 | +0.027 | 9, 9, 9 |
| Zn 15 | 1.677 | 1.459 | −3.547 | 0.082 | +0.014 | 9, 9, 9 |
| Zn 16 | 4.215 | 5.566 | −3.513 | 0.047 | +0.036 | 9, 9, 9 |
| Zn 17 | −0.102 | 1.508 | −1.251 | held |  | 9, 9, 9 |
| Zn 18 | 2.371 | 9.000 | −1.213 | held |  | 9, 9, 9 |
| Zn 19 | 4.973 | 13.029 | −1.171 | held |  | 9, 9, 9 |
| Zn 20 | 2.443 | 5.544 | −1.161 | held |  | 9, 9, 9 |
| Zn 21 | 7.798 | 1.429 | 1.119 | held |  | 9, 9, 9 |
| Zn 22 | 0.645 | 8.974 | 1.145 | held |  | 9, 9, 9 |
| Zn 23 | 0.648 | 5.496 | 1.204 | held |  | 9, 9, 9 |
| Zn 24 | 3.198 | 13.037 | 1.244 | held |  | 9, 9, 9 |
| Zn 25 | 5.976 | 1.471 | 3.555 | 0.050 | +0.030 | 9, 9, 9 |
| Zn 26 | −1.135 | 5.568 | 3.584 | 0.086 | +0.040 | 9, 9, 9 |
| Zn 27 | −1.149 | 8.897 | 3.564 | 0.017 | +0.001 | 9, 9, 9 |
| Zn 28 | 1.372 | 13.048 | 3.579 | 0.112 | −0.040 | 9, 9, 9 |
| Zn 29 | 6.634 | 9.006 | 5.922 | 0.202 | +0.077 | 9, 7, 7 |
| Zn 30 | 4.183 | 1.480 | 5.906 | 0.092 | +0.023 | 9, 7, 7 |
| Zn 31 | 6.794 | 5.306 | 6.107 | 0.217 | +0.183 | 9, 7, 7 |
| Zn 32 | −0.446 | 13.021 | 5.929 | 0.127 | −0.007 | 9, 7, 7 |
| Ag 33 | 3.617 | 13.340 | −5.908 | 0.076 | −0.007 | 11, 8, 8 |
| Ag 34 | 1.869 | 13.335 | −3.519 | 0.082 | −0.056 | 10, 10, 10 |
| Ag 35 | −2.309 | 8.802 | −1.158 | held |  | 11, 11, 11 |
| Ag 36 | 5.379 | 5.764 | 1.182 | held |  | 11, 11, 11 |
| Ag 37 | 3.590 | 5.761 | 3.541 | 0.061 | +0.020 | 10, 10, 10 |
| Ag 38 | 9.106 | 1.143 | 5.906 | 0.125 | −0.032 | 11, 8, 8 |
| Au 39 | −1.639 | 7.264 | −6.119 | 0.098 | −0.051 | 13, 9, 9 |
| Au 40 | 0.981 | 14.733 | −6.032 | 0.122 | −0.096 | 13, 9, 9 |
| Au 41 | 8.186 | 4.146 | −5.980 | 0.189 | −0.019 | 12, 9, 9 |
| Au 42 | 5.757 | 2.662 | −6.043 | 0.130 | +0.055 | 12, 9, 9 |
| Au 43 | 1.197 | 11.820 | −5.838 | 0.138 | −0.126 | 12, 9, 9 |
| Au 44 | −1.252 | 10.201 | −6.012 | 0.115 | +0.060 | 12, 9, 9 |
| Au 45 | 3.515 | 4.493 | −5.898 | 0.101 | +0.033 | 12, 9, 9 |
| Au 46 | −3.547 | 11.920 | −5.861 | 0.104 | +0.008 | 12, 9, 9 |
| Au 47 | 3.743 | 10.344 | −5.787 | 0.095 | −0.058 | 12, 9, 9 |
| Au 48 | 1.141 | 2.692 | −5.782 | 0.157 | −0.049 | 12, 9, 9 |
| Au 49 | 3.991 | 7.326 | −5.660 | 0.098 | −0.019 | 13, 10, 10 |
| Au 50 | −3.264 | 14.765 | −5.704 | 0.125 | +0.064 | 13, 10, 10 |
| Au 51 | −0.784 | 14.738 | −3.730 | 0.074 | −0.056 | 13, 13, 13 |
| Au 52 | 6.320 | 7.283 | −3.736 | 0.076 | −0.039 | 13, 13, 13 |
| Au 53 | 6.518 | 4.219 | −3.572 | 0.080 | −0.062 | 12, 12, 12 |
| Au 54 | −0.591 | 11.743 | −3.564 | 0.072 | −0.058 | 12, 12, 12 |
| Au 55 | −3.093 | 10.124 | −3.545 | 0.079 | −0.065 | 12, 12, 12 |
| Au 56 | 4.075 | 2.612 | −3.557 | 0.052 | −0.017 | 12, 12, 12 |
| Au 57 | 1.832 | 4.433 | −3.510 | 0.028 | −0.021 | 12, 12, 12 |
| Au 58 | −0.661 | 2.806 | −3.493 | 0.052 | −0.015 | 12, 12, 12 |
| Au 59 | 4.334 | 11.961 | −3.486 | 0.045 | −0.016 | 12, 12, 12 |
| Au 60 | 1.879 | 10.284 | −3.445 | 0.111 | +0.024 | 12, 12, 12 |
| Au 61 | 4.568 | 14.790 | −3.351 | 0.014 | −0.013 | 13, 13, 13 |
| Au 62 | 2.107 | 7.291 | −3.267 | 0.034 | +0.033 | 13, 13, 12 |
| Au 63 | −2.661 | 14.757 | −1.499 | held |  | 13, 13, 13 |
| Au 64 | 4.514 | 7.265 | −1.369 | held |  | 13, 13, 13 |
| Au 65 | −2.402 | 11.739 | −1.330 | held |  | 12, 12, 12 |
| Au 66 | 4.842 | 10.102 | −1.254 | held |  | 12, 12, 12 |
| Au 67 | 2.315 | 2.647 | −1.214 | held |  | 12, 12, 12 |
| Au 68 | 4.774 | 4.220 | −1.214 | held |  | 12, 12, 12 |
| Au 69 | 0.044 | 4.427 | −1.185 | held |  | 12, 12, 12 |
| Au 70 | 7.277 | 2.786 | −1.126 | held |  | 12, 12, 12 |
| Au 71 | 0.069 | 10.334 | −1.104 | held |  | 12, 12, 12 |
| Au 72 | 2.565 | 11.917 | −1.100 | held |  | 12, 12, 12 |
| Au 73 | 2.847 | 14.745 | −0.979 | held |  | 13, 13, 13 |
| Au 74 | 0.307 | 7.295 | −0.926 | held |  | 13, 13, 13 |
| Au 75 | −4.426 | 14.714 | 0.926 | held |  | 13, 13, 13 |
| Au 76 | 2.760 | 7.181 | 0.968 | held |  | 13, 13, 13 |
| Au 77 | 5.467 | 11.678 | 1.097 | held |  | 12, 12, 12 |
| Au 78 | 3.055 | 10.058 | 1.108 | held |  | 12, 12, 12 |
| Au 79 | 2.984 | 4.251 | 1.132 | held |  | 12, 12, 12 |
| Au 80 | 0.483 | 2.605 | 1.145 | held |  | 12, 12, 12 |
| Au 81 | 0.789 | 11.894 | 1.230 | held |  | 12, 12, 12 |
| Au 82 | 7.919 | 4.400 | 1.243 | held |  | 12, 12, 12 |
| Au 83 | 5.520 | 2.789 | 1.251 | held |  | 12, 12, 12 |
| Au 84 | −1.695 | 10.213 | 1.265 | held |  | 12, 12, 12 |
| Au 85 | 1.082 | 14.727 | 1.417 | held |  | 13, 13, 13 |
| Au 86 | −1.426 | 7.266 | 1.456 | held |  | 13, 13, 13 |
| Au 87 | 1.010 | 7.169 | 3.391 | 0.082 | +0.080 | 13, 13, 12 |
| Au 88 | 3.482 | 14.694 | 3.366 | 0.051 | +0.045 | 13, 13, 13 |
| Au 89 | 3.656 | 11.728 | 3.419 | 0.119 | −0.042 | 12, 12, 12 |
| Au 90 | 1.186 | 4.242 | 3.503 | 0.081 | +0.029 | 12, 12, 12 |
| Au 91 | 8.357 | 2.539 | 3.439 | 0.072 | −0.048 | 12, 12, 12 |
| Au 92 | 1.263 | 9.993 | 3.587 | 0.075 | +0.064 | 12, 12, 12 |
| Au 93 | −0.994 | 11.834 | 3.517 | 0.050 | −0.048 | 12, 12, 12 |
| Au 94 | 6.207 | 10.249 | 3.521 | 0.070 | −0.067 | 12, 12, 12 |
| Au 95 | 6.151 | 4.435 | 3.560 | 0.070 | −0.033 | 12, 12, 12 |
| Au 96 | 3.674 | 2.823 | 3.587 | 0.098 | −0.088 | 12, 12, 12 |
| Au 97 | 6.354 | 7.254 | 3.585 | 0.169 | −0.147 | 13, 13, 13 |
| Au 98 | −0.738 | 14.716 | 3.792 | 0.095 | −0.070 | 13, 13, 13 |
| Au 99 | −1.082 | 7.203 | 5.663 | 0.267 | +0.066 | 13, 10, 9 |
| Au 100 | 1.618 | 14.729 | 5.724 | 0.120 | −0.003 | 13, 10, 10 |
| Au 101 | −0.648 | 4.081 | 5.729 | 0.100 | −0.037 | 12, 9, 9 |
| Au 102 | 6.632 | 2.528 | 5.952 | 0.121 | +0.110 | 12, 9, 9 |
| Au 103 | −0.607 | 10.059 | 5.847 | 0.117 | −0.035 | 12, 9, 9 |
| Au 104 | 1.873 | 11.787 | 5.807 | 0.225 | −0.075 | 12, 9, 9 |
| Au 105 | −2.749 | 11.888 | 6.097 | 0.207 | +0.185 | 12, 9, 9 |
| Au 106 | 4.492 | 10.506 | 5.831 | 0.376 | −0.140 | 12, 9, 8 |
| Au 107 | 1.837 | 2.637 | 5.907 | 0.140 | −0.085 | 12, 9, 9 |
| Au 108 | 4.380 | 4.246 | 5.931 | 0.093 | −0.065 | 12, 9, 9 |
| Au 109 | 4.837 | 7.037 | 5.998 | 0.222 | −0.119 | 13, 9, 8 |
| Au 110 | −2.578 | 14.744 | 6.106 | 0.120 | −0.064 | 13, 9, 9 |
| Hg 111 | 0.886 | 5.605 | −6.395 | 0.455 | +0.368 | 10, 8, 7 |
| Hg 112 | 8.360 | 1.186 | −6.350 | 0.412 | +0.408 | 11, 8, 8 |
| Hg 113 | 6.596 | 1.170 | −3.541 | 0.061 | +0.050 | 10, 10, 10 |
| Hg 114 | −1.785 | 13.201 | 1.069 | held |  | 10, 10, 10 |
| Hg 115 | 5.593 | 8.567 | 1.154 | held |  | 11, 11, 11 |
| Hg 116 | 3.653 | 8.552 | 3.824 | 0.241 | +0.219 | 10, 10, 10 |
| Tl 117 | 1.351 | 8.756 | −6.506 | 0.705 | +0.692 | 10, 8, 8 |
| Tl 118 | 7.207 | 5.946 | −1.220 | held |  | 11, 11, 11 |
| Tl 119 | 3.053 | 1.167 | 1.282 | held |  | 10, 10, 10 |
| Tl 120 | 4.276 | 13.326 | 6.714 | 0.845 | +0.837 | 11, 8, 8 |

These are the cut slab's bonds that have an atom within 2 Å of the outermost ones, with the same pairs of atoms after relaxing.

| Bond | Count | Mean and range as cut (Å) | Relaxed (Å) |
| --- | --- | --- | --- |
| Ag–Hg | 1 | 2.812 (2.81) | 2.860 (2.86) |
| Ag–Tl | 1 | 2.862 (2.86) | 2.915 (2.92) |
| Ag–Au | 18 | 2.998 (2.83 to 3.26) | 2.972 (2.83 to 3.17) |
| Au–Au | 76 | 2.950 (2.84 to 3.09) | 2.960 (2.81 to 3.49) |
| Hg–Au | 18 | 3.036 (2.88 to 3.33) | 3.122 (2.83 to 3.76) |
| Na–Au | 22 | 3.021 (2.88 to 3.22) | 3.137 (2.82 to 3.85) |
| Tl–Au | 14 | 3.040 (2.95 to 3.19) | 3.254 (2.96 to 3.71) |
| Hg–Tl | 1 | 2.958 (2.96) | 3.188 (3.19) |
| Zn–Au | 72 | 2.726 (2.64 to 2.99) | 2.725 (2.57 to 3.22) |

Over the orderings F1-1 and F1-554, which stand for 100% of the weight at 300 K, the lowest face in DFT averages 0.97 J/m², with a spread of 0.01. The weighted mean is (0.832 × 0.974 + 0.168 × 0.944)/1.000 = 0.969 J/m².

### Result

Of the 3 faces calculated in r²SCAN+rVV10, the lowest is (110) at 0.97 ± 0.02 J/m², with Tl, Na and Hg outermost on top and Au below. Its cut breaks 12 Hg–Au bonds, 12 Au–Au bonds, 15 Ag–Au bonds, 17 Na–Au bonds and 10 Tl–Au bonds in each surface cell. Making two such faces takes at most 2γ = 1.95 J/m², or 122 meV/Å². Next come (010) at 0.99 ± 0.03 and (001) at 1.09 ± 0.04 J/m². Within the error bars (110) ties with (010). PET-MAD gives 0.95, 1.04 and 1.09 for these. The error bars cover further relaxation and the thickness. They don't cover the mesh or the functional's own error. In PET-MAD the 13 faces run from 0.95 to 1.11 J/m².

By PET-MAD's energies the equilibrium crystal has the most area on (0 1 −1) (15% of its area), (1 0 −1) (12%) and (110) (11%), with a mean of 1.02 J/m².

### Limits

The faces are clean, in vacuum and at 0 K, and have the crystal's own composition. A rearrangement that one shake missed, a reconstruction in a larger cell, another termination or adsorbed molecules could lower them. The relaxation of (110) ended with forces of up to 0.18 eV/Å. Its next step was expected to gain 0.008 J/m², and later ones could gain more. (110) has one DFT point, at PET-MAD's geometry. The two sides of (110) differ, so its energy is their mean. The two sides of (010) differ, so its energy is their mean. The two sides of (001) differ, so its energy is their mean. The shape lacks (−2 1 3), which gave no usable slab and might take a share of it. Spin–orbit coupling is left out, though it is strong in Au, Hg and Tl.

Further known sources of error: the slab's atoms that were held still.

## Native point defects in polymorph F1 of Na₄Tl₂Zn₁₂Ag₃Hg₃Au₃₆

### The set-up

The host is state F1-1, which belongs to polymorph F1. Its space group is P1, with 60 atoms in its smallest cell. Only one of the polymorph's orderings was used, and it stands for orderings with 83% of the weight at 300 K.

Each defect is put in a supercell of 60 atoms, whose edges are 9.66, 10.59 and 10.61 Å and whose angles are 84.0°, 74.6° and 80.0°. A defect lies 9.66 Å from its nearest image. The supercell's vectors are the rows (1, 0, 0), (0, 1, 0) and (0, 0, 1) in the small cell's. The cell is held at the perfect crystal's size and shape, as suits a dilute defect, and all the atoms move, with no symmetry imposed.

The energies are from VASP in r²SCAN+rVV10, with plane waves to 330 eV and lighter PAW datasets than the crystal's own relaxation had, as is usual for supercells. The supercell's k-mesh is 3×2×2, with a Gaussian smearing of 0.1 eV. The atoms are relaxed on it. A mesh with one more point along each axis then gives the energies that are used, and the difference measures their error. VASP's output for the small cell, with these settings, ended as follows.

```
       N       E                     dE             d eps       ncg     rms          rms(c)
...
DAV:   2    -0.225498340609E+04    0.77258E+00   -0.31176E+00 20940   0.861E+00    0.248E+00
DAV:   3    -0.225501257325E+04   -0.29167E-01   -0.51746E-01 21750   0.377E+00    0.120E+00
DAV:   4    -0.225502133041E+04   -0.87572E-02   -0.10400E-01 21430   0.189E+00    0.721E-01
DAV:   5    -0.225502429259E+04   -0.29622E-02   -0.17147E-02 22100   0.585E-01    0.389E-01
DAV:   6    -0.225502533632E+04   -0.10437E-02   -0.45802E-03 21700   0.491E-01    0.120E-01
DAV:   7    -0.225502540655E+04   -0.70235E-04   -0.16061E-03 21350   0.221E-01    0.508E-02
DAV:   8    -0.225502541435E+04   -0.78018E-05   -0.39891E-04 21770   0.508E-02    0.362E-02
DAV:   9    -0.225502540082E+04    0.13534E-04   -0.56958E-05 13070   0.286E-02
   1 F= -.22550254E+04 E0= -.22549883E+04  d E =-.741219E-01

  free  energy   TOTEN  =     -2255.02540082 eV
  energy  without entropy=    -2254.95127896  energy(sigma->0) =    -2254.98833989
```

The perfect supercell's runs took 14 min of wall time on 16 CPU cores. VASP's last iterations for it, and its energy in eV, were these.

```
       N       E                     dE             d eps       ncg     rms          rms(c)
...
DAV:   3    -0.225509428616E+04   -0.28836E-01   -0.61668E-01  6552   0.420E+00    0.128E+00
DAV:   4    -0.225510376131E+04   -0.94752E-02   -0.11403E-01  6176   0.204E+00    0.731E-01
DAV:   5    -0.225510678729E+04   -0.30260E-02   -0.19983E-02  6304   0.695E-01    0.371E-01
DAV:   6    -0.225510771373E+04   -0.92644E-03   -0.51855E-03  6328   0.519E-01    0.122E-01
DAV:   7    -0.225510787912E+04   -0.16539E-03   -0.18273E-03  5848   0.223E-01    0.448E-02
DAV:   8    -0.225510790716E+04   -0.28048E-04   -0.36376E-04  3936   0.609E-02
   1 F= -.22551079E+04 E0= -.22550725E+04  d E =-.707533E-01

  free  energy   TOTEN  =     -2255.10790716 eV
  energy  without entropy=    -2255.03715386  energy(sigma->0) =    -2255.07253051
```

With the second sampling of k, which measures the error of the first, it gave this.

```
   1 F= -.22551285E+04 E0= -.22550992E+04  d E =-.584420E-01
```

With these settings the largest force in the small cell was 0.054 eV/Å, so its atoms were relaxed again, which left 0.091 eV/Å on a 4×3×4 mesh. All the work on the small cell took 129 min of wall time on 60 CPU cores. The perfect supercell's energy is −2255.0725 eV, or −37.5845 eV per atom, against −2254.9883/60 = −37.5831 from the small cell on that mesh. On the denser mesh the supercell's is −2255.0992 eV, which is the one that the defects are compared with. The runs have no spin.

A defect's formation energy is

E_f = E_defect − E_perfect − Σ n_i μ_i,

where n_i atoms of element i are added from a reservoir at the chemical potential μ_i. With no gap to speak of in these runs, the electrons screen any charge, so only neutral cells are needed.

### The chemical potentials

The potentials must add up to the crystal's energy, and mustn't be so high that another phase would grow instead. From the competing phases that the structure search had relaxed in its learned potential, those that bound this region were picked, with the pure elements, and calculated with the supercells' settings. Each takes the form that that potential puts lowest at 0 K, or a nearly equal one, so molecular elements are solids or lone molecules with no thermal energy. A phase whose cell had already been relaxed in DFT, for the crystal's stability, keeps that cell, and only its atoms move. A large or difficult phase's cell was relaxed in the machine-learned potential that the table names, and only its atoms in DFT.

VASP's last line for each phase is this, with the cell that it's for.

```
Hg3             1 F= -.14716572E+03 E0= -.14716425E+03  d E =-.293838E-02
Na2Au4          1 F= -.21028196E+03 E0= -.21027740E+03  d E =-.912258E-02
Zn4Au12         1 F= -.64132024E+03 E0= -.64131520E+03  d E =-.100769E-01
Na1Hg2          1 F= -.10221251E+03 E0= -.10220967E+03  d E =-.568314E-02
Au1             1 F= -.50386404E+02 E0= -.50385856E+02  d E =-.109578E-02
Na8             1 F= -.26206601E+02 E0= -.26192075E+02  d E =-.290524E-01
Zn1Au1          1 F= -.59391374E+02 E0= -.59389768E+02  d E =-.321101E-02
Zn24Au40        1 F= -.22330332E+04 E0= -.22329918E+04  d E =-.828623E-01
Ag1             1 F= -.21045678E+02 E0= -.21044910E+02  d E =-.153641E-02
Ag3Au1          1 F= -.11376254E+03 E0= -.11376000E+03  d E =-.508000E-02
Ag1Au1          1 F= -.71598964E+02 E0= -.71597793E+02  d E =-.234262E-02
Na1Hg5          1 F= -.24950698E+03 E0= -.24950304E+03  d E =-.787812E-02
Na2Hg6          1 F= -.30271778E+03 E0= -.30271077E+03  d E =-.140292E-01
Tl1Hg2          1 F= -.15102785E+03 E0= -.15102487E+03  d E =-.594689E-02
Au2Zn1Ag1       1 F= -.13103559E+03 E0= -.13103375E+03  d E =-.369111E-02
Na1Au4Hg1       1 F= -.25512835E+03 E0= -.25512479E+03  d E =-.711827E-02
Na3Tl1Au8       1 F= -.46907451E+03 E0= -.46906393E+03  d E =-.211529E-01
Tl3Hg8          1 F= -.55127440E+03 E0= -.55126512E+03  d E =-.185430E-01
Ag2Au1          1 F= -.92667887E+02 E0= -.92665695E+02  d E =-.438432E-02
Ag3Au5          1 F= -.31557883E+03 E0= -.31557052E+03  d E =-.166196E-01
Hg10Tl1         1 F= -.54358912E+03 E0= -.54358276E+03  d E =-.127202E-01
Ag1Au3          1 F= -.17244007E+03 E0= -.17243717E+03  d E =-.581016E-02
Zn2             1 F= -.17116649E+02 E0= -.17116188E+02  d E =-.922897E-03
Ag2Zn2Au2       1 F= -.16099030E+03 E0= -.16098748E+03  d E =-.563130E-02
Na1Hg4Tl1       1 F= -.25327276E+03 E0= -.25326658E+03  d E =-.123591E-01
Tl7Hg5          1 F= -.61512917E+03 E0= -.61511715E+03  d E =-.240456E-01
Tl2             1 F= -.10563659E+03 E0= -.10563469E+03  d E =-.380432E-02
Hg10Au12        1 F= -.10954192E+04 E0= -.10954072E+04  d E =-.240017E-01
Au5Hg1Ag6       1 F= -.42799115E+03 E0= -.42798164E+03  d E =-.190179E-01
Ag3Hg1Au12      1 F= -.71737846E+03 E0= -.71736588E+03  d E =-.251661E-01
Ag1Au7          1 F= -.37397196E+03 E0= -.37396657E+03  d E =-.107760E-01
Au2Hg4          1 F= -.29696075E+03 E0= -.29695621E+03  d E =-.908420E-02
Hg1Au8          1 F= -.45202983E+03 E0= -.45202407E+03  d E =-.115221E-01
Ag4Hg10         1 F= -.57427167E+03 E0= -.57425958E+03  d E =-.241797E-01
Hg2Au6          1 F= -.40018056E+03 E0= -.40017408E+03  d E =-.129491E-01
Hg16Ag10        1 F= -.99435956E+03 E0= -.99434680E+03  d E =-.255277E-01
```

A phase's energy is its E0 over its atoms, and its formation energy is that less the pure elements' in the same proportions. For the crystal that is −37.5831 − (0.0667 × (−3.2740) + 0.0333 × (−52.8173) + 0.2000 × (−8.5581) + 0.0500 × (−21.0449) + 0.0500 × (−49.0548) + 0.6000 × (−50.3859)) = −0.156 eV per atom.

| Phase | Space group | Energy (eV/atom) | Formation energy (eV/atom) | In the learned potential | Source |
|---|---|---|---|---|---|
| Hg | P-1 | −49.0548 | 0.000 | 0.000 | DFT |
| NaAu₂ | Fd-3m | −35.0462 | −0.364 | −0.261 | DFT |
| ZnAu₃ | Cmce | −40.0822 | −0.153 | −0.172 | DFT |
| NaHg₂ | P6/mmm | −34.0699 | −0.275 | −0.271 | DFT |
| Au | Fm-3m | −50.3859 | 0.000 | 0.000 | DFT |
| Na | I-43d | −3.2740 | 0.000 | 0.000 | DFT |
| ZnAu | Pm-3m | −29.6949 | −0.223 | −0.260 | DFT |
| Zn₃Au₅ | Ibam | −34.8905 | −0.190 | −0.226 | DFT, in PET-MAD's cell |
| Ag | Fm-3m | −21.0449 | 0.000 | 0.000 | DFT |
| Ag₃Au | I4/mmm | −28.4400 | −0.060 | −0.051 | DFT |
| AgAu | P4/mmm | −35.7989 | −0.084 | −0.070 | DFT |
| NaHg₅ | C2/m | −41.5838 | −0.159 | −0.158 | DFT |
| NaHg₃ | P6_3/mmc | −37.8388 | −0.229 | −0.217 | DFT |
| TlHg₂ | Immm | −50.3416 | −0.033 | −0.024 | DFT |
| ZnAgAu₂ | P4/mmm | −32.7584 | −0.165 | −0.175 | DFT |
| NaHgAu₄ | F-43m | −42.5208 | −0.209 | −0.153 | DFT |
| Na₃TlAu₈ | R3m | −39.0887 | −0.278 | −0.196 | DFT |
| Tl₃Hg₈ | C2/m | −50.1150 | −0.034 | −0.021 | DFT |
| Ag₂Au | Immm | −30.8886 | −0.063 | −0.059 | DFT |
| Ag₃Au₅ | Cmmm | −39.4463 | −0.063 | −0.062 | DFT |
| TlHg₁₀ | C2/m | −49.4166 | −0.020 | −0.011 | DFT |
| AgAu₃ | Pm-3m | −43.1093 | −0.059 | −0.052 | DFT |
| Zn | P6_3/mmc | −8.5581 | 0.000 | 0.000 | DFT |
| ZnAgAu | P6_3/mmc | −26.8312 | −0.168 | −0.185 | DFT |
| NaTlHg₄ | P6/mmm | −42.2111 | −0.159 | −0.163 | DFT |
| Tl₇Hg₅ | C2/m | −51.2598 | −0.010 | −0.017 | DFT |
| Tl | P6_3/mmc | −52.8173 | 0.000 | 0.000 | DFT |
| Hg₅Au₆ | P6_3/mcm | −49.7912 | −0.010 | −0.030 | DFT |
| Ag₆HgAu₅ | Cmmm | −35.6651 | −0.061 | −0.070 | DFT |
| Ag₃HgAu₁₂ | P4/mmm | −44.8354 | −0.034 | −0.045 | DFT |
| AgAu₇ | Fm-3m | −46.7458 | −0.028 | −0.027 | DFT |
| Hg₂Au | I4/mcm | −49.4927 | 0.006 | −0.023 | DFT |
| HgAu₈ | I4/mmm | −50.2249 | 0.013 | −0.011 | DFT |
| Ag₂Hg₅ | P4/mbm | −41.0185 | 0.033 | −0.031 | DFT |
| HgAu₃ | I4/mmm | −50.0218 | 0.031 | −0.021 | DFT |
| Ag₅Hg₈ | I-43m | −38.2441 | 0.038 | −0.037 | DFT |
| Na₄Tl₂Zn₁₂Ag₃Hg₃Au₃₆ | P1 | −37.5831 | −0.156 |  | DFT |

With these settings the crystal lies 37 meV per atom above a mixture of NaAu₂, ZnAu₃, Zn₃Au₅, TlHg₂, ZnAgAu₂ and Tl, so no chemical potentials make it stable. A choice has to be made, and the one made here is to raise every other phase by those 37 meV per atom. The crystal then just touches that mixture, and the potentials can move only as far as the mixture's own can. This describes a metastable crystal that is kept from splitting, and a potential can exceed its pure element's by that much.

Writing Δμ for a potential less the pure element's, the crystal requires 0.0667 Δμ(Na) + 0.0333 Δμ(Tl) + 0.2000 Δμ(Zn) + 0.0500 Δμ(Ag) + 0.0500 Δμ(Hg) + 0.6000 Δμ(Au) = −0.156 eV. The region's corners are these, in eV.

| Δμ(Na) | Δμ(Tl) | Δμ(Zn) | Δμ(Ag) | Δμ(Hg) | Δμ(Au) | Phases that it touches |
|---|---|---|---|---|---|---|
| −0.90 | 0.04 | −0.34 | −0.09 | −0.01 | −0.04 | NaAu₂, ZnAu₃, Zn₃Au₅, TlHg₂, ZnAgAu₂, Tl₃Hg₈, Tl |

So the neighbouring phases leave the potentials no room, and there is only one condition, fixed by those rival phases.

### Choosing each defect's site

The small cell has 60 distinct sites, and the widest corners of the atoms' Voronoi cells give 8 distinct voids. Its vectors are (9.659, 0.005, 0.004), (1.841, 10.424, 0.009) and (2.806, 0.630, 10.209) Å.

| Site | Fractional coordinates | In the small cell | Nearest atom (Å) |
|---|---|---|---|
| Na1 | 0.363 0.175 0.017 | 1 |  |
| Na2 | 0.304 0.153 0.650 | 1 |  |
| Na3 | 0.967 0.491 0.324 | 1 |  |
| Na4 | 0.637 0.822 0.983 | 1 |  |
| Tl1 | 0.531 0.007 0.184 | 1 |  |
| Tl2 | 0.195 0.340 0.848 | 1 |  |
| Zn1 | 0.698 0.368 0.862 | 1 |  |
| Zn2 | 0.967 0.966 0.808 | 1 |  |
| Zn3 | 0.867 0.199 0.028 | 1 |  |
| Zn4 | 0.803 0.131 0.637 | 1 |  |
| Zn5 | 0.364 0.700 0.531 | 1 |  |
| Zn6 | 0.635 0.304 0.474 | 1 |  |
| Zn7 | 0.530 0.531 0.695 | 1 |  |
| Zn8 | 0.470 0.470 0.305 | 1 |  |
| Zn9 | 0.037 0.035 0.194 | 1 |  |
| Zn10 | 0.301 0.634 0.142 | 1 |  |
| Zn11 | 0.197 0.866 0.362 | 1 |  |
| Zn12 | 0.137 0.796 0.973 | 1 |  |
| Ag1 | 0.025 0.514 0.680 | 1 |  |
| Ag2 | 0.864 0.677 0.515 | 1 |  |
| Ag3 | 0.699 0.839 0.352 | 1 |  |
| Hg1 | 0.133 0.328 0.493 | 1 |  |
| Hg2 | 0.800 0.660 0.158 | 1 |  |
| Hg3 | 0.468 0.990 0.818 | 1 |  |
| Au1 | 0.582 0.278 0.103 | 1 |  |
| Au2 | 0.087 0.050 0.565 | 1 |  |
| Au3 | 0.920 0.224 0.401 | 1 |  |
| Au4 | 0.752 0.108 0.271 | 1 |  |
| Au5 | 0.699 0.099 0.899 | 1 |  |
| Au6 | 0.962 0.232 0.765 | 1 |  |
| Au7 | 0.440 0.223 0.378 | 1 |  |
| Au8 | 0.224 0.117 0.296 | 1 |  |
| Au9 | 0.538 0.266 0.733 | 1 |  |
| Au10 | 0.134 0.064 0.933 | 1 |  |
| Au11 | 0.273 0.387 0.211 | 1 |  |
| Au12 | 0.394 0.945 0.461 | 1 |  |
| Au13 | 0.242 0.609 0.769 | 1 |  |
| Au14 | 0.753 0.389 0.232 | 1 |  |
| Au15 | 0.587 0.561 0.062 | 1 |  |
| Au16 | 0.415 0.442 0.940 | 1 |  |
| Au17 | 0.367 0.434 0.564 | 1 |  |
| Au18 | 0.638 0.569 0.435 | 1 |  |
| Au19 | 0.107 0.552 0.048 | 1 |  |
| Au20 | 0.891 0.451 0.958 | 1 |  |
| Au21 | 0.196 0.599 0.404 | 1 |  |
| Au22 | 0.803 0.406 0.600 | 1 |  |
| Au23 | 0.939 0.719 0.878 | 1 |  |
| Au24 | 0.058 0.283 0.130 | 1 |  |
| Au25 | 0.911 0.939 0.435 | 1 |  |
| Au26 | 0.422 0.719 0.894 | 1 |  |
| Au27 | 0.253 0.887 0.730 | 1 |  |
| Au28 | 0.076 0.774 0.604 | 1 |  |
| Au29 | 0.028 0.761 0.239 | 1 |  |
| Au30 | 0.297 0.896 0.100 | 1 |  |
| Au31 | 0.773 0.885 0.709 | 1 |  |
| Au32 | 0.566 0.777 0.620 | 1 |  |
| Au33 | 0.873 0.930 0.068 | 1 |  |
| Au34 | 0.466 0.731 0.271 | 1 |  |
| Au35 | 0.606 0.054 0.540 | 1 |  |
| Au36 | 0.729 0.615 0.788 | 1 |  |
| void 1 | 0.356 0.179 0.822 | 1 | 2.08 |
| void 2 | 0.478 0.983 0.012 | 1 | 2.07 |
| void 3 | 0.689 0.846 0.155 | 1 | 2.07 |
| void 4 | 0.255 0.148 0.473 | 1 | 2.05 |
| void 5 | 0.560 0.043 0.361 | 1 | 2.05 |
| void 6 | 0.394 0.207 0.194 | 1 | 2.04 |
| void 7 | 0.442 0.955 0.640 | 1 | 2.04 |
| void 8 | 0.225 0.374 0.023 | 1 | 2.04 |

Every vacancy, interstitial and antisite was first relaxed, shaken and neutral, in the potential PET-MAD, with the far atoms held, and the lowest site of each kind went on to DFT. Cations and anions were put on one another's sites only where their electronegativities are close. The table gives the energy that it returned for each, in eV, with a star where the relaxation hadn't ended. The perfect supercell's was −183.399.

| Defect | Sites | Chosen |
|---|---|---|
| Na vacancy | Na1 −181.181; Na2 −181.230; Na3 −180.938; Na4 −181.226 | Na2 |
| Na interstitial | void 1 −182.473*; void 2 −182.353*; void 3 −182.227*; void 4 −182.363; void 5 −182.219; void 6 −182.599*; void 7 −182.575*; void 8 −182.164 | void 6 |
| Na-on-Tl antisite | Tl1 −183.209; Tl2 −183.207 | Tl1 |
| Na-on-Zn antisite | Zn1 −183.160; Zn2 −183.094; Zn3 −183.292; Zn4 −183.202; Zn5 −183.215; Zn6 −183.053; Zn7 −183.210; Zn8 −183.193; Zn9 −183.154; Zn10 −183.060; Zn11 −183.252; Zn12 −183.207 | Zn3 |
| Na-on-Ag antisite | Ag1 −182.234; Ag2 −182.208; Ag3 −182.237 | Ag3 |
| Na-on-Hg antisite | Hg1 −185.109; Hg2 −185.108; Hg3 −185.072 | Hg1 |
| Tl vacancy | Tl1 −180.957; Tl2 −180.929 | Tl1 |
| Tl interstitial | void 1 −182.107*; void 2 −182.366*; void 3 −182.315*; void 4 −182.387; void 5 −182.432; void 6 −182.724*; void 7 −182.757*; void 8 −182.512* | void 7 |
| Tl-on-Na antisite | Na1 −183.091; Na2 −183.124; Na3 −183.250; Na4 −183.120 | Na3 |
| Tl-on-Zn antisite | Zn1 −182.993; Zn2 −183.038; Zn3 −183.152; Zn4 −183.035; Zn5 −183.011; Zn6 −183.022; Zn7 −183.048; Zn8 −183.041; Zn9 −183.066; Zn10 −183.004; Zn11 −183.108; Zn12 −183.031 | Zn3 |
| Tl-on-Ag antisite | Ag1 −182.083; Ag2 −182.277; Ag3 −182.064 | Ag2 |
| Tl-on-Hg antisite | Hg1 −185.263; Hg2 −185.258; Hg3 −185.319 | Hg3 |
| Zn vacancy | Zn1 −181.300; Zn2 −181.189; Zn3 −181.261; Zn4 −181.333; Zn5 −181.348; Zn6 −181.143; Zn7 −181.275; Zn8 −181.298; Zn9 −181.271; Zn10 −181.154; Zn11 −181.274; Zn12 −181.311 | Zn5 |
| Zn interstitial | void 1 −182.477; void 2 −183.198*; void 3 −183.043*; void 4 −183.227; void 5 −183.195; void 6 −182.981; void 7 −183.201; void 8 −183.065 | void 4 |
| Zn-on-Na antisite | Na1 −182.703; Na2 −182.783; Na3 −182.855; Na4 −182.780 | Na3 |
| Zn-on-Tl antisite | Tl1 −182.745; Tl2 −182.738 | Tl1 |
| Zn-on-Ag antisite | Ag1 −181.786; Ag2 −181.832; Ag3 −181.766 | Ag2 |
| Zn-on-Hg antisite | Hg1 −184.654; Hg2 −184.694; Hg3 −184.560 | Hg2 |
| Ag vacancy | Ag1 −179.965; Ag2 −179.913; Ag3 −179.990 | Ag3 |
| Ag interstitial | void 1 −183.751; void 2 −183.712; void 3 −183.870*; void 4 −183.906; void 5 −183.854; void 6 −184.084*; void 7 −184.125*; void 8 −183.866* | void 7 |
| Ag-on-Na antisite | Na1 −184.440; Na2 −184.427; Na3 −184.469; Na4 −184.415 | Na3 |
| Ag-on-Tl antisite | Tl1 −184.369; Tl2 −184.362 | Tl1 |
| Ag-on-Zn antisite | Zn1 −184.553; Zn2 −184.567; Zn3 −184.676; Zn4 −184.565; Zn5 −184.555; Zn6 −184.567; Zn7 −184.606; Zn8 −184.580; Zn9 −184.578; Zn10 −184.580; Zn11 −184.636; Zn12 −184.575 | Zn3 |
| Ag-on-Hg antisite | Hg1 −186.298; Hg2 −186.310; Hg3 −186.223 | Hg2 |
| Hg vacancy | Hg1 −182.771; Hg2 −182.745; Hg3 −182.896 | Hg3 |
| Hg interstitial | void 1 −180.529; void 2 −180.613*; void 3 −180.665*; void 4 −180.754; void 5 −180.773; void 6 −181.106*; void 7 −181.089*; void 8 −180.907* | void 6 |
| Hg-on-Na antisite | Na1 −181.240; Na2 −181.278; Na3 −181.398; Na4 −181.272 | Na3 |
| Hg-on-Tl antisite | Tl1 −181.480; Tl2 −181.475 | Tl1 |
| Hg-on-Zn antisite | Zn1 −181.300; Zn2 −181.334; Zn3 −181.459; Zn4 −181.333; Zn5 −181.318; Zn6 −181.334; Zn7 −181.369; Zn8 −181.346; Zn9 −181.366; Zn10 −181.334; Zn11 −181.415; Zn12 −181.334 | Zn3 |
| Hg-on-Ag antisite | Ag1 −180.253; Ag2 −180.419; Ag3 −180.237 | Ag2 |
| Hg-on-Au antisite | Au1 −179.653; Au2 −179.649; Au3 −179.637; Au4 −179.655; Au5 −179.618; Au6 −179.590; Au7 −179.700; Au8 −179.703; Au9 −179.603; Au10 −179.613; Au11 −179.732; Au12 −179.705; Au13 −179.630; Au14 −179.653; Au15 −179.636; Au16 −179.660; Au17 −179.573; Au18 −179.639; Au19 −179.698; Au20 −179.701; Au21 −179.641; Au22 −179.642; Au23 −179.738; Au24 −179.731; Au25 −179.673; Au26 −179.671; Au27 −179.650; Au28 −179.690; Au29 −179.635; Au30 −179.589; Au31 −179.744; Au32 −179.735; Au33 −179.611; Au34 −179.575; Au35 −179.753; Au36 −179.747 | Au35 |
| Au vacancy | Au1 −179.572; Au2 −179.484; Au3 −179.496; Au4 −179.587; Au5 −179.234; Au6 −179.301; Au7 −179.367; Au8 −179.378; Au9 −179.231; Au10 −179.279; Au11 −179.179; Au12 −179.300; Au13 −179.559; Au14 −179.506; Au15 −179.500; Au16 −179.555; Au17 −179.229; Au18 −179.099; Au19 −179.345; Au20 −179.388; Au21 −179.170; Au22 −179.110; Au23 −179.318; Au24 −179.263; Au25 −179.405; Au26 −179.466; Au27 −179.459; Au28 −179.421; Au29 −179.130; Au30 −179.237; Au31 −179.362; Au32 −179.209; Au33 −179.279; Au34 −179.245; Au35 −179.303; Au36 −179.111 | Au4 |
| Au interstitial | void 1 −184.467; void 2 −184.415; void 3 −184.494*; void 4 −184.480; void 5 −184.482; void 6 −184.729*; void 7 −184.703*; void 8 −184.562* | void 6 |
| Au-on-Hg antisite | Hg1 −186.804; Hg2 −186.813; Hg3 −186.812 | Hg2 |

Together these 243 relaxations took 4 min of wall time on 60 CPU cores.

### The defects, one by one

Each energy's error bar adds these in quadrature, in this order: its change with the second sampling of k, and the energy that the optimiser still expected to gain, or that of the last three steps where a large force was left. The sum goes up to the next 0.01 eV, unless it's within 0.003 eV of the one below, and is never under 0.01 eV. In VASP's lines F is the free energy and E0 the energy without smearing, which is the one used, and the count of steps starts again whenever the program did.

#### The Na vacancy, on site Na2

##### Charge 0

VASP printed this energy after each step of the relaxation, in eV, and then these last iterations.

```
   1 F= -.22508107E+04 E0= -.22507766E+04  d E =-.682369E-01
   1 F= -.22508512E+04 E0= -.22508172E+04  d E =-.225085E+04
   2 F= -.22508747E+04 E0= -.22508407E+04  d E =-.225087E+04
   3 F= -.22508812E+04 E0= -.22508473E+04  d E =-.225088E+04
   4 F= -.22508844E+04 E0= -.22508505E+04  d E =-.225088E+04
   5 F= -.22508868E+04 E0= -.22508529E+04  d E =-.225089E+04
   6 F= -.22508879E+04 E0= -.22508541E+04  d E =-.225089E+04
   1 F= -.22508884E+04 E0= -.22508546E+04  d E =-.675563E-01

       N       E                     dE             d eps       ncg     rms          rms(c)
DAV:   1    -0.225089512979E+04   -0.22509E+04   -0.12371E+00  5800   0.201E+00    0.629E-01
DAV:   2    -0.225088665628E+04    0.84735E-02   -0.46960E-02  7568   0.105E+00    0.393E-01
DAV:   3    -0.225088789180E+04   -0.12355E-02   -0.59875E-03  6560   0.304E-01    0.233E-01
DAV:   4    -0.225088836235E+04   -0.47055E-03   -0.12680E-03  6024   0.178E-01    0.934E-02
DAV:   5    -0.225088842507E+04   -0.62716E-04   -0.28795E-04  3728   0.117E-01
   1 F= -.22508884E+04 E0= -.22508546E+04  d E =-.675563E-01

  free  energy   TOTEN  =     -2250.88842507 eV
  energy  without entropy=    -2250.82086879  energy(sigma->0) =    -2250.85464693
```

It started from PET-MAD's structure, slightly shaken. In 8 steps F fell by 0.08 eV, E0 ended at −2250.8547 eV, and the largest force ended at 0.022 eV/Å. The relaxation and the second sampling of k took 37 min of wall time on 16 CPU cores.

Its atoms are Na 1 to 3, Zn 4 to 15, Ag 16 to 18, Au 19 to 54, Hg 55 to 57 and Tl 58 to 59. These are the relaxed atoms nearest to the defect, and any others that moved far.

| Atom | From the defect (Å) | Offset x, y, z (Å) | Moved (Å) |
|---|---|---|---|
| Tl59 | 2.21 | −0.08 1.62 1.50 | 0.70 |
| Au20 | 2.76 | −2.41 −1.07 −0.81 | 0.14 |
| Hg57 | 2.77 | 1.66 −1.47 1.66 | 0.16 |
| Hg55 | 2.80 | −1.68 1.66 −1.52 | 0.15 |
| Au53 | 2.81 | 2.40 −1.01 −1.07 | 0.10 |
| Au25 | 2.83 | 0.68 0.58 −2.68 | 0.09 |
| Au45 | 2.91 | −0.75 −2.69 0.83 | 0.03 |
| Au30 | 2.91 | −0.02 −2.21 −1.90 | 0.07 |
| Au27 | 3.16 | 2.78 1.26 0.80 | 0.09 |
| Au28 | 3.20 | −1.04 −0.77 2.93 | 0.07 |
| Au35 | 3.23 | 0.95 2.95 −0.94 | 0.10 |
| Au24 | 3.27 | −2.90 0.90 1.22 | 0.10 |
| Zn9 | 3.87 | 3.04 1.52 −1.85 | 0.09 |
| Zn5 | 4.02 | −3.18 −1.86 1.62 | 0.05 |

E_defect − E_perfect = −2250.8547 − (−2255.0725) = 4.218 eV.

With the second sampling of k the same atoms gave this.

```
   1 F= -.22509439E+04 E0= -.22509129E+04  d E =-.619632E-01
```

There the difference is −2250.9129 − (−2255.0992) = 4.186 eV, which is the one used, as that mesh is denser. The error bar is √(0.032² + 0.000²), which is rounded to 0.03 eV.

Against the pure elements, E_f = 4.186 + (−3.274) = 0.91 ± 0.03 eV. It becomes 0.91 + (−0.90) = 0.02 eV when fixed by the rival phases.

#### The Na interstitial, from void 6

##### Charge 0

VASP printed this energy after each step of the relaxation, in eV, and then these last iterations.

```
   1 F= -.22561793E+04 E0= -.22561527E+04  d E =-.531250E-01
   1 F= -.22563247E+04 E0= -.22562985E+04  d E =-.225632E+04
   2 F= -.22564046E+04 E0= -.22563788E+04  d E =-.225640E+04
   3 F= -.22564274E+04 E0= -.22564016E+04  d E =-.225643E+04
   4 F= -.22564312E+04 E0= -.22564054E+04  d E =-.225643E+04
   5 F= -.22564542E+04 E0= -.22564283E+04  d E =-.225645E+04
   6 F= -.22564618E+04 E0= -.22564355E+04  d E =-.225646E+04
   7 F= -.22564676E+04 E0= -.22564411E+04  d E =-.225647E+04
   8 F= -.22564709E+04 E0= -.22564440E+04  d E =-.225647E+04
   9 F= -.22564747E+04 E0= -.22564479E+04  d E =-.225647E+04
  10 F= -.22564761E+04 E0= -.22564492E+04  d E =-.225648E+04
   1 F= -.22564774E+04 E0= -.22564504E+04  d E =-.539822E-01

       N       E                     dE             d eps       ncg     rms          rms(c)
DAV:   1    -0.225648616498E+04   -0.22565E+04   -0.79833E+00  5888   0.469E+00    0.132E+00
DAV:   2    -0.225646628240E+04    0.19883E-01   -0.18620E-01  6488   0.151E+00    0.848E-01
DAV:   3    -0.225647435878E+04   -0.80764E-02   -0.25772E-02  7648   0.737E-01    0.496E-01
DAV:   4    -0.225647698839E+04   -0.26296E-02   -0.64036E-03  7496   0.523E-01    0.168E-01
DAV:   5    -0.225647733001E+04   -0.34162E-03   -0.18998E-03  5944   0.265E-01    0.607E-02
DAV:   6    -0.225647736397E+04   -0.33953E-04   -0.59768E-04  3984   0.111E-01
   1 F= -.22564774E+04 E0= -.22564504E+04  d E =-.539822E-01

  free  energy   TOTEN  =     -2256.47736397 eV
  energy  without entropy=    -2256.42338179  energy(sigma->0) =    -2256.45037288
```

It started from PET-MAD's structure, slightly shaken. In 12 steps F fell by 0.30 eV, E0 ended at −2256.4504 eV, and the largest force ended at 0.028 eV/Å. The relaxation and the second sampling of k took 36 min of wall time on 16 CPU cores.

Its atoms are Na 1 to 5, Zn 6 to 17, Ag 18 to 20, Au 21 to 56, Hg 57 to 59 and Tl 60 to 61. These are the relaxed atoms nearest to the defect, and any others that moved far.

| Atom | From the defect (Å) | Offset x, y, z (Å) | Moved (Å) |
|---|---|---|---|
| Na5 (the defect's) | 0.00 | 0.00 0.00 0.00 |  |
| Au31 | 2.56 | 0.53 2.44 −0.59 | 1.14 |
| Au28 | 2.57 | −0.63 −2.41 0.66 | 1.03 |
| Au44 | 2.76 | −2.36 0.26 −1.40 | 0.32 |
| Au27 | 2.77 | 2.29 −0.33 1.52 | 0.23 |
| Na1 | 2.79 | 0.30 −0.88 −2.63 | 0.30 |
| Hg57 | 2.85 | −0.31 0.77 2.73 | 0.25 |
| Au21 | 2.95 | 2.62 0.28 −1.33 | 0.31 |
| Au23 | 3.04 | −2.66 −0.37 1.42 | 0.24 |
| Na3 | 3.26 | −2.07 2.40 0.76 | 0.09 |
| Tl60 | 3.31 | 2.02 −2.54 −0.63 | 0.12 |
| Zn13 | 3.61 | 2.73 2.26 0.73 | 0.15 |
| Zn14 | 3.67 | −2.77 −2.31 −0.69 | 0.23 |
| Au36 | 3.81 | 1.00 1.79 −3.22 | 0.13 |
| Au41 | 3.89 | 0.44 3.31 2.00 | 0.54 |
| Au50 | 3.92 | −0.64 −3.36 −1.93 | 0.65 |
| Au30 | 4.66 | −2.56 −2.01 −3.33 | 0.32 |
| Zn15 | 5.02 | 1.25 4.73 −1.14 | 0.92 |
| Zn16 | 5.03 | −0.96 −4.78 1.23 | 0.78 |
| Zn8 | 5.23 | −4.70 −0.72 −2.19 | 0.30 |

These pairs are much closer than any of their kind in the perfect crystal: Na–Na at 2.79 Å and Na–Na at 3.26 Å.

E_defect − E_perfect = −2256.4504 − (−2255.0725) = −1.378 eV.

With the second sampling of k the same atoms gave this.

```
   1 F= -.22564356E+04 E0= -.22564003E+04  d E =-.706093E-01
```

There the difference is −2256.4003 − (−2255.0992) = −1.301 eV, which is the one used, as that mesh is denser. The error bar is √(0.077² + 0.001²), which is rounded to 0.08 eV.

Against the pure elements, E_f = −1.301 − (−3.274) = 1.97 ± 0.08 eV. It becomes 1.97 − (−0.90) = 2.87 eV when fixed by the rival phases.

#### The Na-on-Tl antisite, on site Tl1

##### Charge 0

VASP printed this energy after each step of the relaxation, in eV, and then these last iterations.

```
   1 F= -.22063164E+04 E0= -.22062810E+04  d E =-.709330E-01
   1 F= -.22063451E+04 E0= -.22063097E+04  d E =-.220635E+04
   2 F= -.22063625E+04 E0= -.22063272E+04  d E =-.220636E+04
   3 F= -.22063652E+04 E0= -.22063300E+04  d E =-.220637E+04
   4 F= -.22063573E+04 E0= -.22063226E+04  d E =-.220636E+04
   5 F= -.22063670E+04 E0= -.22063320E+04  d E =-.220637E+04
   6 F= -.22063676E+04 E0= -.22063325E+04  d E =-.220637E+04
   7 F= -.22063684E+04 E0= -.22063334E+04  d E =-.220637E+04
   8 F= -.22063689E+04 E0= -.22063341E+04  d E =-.220637E+04
   9 F= -.22063697E+04 E0= -.22063348E+04  d E =-.220637E+04
   1 F= -.22063700E+04 E0= -.22063350E+04  d E =-.698375E-01

       N       E                     dE             d eps       ncg     rms          rms(c)
DAV:   1    -0.220637588053E+04   -0.22064E+04   -0.13663E+00  5880   0.208E+00    0.605E-01
DAV:   2    -0.220636805191E+04    0.78286E-02   -0.49639E-02  7472   0.105E+00    0.370E-01
DAV:   3    -0.220636941274E+04   -0.13608E-02   -0.66850E-03  6632   0.310E-01    0.218E-01
DAV:   4    -0.220636987475E+04   -0.46200E-03   -0.12375E-03  6000   0.236E-01    0.938E-02
DAV:   5    -0.220636995202E+04   -0.77272E-04   -0.33660E-04  3888   0.125E-01
   1 F= -.22063700E+04 E0= -.22063350E+04  d E =-.698375E-01

  free  energy   TOTEN  =     -2206.36995202 eV
  energy  without entropy=    -2206.30011447  energy(sigma->0) =    -2206.33503325
```

It started from PET-MAD's structure, slightly shaken. In 11 steps F fell by 0.05 eV, E0 ended at −2206.3350 eV, and the largest force ended at 0.014 eV/Å. The relaxation and the second sampling of k took 30 min of wall time on 16 CPU cores.

Its atoms are Na 1 to 5, Zn 6 to 17, Ag 18 to 20, Au 21 to 56, Hg 57 to 59 and Tl 60. These are the relaxed atoms nearest to the defect, and any others that moved far.

| Atom | From the defect (Å) | Offset x, y, z (Å) | Moved (Å) |
|---|---|---|---|
| Na5 (the defect's) | 0.00 | 0.00 0.00 0.00 | 0.03 |
| Na4 | 2.87 | 0.10 −2.04 −2.01 | 0.02 |
| Au24 | 2.88 | 2.49 1.12 0.90 | 0.04 |
| Au32 | 2.91 | −0.68 −0.48 2.79 | 0.05 |
| Na1 | 2.94 | −1.79 1.65 −1.65 | 0.06 |
| Ag20 | 2.94 | 1.76 −1.61 1.72 | 0.03 |
| Au28 | 2.95 | −2.47 1.16 1.14 | 0.06 |
| Au21 | 2.96 | 0.74 2.75 −0.80 | 0.03 |
| Au27 | 3.02 | 0.02 2.31 1.95 | 0.09 |
| Au54 | 3.06 | −0.89 −2.79 0.89 | 0.04 |
| Au50 | 3.06 | −2.69 −1.20 −0.83 | 0.03 |
| Au53 | 3.12 | 2.77 −0.85 −1.16 | 0.04 |
| Au25 | 3.12 | 0.94 0.78 −2.87 | 0.03 |
| Zn16 | 3.76 | −3.00 −1.38 1.80 | 0.04 |

These pairs are much closer than any of their kind in the perfect crystal: Na–Na at 2.87 Å and Na–Na at 2.94 Å.

E_defect − E_perfect = −2206.3350 − (−2255.0725) = 48.737 eV.

With the second sampling of k the same atoms gave this.

```
   1 F= -.22063914E+04 E0= -.22063569E+04  d E =-.690628E-01
```

There the difference is −2206.3569 − (−2255.0992) = 48.742 eV, which is the one used, as that mesh is denser. The error bar is √(0.005² + 0.000²), which is rounded to 0.01 eV.

Against the pure elements, E_f = 48.742 − (−3.274) + (−52.817) = −0.80 ± 0.01 eV. It becomes −0.80 − (−0.90) + (0.04) = 0.13 eV when fixed by the rival phases.

#### The Na-on-Zn antisite, on site Zn3

##### Charge 0

VASP printed this energy after each step of the relaxation, in eV, and then these last iterations.

```
   1 F= -.22496306E+04 E0= -.22495928E+04  d E =-.757462E-01
   1 F= -.22496592E+04 E0= -.22496215E+04  d E =-.224966E+04
   2 F= -.22496773E+04 E0= -.22496399E+04  d E =-.224968E+04
   3 F= -.22496801E+04 E0= -.22496427E+04  d E =-.224968E+04
   4 F= -.22496791E+04 E0= -.22496419E+04  d E =-.224968E+04
   5 F= -.22496842E+04 E0= -.22496469E+04  d E =-.224968E+04
   6 F= -.22496848E+04 E0= -.22496475E+04  d E =-.224968E+04
   1 F= -.22496847E+04 E0= -.22496473E+04  d E =-.747142E-01

       N       E                     dE             d eps       ncg     rms          rms(c)
DAV:   1    -0.224969102806E+04   -0.22497E+04   -0.19637E+00  5824   0.246E+00    0.777E-01
DAV:   2    -0.224968179251E+04    0.92355E-02   -0.63384E-02  7848   0.116E+00    0.493E-01
DAV:   3    -0.224968382476E+04   -0.20323E-02   -0.77185E-03  6404   0.331E-01    0.291E-01
DAV:   4    -0.224968461397E+04   -0.78921E-03   -0.17597E-03  6312   0.244E-01    0.998E-02
DAV:   5    -0.224968469562E+04   -0.81656E-04   -0.40462E-04  3832   0.137E-01
   1 F= -.22496847E+04 E0= -.22496473E+04  d E =-.747142E-01

  free  energy   TOTEN  =     -2249.68469562 eV
  energy  without entropy=    -2249.60998138  energy(sigma->0) =    -2249.64733850
```

It started from PET-MAD's structure, slightly shaken. In 8 steps F fell by 0.05 eV, E0 ended at −2249.6473 eV, and the largest force ended at 0.020 eV/Å. The relaxation and the second sampling of k took 27 min of wall time on 16 CPU cores.

Its atoms are Na 1 to 5, Zn 6 to 16, Ag 17 to 19, Au 20 to 55, Hg 56 to 58 and Tl 59 to 60. These are the relaxed atoms nearest to the defect, and any others that moved far.

| Atom | From the defect (Å) | Offset x, y, z (Å) | Moved (Å) |
|---|---|---|---|
| Na5 (the defect's) | 0.00 | 0.00 0.00 0.00 | 0.08 |
| Au25 | 2.80 | 0.16 0.28 −2.78 | 0.19 |
| Au20 | 2.80 | −2.51 0.91 0.84 | 0.08 |
| Au29 | 2.82 | 2.17 −1.57 −0.87 | 0.19 |
| Au23 | 2.82 | −0.64 −0.79 2.63 | 0.07 |
| Au43 | 2.82 | 2.34 1.01 1.21 | 0.14 |
| Au24 | 2.85 | −2.31 −1.07 −1.30 | 0.13 |
| Au39 | 2.87 | 0.43 2.76 −0.67 | 0.17 |
| Au52 | 2.89 | −0.33 −2.82 0.54 | 0.09 |
| Zn13 | 2.97 | 1.78 −1.57 1.78 | 0.02 |
| Au33 | 2.97 | −0.20 2.09 2.11 | 0.06 |
| Zn6 | 2.97 | −1.84 1.70 −1.61 | 0.04 |
| Zn7 | 3.17 | −0.09 −2.37 −2.09 | 0.18 |
| Tl60 | 3.47 | 2.74 1.31 −1.67 | 0.18 |

These pairs are much closer than any of their kind in the perfect crystal: Na–Zn at 2.97 Å and Zn–Na at 2.97 Å.

E_defect − E_perfect = −2249.6473 − (−2255.0725) = 5.425 eV.

With the second sampling of k the same atoms gave this.

```
   1 F= -.22497588E+04 E0= -.22497269E+04  d E =-.638658E-01
```

There the difference is −2249.7269 − (−2255.0992) = 5.372 eV, which is the one used, as that mesh is denser. The error bar is √(0.053² + 0.001²), which is rounded to 0.05 eV.

Against the pure elements, E_f = 5.372 − (−3.274) + (−8.558) = 0.09 ± 0.05 eV. It becomes 0.09 − (−0.90) + (−0.34) = 0.65 eV when fixed by the rival phases.

#### The Na-on-Ag antisite, on site Ag3

##### Charge 0

VASP printed this energy after each step of the relaxation, in eV, and then these last iterations.

```
   1 F= -.22379046E+04 E0= -.22378692E+04  d E =-.707990E-01
   1 F= -.22379334E+04 E0= -.22378979E+04  d E =-.223793E+04
   2 F= -.22379474E+04 E0= -.22379121E+04  d E =-.223795E+04
   3 F= -.22379489E+04 E0= -.22379136E+04  d E =-.223795E+04
   4 F= -.22379481E+04 E0= -.22379131E+04  d E =-.223795E+04
   5 F= -.22379506E+04 E0= -.22379155E+04  d E =-.223795E+04
   1 F= -.22379508E+04 E0= -.22379157E+04  d E =-.703652E-01

       N       E                     dE             d eps       ncg     rms          rms(c)
DAV:   1    -0.223796682635E+04   -0.22380E+04   -0.25588E+00  5836   0.283E+00    0.867E-01
DAV:   2    -0.223794683592E+04    0.19990E-01   -0.11428E-01  7420   0.148E+00    0.522E-01
DAV:   3    -0.223794968799E+04   -0.28521E-02   -0.14529E-02  6416   0.386E-01    0.303E-01
DAV:   4    -0.223795064257E+04   -0.95457E-03   -0.25116E-03  7400   0.311E-01    0.137E-01
DAV:   5    -0.223795080718E+04   -0.16461E-03   -0.54674E-04  4392   0.167E-01    0.425E-02
DAV:   6    -0.223795084368E+04   -0.36502E-04   -0.22584E-04  3160   0.591E-02
   1 F= -.22379508E+04 E0= -.22379157E+04  d E =-.703652E-01

  free  energy   TOTEN  =     -2237.95084368 eV
  energy  without entropy=    -2237.88047848  energy(sigma->0) =    -2237.91566108
```

It started from PET-MAD's structure, slightly shaken. In 7 steps F fell by 0.05 eV, E0 ended at −2237.9157 eV, and the largest force ended at 0.017 eV/Å. The relaxation and the second sampling of k took 25 min of wall time on 16 CPU cores.

Its atoms are Na 1 to 5, Zn 6 to 17, Ag 18 to 19, Au 20 to 55, Hg 56 to 58 and Tl 59 to 60. These are the relaxed atoms nearest to the defect, and any others that moved far.

| Atom | From the defect (Å) | Offset x, y, z (Å) | Moved (Å) |
|---|---|---|---|
| Na5 (the defect's) | 0.00 | 0.00 0.00 0.00 | 0.04 |
| Au44 | 2.84 | 2.48 1.10 0.84 | 0.04 |
| Hg57 | 2.85 | 0.09 −2.02 −2.01 | 0.02 |
| Au51 | 2.87 | −0.68 −0.49 2.75 | 0.03 |
| Ag19 | 2.90 | 1.75 −1.60 1.67 | 0.03 |
| Au31 | 2.95 | −2.47 1.16 1.11 | 0.02 |
| Au23 | 2.97 | 0.76 2.75 −0.83 | 0.01 |
| Tl59 | 2.99 | −1.81 1.63 −1.73 | 0.01 |
| Au54 | 3.01 | 0.00 2.33 1.91 | 0.01 |
| Au37 | 3.03 | −0.87 −2.78 0.83 | 0.01 |
| Au53 | 3.07 | −2.70 −1.20 −0.85 | 0.01 |
| Au48 | 3.08 | 2.71 −0.90 −1.16 | 0.01 |
| Au52 | 3.17 | 1.01 0.75 −2.91 | 0.01 |
| Zn10 | 3.76 | −3.01 −1.36 1.79 | 0.02 |

E_defect − E_perfect = −2237.9157 − (−2255.0725) = 17.157 eV.

With the second sampling of k the same atoms gave this.

```
   1 F= -.22379562E+04 E0= -.22379270E+04  d E =-.583039E-01
```

There the difference is −2237.9270 − (−2255.0992) = 17.172 eV, which is the one used, as that mesh is denser. The error bar is √(0.015² + 0.000²), which is rounded to 0.02 eV.

Against the pure elements, E_f = 17.172 − (−3.274) + (−21.045) = −0.60 ± 0.02 eV. It becomes −0.60 − (−0.90) + (−0.09) = 0.21 eV when fixed by the rival phases.

#### The Na-on-Hg antisite, on site Hg1

##### Charge 0

VASP printed this energy after each step of the relaxation, in eV, and then these last iterations.

```
   1 F= -.22099400E+04 E0= -.22099028E+04  d E =-.744377E-01
   1 F= -.22099710E+04 E0= -.22099339E+04  d E =-.220997E+04
   2 F= -.22099918E+04 E0= -.22099549E+04  d E =-.220999E+04
   3 F= -.22099949E+04 E0= -.22099581E+04  d E =-.220999E+04
   4 F= -.22099858E+04 E0= -.22099497E+04  d E =-.220999E+04
   5 F= -.22099983E+04 E0= -.22099618E+04  d E =-.221000E+04
   6 F= -.22099990E+04 E0= -.22099624E+04  d E =-.221000E+04
   1 F= -.22099993E+04 E0= -.22099627E+04  d E =-.730795E-01

       N       E                     dE             d eps       ncg     rms          rms(c)
DAV:   1    -0.221001209598E+04   -0.22100E+04   -0.31718E+00  5848   0.305E+00    0.934E-01
DAV:   2    -0.220999448428E+04    0.17612E-01   -0.10070E-01  5968   0.115E+00    0.578E-01
DAV:   3    -0.220999779330E+04   -0.33090E-02   -0.15684E-02  6576   0.432E-01    0.349E-01
DAV:   4    -0.220999901758E+04   -0.12243E-02   -0.33971E-03  6892   0.311E-01    0.162E-01
DAV:   5    -0.220999922996E+04   -0.21239E-03   -0.76222E-04  4888   0.206E-01    0.508E-02
DAV:   6    -0.220999927052E+04   -0.40555E-04   -0.29890E-04  3660   0.799E-02
   1 F= -.22099993E+04 E0= -.22099627E+04  d E =-.730795E-01

  free  energy   TOTEN  =     -2209.99927052 eV
  energy  without entropy=    -2209.92619105  energy(sigma->0) =    -2209.96273078
```

It started from PET-MAD's structure, slightly shaken. In 8 steps F fell by 0.06 eV, E0 ended at −2209.9627 eV, and the largest force ended at 0.024 eV/Å. The relaxation and the second sampling of k took 52 min of wall time on 16 CPU cores.

Its atoms are Na 1 to 5, Zn 6 to 17, Ag 18 to 20, Au 21 to 56, Hg 57 to 58 and Tl 59 to 60. These are the relaxed atoms nearest to the defect, and any others that moved far.

| Atom | From the defect (Å) | Offset x, y, z (Å) | Moved (Å) |
|---|---|---|---|
| Na5 (the defect's) | 0.00 | 0.00 0.00 0.00 | 0.05 |
| Ag18 | 2.85 | −0.16 2.09 1.93 | 0.01 |
| Na2 | 2.91 | 1.75 −1.70 1.58 | 0.04 |
| Na3 | 2.92 | −1.75 1.60 −1.70 | 0.03 |
| Au23 | 2.93 | −2.53 −1.13 −0.95 | 0.05 |
| Au28 | 2.94 | −0.03 −2.20 −1.96 | 0.10 |
| Au27 | 2.96 | 2.49 −1.10 −1.17 | 0.03 |
| Au31 | 2.99 | 0.71 0.49 −2.87 | 0.03 |
| Au22 | 3.01 | −0.78 −2.81 0.74 | 0.03 |
| Au37 | 3.01 | 2.66 1.19 0.75 | 0.02 |
| Au41 | 3.04 | 0.86 2.78 −0.88 | 0.03 |
| Au42 | 3.05 | −2.71 0.90 1.09 | 0.04 |
| Au26 | 3.07 | −1.04 −0.78 2.78 | 0.00 |
| Zn13 | 3.79 | 2.98 1.41 −1.87 | 0.05 |

These pairs are much closer than any of their kind in the perfect crystal: Na–Na at 2.91 Å and Na–Na at 2.92 Å.

E_defect − E_perfect = −2209.9627 − (−2255.0725) = 45.110 eV.

With the second sampling of k the same atoms gave this.

```
   1 F= -.22100129E+04 E0= -.22099829E+04  d E =-.599979E-01
```

There the difference is −2209.9829 − (−2255.0992) = 45.116 eV, which is the one used, as that mesh is denser. The error bar is √(0.007² + 0.000²), which is rounded to 0.01 eV.

Against the pure elements, E_f = 45.116 − (−3.274) + (−49.055) = −0.66 ± 0.01 eV. It becomes −0.66 − (−0.90) + (−0.01) = 0.22 eV when fixed by the rival phases.

#### The Tl vacancy, on site Tl1

##### Charge 0

VASP printed this energy after each step of the relaxation, in eV, and then these last iterations.

```
   1 F= -.22019594E+04 E0= -.22019240E+04  d E =-.707716E-01
   1 F= -.22020074E+04 E0= -.22019723E+04  d E =-.220201E+04
   2 F= -.22020409E+04 E0= -.22020062E+04  d E =-.220204E+04
   3 F= -.22020466E+04 E0= -.22020121E+04  d E =-.220205E+04
   4 F= -.22020515E+04 E0= -.22020170E+04  d E =-.220205E+04
   5 F= -.22020537E+04 E0= -.22020193E+04  d E =-.220205E+04
   6 F= -.22020553E+04 E0= -.22020208E+04  d E =-.220206E+04
   7 F= -.22020561E+04 E0= -.22020215E+04  d E =-.220206E+04
   1 F= -.22020567E+04 E0= -.22020221E+04  d E =-.692328E-01

       N       E                     dE             d eps       ncg     rms          rms(c)
DAV:   1    -0.220207255137E+04   -0.22021E+04   -0.37754E+00  5700   0.356E+00    0.996E-01
DAV:   2    -0.220205144754E+04    0.21104E-01   -0.14062E-01  7772   0.179E+00    0.617E-01
DAV:   3    -0.220205517489E+04   -0.37274E-02   -0.16697E-02  6344   0.488E-01    0.356E-01
DAV:   4    -0.220205650777E+04   -0.13329E-02   -0.28421E-03  7208   0.301E-01    0.138E-01
DAV:   5    -0.220205668319E+04   -0.17542E-03   -0.64554E-04  4192   0.159E-01    0.435E-02
DAV:   6    -0.220205669644E+04   -0.13255E-04   -0.23719E-04  3392   0.835E-02
   1 F= -.22020567E+04 E0= -.22020221E+04  d E =-.692328E-01

  free  energy   TOTEN  =     -2202.05669644 eV
  energy  without entropy=    -2201.98746366  energy(sigma->0) =    -2202.02208005
```

It started from PET-MAD's structure, slightly shaken. In 9 steps F fell by 0.10 eV, E0 ended at −2202.0221 eV, and the largest force ended at 0.031 eV/Å. The relaxation and the second sampling of k took 57 min of wall time on 16 CPU cores.

Its atoms are Na 1 to 4, Zn 5 to 16, Ag 17 to 19, Au 20 to 55, Hg 56 to 58 and Tl 59. These are the relaxed atoms nearest to the defect, and any others that moved far.

| Atom | From the defect (Å) | Offset x, y, z (Å) | Moved (Å) |
|---|---|---|---|
| Na4 | 2.31 | 0.08 −1.67 −1.60 | 0.59 |
| Na1 | 2.64 | −1.59 1.48 −1.51 | 0.33 |
| Au23 | 2.68 | 2.35 1.02 0.79 | 0.25 |
| Au31 | 2.75 | −0.65 −0.48 2.63 | 0.20 |
| Ag19 | 2.88 | 1.72 −1.64 1.62 | 0.11 |
| Au26 | 2.91 | 0.02 2.24 1.86 | 0.19 |
| Au27 | 2.95 | −2.48 1.11 1.14 | 0.10 |
| Au20 | 3.00 | 0.82 2.76 −0.86 | 0.07 |
| Au49 | 3.14 | −2.78 −1.23 −0.77 | 0.12 |
| Au53 | 3.14 | −0.94 −2.84 0.95 | 0.07 |
| Au24 | 3.23 | 1.05 0.83 −2.94 | 0.09 |
| Au52 | 3.23 | 2.87 −0.86 −1.21 | 0.06 |
| Zn15 | 3.83 | −3.04 −1.40 1.86 | 0.07 |
| Zn7 | 4.04 | 3.19 1.87 −1.61 | 0.04 |

E_defect − E_perfect = −2202.0221 − (−2255.0725) = 53.050 eV.

With the second sampling of k the same atoms gave this.

```
   1 F= -.22021053E+04 E0= -.22020667E+04  d E =-.772994E-01
```

There the difference is −2202.0667 − (−2255.0992) = 53.033 eV, which is the one used, as that mesh is denser. The error bar is √(0.018² + 0.000²), which is rounded to 0.02 eV.

Against the pure elements, E_f = 53.033 + (−52.817) = 0.22 ± 0.02 eV. It becomes 0.22 + (0.04) = 0.25 eV when fixed by the rival phases.

#### The Tl interstitial, from void 7

##### Charge 0

VASP printed this energy after each step of the relaxation, in eV, and then these last iterations.

```
   1 F= -.23049298E+04 E0= -.23049023E+04  d E =-.548684E-01
   1 F= -.23051291E+04 E0= -.23051016E+04  d E =-.230513E+04
   2 F= -.23052214E+04 E0= -.23051934E+04  d E =-.230522E+04
   3 F= -.23052571E+04 E0= -.23052284E+04  d E =-.230526E+04
   4 F= -.23052761E+04 E0= -.23052470E+04  d E =-.230528E+04
   5 F= -.23052937E+04 E0= -.23052641E+04  d E =-.230529E+04
   6 F= -.23053022E+04 E0= -.23052726E+04  d E =-.230530E+04
   7 F= -.23053111E+04 E0= -.23052819E+04  d E =-.230531E+04
   8 F= -.23053151E+04 E0= -.23052861E+04  d E =-.230532E+04
   9 F= -.23053173E+04 E0= -.23052884E+04  d E =-.230532E+04
  10 F= -.23053197E+04 E0= -.23052907E+04  d E =-.230532E+04
  11 F= -.23053213E+04 E0= -.23052922E+04  d E =-.230532E+04
  12 F= -.23053224E+04 E0= -.23052933E+04  d E =-.230532E+04
  13 F= -.23053208E+04 E0= -.23052916E+04  d E =-.230532E+04
  14 F= -.23053247E+04 E0= -.23052955E+04  d E =-.230532E+04
  15 F= -.23053256E+04 E0= -.23052964E+04  d E =-.230533E+04
   1 F= -.23053256E+04 E0= -.23052964E+04  d E =-.585204E-01

       N       E                     dE             d eps       ncg     rms          rms(c)
DAV:   1    -0.230535244423E+04   -0.23054E+04   -0.19114E+01  5952   0.725E+00    0.228E+00
DAV:   2    -0.230530100114E+04    0.51443E-01   -0.43037E-01  7640   0.256E+00    0.148E+00
DAV:   3    -0.230531840361E+04   -0.17402E-01   -0.52960E-02  7576   0.105E+00    0.828E-01
DAV:   4    -0.230532508459E+04   -0.66810E-02   -0.15784E-02  7696   0.706E-01    0.244E-01
DAV:   5    -0.230532557466E+04   -0.49008E-03   -0.31872E-03  6464   0.349E-01    0.804E-02
DAV:   6    -0.230532561046E+04   -0.35802E-04   -0.97804E-04  4528   0.147E-01
   1 F= -.23053256E+04 E0= -.23052964E+04  d E =-.585204E-01

  free  energy   TOTEN  =     -2305.32561046 eV
  energy  without entropy=    -2305.26709001  energy(sigma->0) =    -2305.29635024
```

It started from PET-MAD's structure, slightly shaken. In 17 steps F fell by 0.40 eV, E0 ended at −2305.2964 eV, and the largest force ended at 0.044 eV/Å. The relaxation and the second sampling of k took 72 min of wall time on 16 CPU cores.

Its atoms are Na 1 to 4, Zn 5 to 16, Ag 17 to 19, Au 20 to 55, Hg 56 to 58 and Tl 59 to 61. These are the relaxed atoms nearest to the defect, and any others that moved far.

| Atom | From the defect (Å) | Offset x, y, z (Å) | Moved (Å) |
|---|---|---|---|
| Tl61 (the defect's) | 0.00 | 0.00 0.00 0.00 |  |
| Au51 | 2.66 | −0.56 −2.49 0.74 | 1.24 |
| Au54 | 2.66 | 0.52 2.55 −0.54 | 1.06 |
| Au31 | 2.74 | −2.38 0.45 −1.28 | 0.27 |
| Au50 | 2.78 | 2.26 −0.18 1.61 | 0.29 |
| Ag19 | 2.83 | 0.40 −0.76 −2.70 | 0.44 |
| Hg58 | 2.98 | −0.37 0.91 2.82 | 0.35 |
| Au44 | 3.02 | 2.66 0.39 −1.36 | 0.15 |
| Ag18 | 3.14 | 2.02 −2.33 −0.60 | 0.08 |
| Au46 | 3.16 | −2.76 −0.21 1.52 | 0.19 |
| Na2 | 3.35 | −2.06 2.54 0.76 | 0.11 |
| Zn9 | 3.57 | −2.78 −2.16 −0.56 | 0.13 |
| Zn8 | 3.70 | 2.70 2.39 0.81 | 0.19 |
| Au37 | 3.74 | −0.45 −3.21 −1.87 | 0.59 |
| Au28 | 4.03 | 0.58 3.38 2.11 | 0.69 |
| Au24 | 4.75 | 2.49 2.02 3.51 | 0.34 |
| Zn11 | 5.08 | −1.27 −4.75 1.28 | 0.99 |
| Zn10 | 5.10 | 0.97 4.88 −1.11 | 0.80 |
| Hg57 | 5.39 | 0.54 −2.95 −4.48 | 0.30 |

These pairs are much closer than any of their kind in the perfect crystal: Hg–Tl at 2.98 Å.

E_defect − E_perfect = −2305.2964 − (−2255.0725) = −50.224 eV.

With the second sampling of k the same atoms gave this.

```
   1 F= -.23052336E+04 E0= -.23051994E+04  d E =-.682752E-01
```

There the difference is −2305.1994 − (−2255.0992) = −50.100 eV, which is the one used, as that mesh is denser. The error bar is √(0.124² + 0.001²), which is rounded to 0.13 eV.

Against the pure elements, E_f = −50.100 − (−52.817) = 2.72 ± 0.13 eV. It becomes 2.72 − (0.04) = 2.68 eV when fixed by the rival phases.

#### The Tl-on-Na antisite, on site Na3

##### Charge 0

VASP printed this energy after each step of the relaxation, in eV, and then these last iterations.

```
   1 F= -.23034298E+04 E0= -.23034015E+04  d E =-.565239E-01
   1 F= -.23034572E+04 E0= -.23034293E+04  d E =-.230346E+04
   2 F= -.23034716E+04 E0= -.23034441E+04  d E =-.230347E+04
   3 F= -.23034742E+04 E0= -.23034467E+04  d E =-.230347E+04
   4 F= -.23034729E+04 E0= -.23034456E+04  d E =-.230347E+04
   5 F= -.23034761E+04 E0= -.23034486E+04  d E =-.230348E+04
   6 F= -.23034765E+04 E0= -.23034490E+04  d E =-.230348E+04
   1 F= -.23034767E+04 E0= -.23034491E+04  d E =-.551487E-01

       N       E                     dE             d eps       ncg     rms          rms(c)
DAV:   1    -0.230347945701E+04   -0.23035E+04   -0.60596E-01  6040   0.130E+00    0.430E-01
DAV:   2    -0.230347588636E+04    0.35706E-02   -0.20455E-02  7128   0.619E-01    0.274E-01
DAV:   3    -0.230347643361E+04   -0.54724E-03   -0.30289E-03  7240   0.226E-01    0.166E-01
DAV:   4    -0.230347663122E+04   -0.19761E-03   -0.61767E-04  4536   0.172E-01    0.651E-02
DAV:   5    -0.230347666410E+04   -0.32887E-04   -0.24563E-04  3520   0.980E-02
   1 F= -.23034767E+04 E0= -.23034491E+04  d E =-.551487E-01

  free  energy   TOTEN  =     -2303.47666410 eV
  energy  without entropy=    -2303.42151537  energy(sigma->0) =    -2303.44908974
```

It started from PET-MAD's structure, slightly shaken. In 8 steps F fell by 0.05 eV, E0 ended at −2303.4491 eV, and the largest force ended at 0.013 eV/Å. The relaxation and the second sampling of k took 42 min of wall time on 16 CPU cores.

Its atoms are Na 1 to 3, Zn 4 to 15, Ag 16 to 18, Au 19 to 54, Hg 55 to 57 and Tl 58 to 60. These are the relaxed atoms nearest to the defect, and any others that moved far.

| Atom | From the defect (Å) | Offset x, y, z (Å) | Moved (Å) |
|---|---|---|---|
| Tl58 (the defect's) | 0.00 | 0.00 0.00 0.00 | 0.05 |
| Ag17 | 2.84 | −0.17 2.04 1.96 | 0.04 |
| Au32 | 2.94 | −2.54 −1.15 −0.96 | 0.02 |
| Au29 | 2.98 | 2.44 −1.23 −1.18 | 0.05 |
| Au37 | 2.98 | 0.66 0.43 −2.87 | 0.05 |
| Au21 | 3.01 | −0.75 −2.81 0.79 | 0.05 |
| Au39 | 3.02 | 2.67 1.17 0.79 | 0.07 |
| Hg55 | 3.06 | 1.82 −1.69 1.79 | 0.12 |
| Au47 | 3.07 | 0.87 2.79 −0.92 | 0.09 |
| Hg56 | 3.08 | −1.83 1.71 −1.78 | 0.12 |
| Au42 | 3.12 | −0.09 −2.37 −2.02 | 0.06 |
| Au40 | 3.12 | −1.03 −0.77 2.85 | 0.06 |
| Au36 | 3.15 | −2.81 0.86 1.14 | 0.06 |
| Zn13 | 3.76 | 2.97 1.35 −1.89 | 0.02 |

These pairs are much closer than any of their kind in the perfect crystal: Tl–Hg at 3.06 Å and Tl–Hg at 3.08 Å.

E_defect − E_perfect = −2303.4491 − (−2255.0725) = −48.377 eV.

With the second sampling of k the same atoms gave this.

```
   1 F= -.23034512E+04 E0= -.23034185E+04  d E =-.654613E-01
```

There the difference is −2303.4185 − (−2255.0992) = −48.319 eV, which is the one used, as that mesh is denser. The error bar is √(0.057² + 0.000²), which is rounded to 0.06 eV.

Against the pure elements, E_f = −48.319 + (−3.274) − (−52.817) = 1.22 ± 0.06 eV. It becomes 1.22 + (−0.90) − (0.04) = 0.29 eV when fixed by the rival phases.

#### The Tl-on-Zn antisite, on site Zn3

##### Charge 0

VASP printed this energy after each step of the relaxation, in eV, and then these last iterations.

```
   1 F= -.22980990E+04 E0= -.22980681E+04  d E =-.619379E-01
   1 F= -.22981311E+04 E0= -.22981004E+04  d E =-.229813E+04
   2 F= -.22981504E+04 E0= -.22981200E+04  d E =-.229815E+04
   3 F= -.22981540E+04 E0= -.22981237E+04  d E =-.229815E+04
   4 F= -.22981413E+04 E0= -.22981116E+04  d E =-.229814E+04
   5 F= -.22981577E+04 E0= -.22981276E+04  d E =-.229816E+04
   6 F= -.22981582E+04 E0= -.22981279E+04  d E =-.229816E+04
   7 F= -.22981596E+04 E0= -.22981295E+04  d E =-.229816E+04
   1 F= -.22981600E+04 E0= -.22981299E+04  d E =-.601814E-01

       N       E                     dE             d eps       ncg     rms          rms(c)
DAV:   1    -0.229818511156E+04   -0.22982E+04   -0.92329E+00  5984   0.525E+00    0.159E+00
DAV:   2    -0.229814675713E+04    0.38354E-01   -0.27690E-01  7404   0.220E+00    0.993E-01
DAV:   3    -0.229815639491E+04   -0.96378E-02   -0.32307E-02  6656   0.600E-01    0.575E-01
DAV:   4    -0.229815977529E+04   -0.33804E-02   -0.70342E-03  7416   0.480E-01    0.185E-01
DAV:   5    -0.229815998835E+04   -0.21306E-03   -0.13956E-03  6024   0.265E-01    0.582E-02
DAV:   6    -0.229816000708E+04   -0.18730E-04   -0.45143E-04  3960   0.807E-02
   1 F= -.22981600E+04 E0= -.22981299E+04  d E =-.601814E-01

  free  energy   TOTEN  =     -2298.16000708 eV
  energy  without entropy=    -2298.09982572  energy(sigma->0) =    -2298.12991640
```

It started from PET-MAD's structure, slightly shaken. In 9 steps F fell by 0.06 eV, E0 ended at −2298.1299 eV, and the largest force ended at 0.038 eV/Å. The relaxation and the second sampling of k took 43 min of wall time on 16 CPU cores.

Its atoms are Na 1 to 4, Zn 5 to 15, Ag 16 to 18, Au 19 to 54, Hg 55 to 57 and Tl 58 to 60. These are the relaxed atoms nearest to the defect, and any others that moved far.

| Atom | From the defect (Å) | Offset x, y, z (Å) | Moved (Å) |
|---|---|---|---|
| Tl58 (the defect's) | 0.00 | 0.00 0.00 0.00 | 0.07 |
| Au19 | 2.83 | −2.56 0.89 0.80 | 0.13 |
| Au42 | 2.83 | 2.37 0.98 1.19 | 0.19 |
| Au28 | 2.85 | 2.14 −1.63 −0.95 | 0.18 |
| Au22 | 2.86 | −0.63 −0.89 2.64 | 0.14 |
| Au24 | 2.87 | 0.19 0.19 −2.85 | 0.21 |
| Au38 | 2.88 | 0.44 2.76 −0.71 | 0.23 |
| Au23 | 2.93 | −2.33 −1.18 −1.32 | 0.12 |
| Au51 | 2.97 | −0.38 −2.91 0.50 | 0.10 |
| Au32 | 3.00 | −0.21 2.08 2.15 | 0.03 |
| Zn5 | 3.01 | −1.85 1.67 −1.69 | 0.08 |
| Zn12 | 3.04 | 1.82 −1.67 1.77 | 0.07 |
| Zn6 | 3.34 | −0.13 −2.52 −2.19 | 0.07 |
| Tl60 | 3.55 | 2.80 1.28 −1.77 | 0.09 |

These pairs are much closer than any of their kind in the perfect crystal: Zn–Tl at 3.01 Å, Tl–Zn at 3.04 Å and Tl–Tl at 3.55 Å.

E_defect − E_perfect = −2298.1299 − (−2255.0725) = −43.057 eV.

With the second sampling of k the same atoms gave this.

```
   1 F= -.22981219E+04 E0= -.22980885E+04  d E =-.667361E-01
```

There the difference is −2298.0885 − (−2255.0992) = −42.989 eV, which is the one used, as that mesh is denser. The error bar is √(0.068² + 0.000²), which is rounded to 0.07 eV.

Against the pure elements, E_f = −42.989 − (−52.817) + (−8.558) = 1.27 ± 0.07 eV. It becomes 1.27 − (0.04) + (−0.34) = 0.90 eV when fixed by the rival phases.

#### The Tl-on-Ag antisite, on site Ag2

##### Charge 0

VASP printed this energy after each step of the relaxation, in eV, and then these last iterations.

```
   1 F= -.22865046E+04 E0= -.22864757E+04  d E =-.576628E-01
   1 F= -.22865379E+04 E0= -.22865092E+04  d E =-.228654E+04
   2 F= -.22865509E+04 E0= -.22865223E+04  d E =-.228655E+04
   3 F= -.22865530E+04 E0= -.22865244E+04  d E =-.228655E+04
   4 F= -.22865500E+04 E0= -.22865215E+04  d E =-.228655E+04
   5 F= -.22865550E+04 E0= -.22865264E+04  d E =-.228655E+04
   1 F= -.22865554E+04 E0= -.22865269E+04  d E =-.570829E-01

       N       E                     dE             d eps       ncg     rms          rms(c)
DAV:   1    -0.228657459031E+04   -0.22866E+04   -0.32634E+00  5844   0.312E+00    0.101E+00
DAV:   2    -0.228655014624E+04    0.24444E-01   -0.13312E-01  6468   0.145E+00    0.606E-01
DAV:   3    -0.228655382992E+04   -0.36837E-02   -0.18298E-02  6568   0.459E-01    0.363E-01
DAV:   4    -0.228655512507E+04   -0.12952E-02   -0.37680E-03  7664   0.361E-01    0.167E-01
DAV:   5    -0.228655533992E+04   -0.21484E-03   -0.81053E-04  4488   0.222E-01    0.512E-02
DAV:   6    -0.228655539419E+04   -0.54273E-04   -0.36983E-04  3784   0.751E-02
   1 F= -.22865554E+04 E0= -.22865269E+04  d E =-.570829E-01

  free  energy   TOTEN  =     -2286.55539419 eV
  energy  without entropy=    -2286.49831130  energy(sigma->0) =    -2286.52685275
```

It started from PET-MAD's structure, slightly shaken. In 7 steps F fell by 0.05 eV, E0 ended at −2286.5269 eV, and the largest force ended at 0.018 eV/Å. The relaxation and the second sampling of k took 25 min of wall time on 16 CPU cores.

Its atoms are Na 1 to 4, Zn 5 to 16, Ag 17 to 18, Au 19 to 54, Hg 55 to 57 and Tl 58 to 60. These are the relaxed atoms nearest to the defect, and any others that moved far.

| Atom | From the defect (Å) | Offset x, y, z (Å) | Moved (Å) |
|---|---|---|---|
| Tl58 (the defect's) | 0.00 | 0.00 0.00 0.00 | 0.04 |
| Na3 | 2.88 | 0.14 −2.07 −2.00 | 0.08 |
| Au46 | 2.92 | 2.53 1.10 0.94 | 0.06 |
| Au50 | 2.93 | −2.43 1.18 1.12 | 0.06 |
| Ag17 | 2.95 | 1.75 −1.61 1.76 | 0.07 |
| Ag18 | 2.96 | −1.78 1.67 −1.67 | 0.06 |
| Au54 | 2.97 | −0.65 −0.45 2.86 | 0.07 |
| Au43 | 2.98 | 0.74 2.76 −0.82 | 0.06 |
| Au36 | 3.04 | −2.67 −1.19 −0.82 | 0.09 |
| Au40 | 3.06 | −0.87 −2.80 0.90 | 0.07 |
| Au49 | 3.10 | 0.08 2.34 2.02 | 0.04 |
| Au47 | 3.14 | 1.03 0.77 −2.86 | 0.09 |
| Au39 | 3.17 | 2.82 −0.86 −1.14 | 0.07 |
| Zn11 | 3.78 | −2.97 −1.38 1.87 | 0.01 |

E_defect − E_perfect = −2286.5269 − (−2255.0725) = −31.454 eV.

With the second sampling of k the same atoms gave this.

```
   1 F= -.22864801E+04 E0= -.22864420E+04  d E =-.762426E-01
```

There the difference is −2286.4420 − (−2255.0992) = −31.343 eV, which is the one used, as that mesh is denser. The error bar is √(0.112² + 0.000²), which is rounded to 0.11 eV.

Against the pure elements, E_f = −31.343 − (−52.817) + (−21.045) = 0.43 ± 0.11 eV. It becomes 0.43 − (0.04) + (−0.09) = 0.30 eV when fixed by the rival phases.

#### The Tl-on-Hg antisite, on site Hg3

##### Charge 0

VASP printed this energy after each step of the relaxation, in eV, and then these last iterations.

```
   1 F= -.22586954E+04 E0= -.22586683E+04  d E =-.542911E-01
   1 F= -.22587164E+04 E0= -.22586894E+04  d E =-.225872E+04
   2 F= -.22587254E+04 E0= -.22586986E+04  d E =-.225873E+04
   3 F= -.22587270E+04 E0= -.22587002E+04  d E =-.225873E+04
   1 F= -.22587273E+04 E0= -.22587005E+04  d E =-.535815E-01
   1 F= -.22587279E+04 E0= -.22587011E+04  d E =-.535874E-01

       N       E                     dE             d eps       ncg     rms          rms(c)
DAV:   1    -0.225873335988E+04   -0.22587E+04   -0.12449E+00  5992   0.187E+00    0.572E-01
DAV:   2    -0.225872627154E+04    0.70883E-02   -0.45955E-02  6820   0.934E-01    0.362E-01
DAV:   3    -0.225872746031E+04   -0.11888E-02   -0.65799E-03  7216   0.345E-01    0.217E-01
DAV:   4    -0.225872786555E+04   -0.40524E-03   -0.14306E-03  6024   0.253E-01    0.998E-02
DAV:   5    -0.225872793874E+04   -0.73185E-04   -0.40777E-04  3880   0.135E-01
   1 F= -.22587279E+04 E0= -.22587011E+04  d E =-.535874E-01

  free  energy   TOTEN  =     -2258.72793874 eV
  energy  without entropy=    -2258.67435132  energy(sigma->0) =    -2258.70114503
```

It started from PET-MAD's structure, slightly shaken. In 6 steps F fell by 0.03 eV, E0 ended at −2258.7011 eV, and the largest force ended at 0.017 eV/Å. The relaxation and the second sampling of k took 21 min of wall time on 16 CPU cores.

Its atoms are Na 1 to 4, Zn 5 to 16, Ag 17 to 19, Au 20 to 55, Hg 56 to 57 and Tl 58 to 60. These are the relaxed atoms nearest to the defect, and any others that moved far.

| Atom | From the defect (Å) | Offset x, y, z (Å) | Moved (Å) |
|---|---|---|---|
| Tl58 (the defect's) | 0.00 | 0.00 0.00 0.00 | 0.01 |
| Na1 | 2.93 | −0.13 2.07 2.06 | 0.04 |
| Au46 | 2.94 | −2.56 −1.13 −0.92 | 0.04 |
| Au50 | 2.95 | 2.47 −1.18 −1.11 | 0.03 |
| Au54 | 2.98 | 0.66 0.50 −2.86 | 0.02 |
| Na2 | 2.98 | −1.80 1.61 −1.75 | 0.05 |
| Na4 | 2.98 | 1.80 −1.66 1.70 | 0.03 |
| Au45 | 2.99 | −0.73 −2.79 0.78 | 0.03 |
| Au24 | 3.09 | 2.70 1.22 0.85 | 0.06 |
| Au51 | 3.09 | −0.01 −2.34 −2.02 | 0.00 |
| Au28 | 3.12 | 0.95 2.85 −0.87 | 0.02 |
| Au29 | 3.16 | −2.81 0.86 1.17 | 0.04 |
| Au49 | 3.19 | −1.03 −0.81 2.90 | 0.03 |
| Zn8 | 3.75 | 2.96 1.36 −1.84 | 0.02 |

E_defect − E_perfect = −2258.7011 − (−2255.0725) = −3.629 eV.

With the second sampling of k the same atoms gave this.

```
   1 F= -.22586817E+04 E0= -.22586480E+04  d E =-.674637E-01
```

There the difference is −2258.6480 − (−2255.0992) = −3.549 eV, which is the one used, as that mesh is denser. The error bar is √(0.080² + 0.000²), which is rounded to 0.08 eV.

Against the pure elements, E_f = −3.549 − (−52.817) + (−49.055) = 0.21 ± 0.08 eV. It becomes 0.21 − (0.04) + (−0.01) = 0.16 eV when fixed by the rival phases.

#### The Zn vacancy, on site Zn5

##### Charge 0

VASP printed this energy after each step of the relaxation, in eV, and then these last iterations.

```
   1 F= -.22455266E+04 E0= -.22454863E+04  d E =-.807608E-01
   1 F= -.22455475E+04 E0= -.22455072E+04  d E =-.224555E+04
   2 F= -.22455607E+04 E0= -.22455208E+04  d E =-.224556E+04
   3 F= -.22455628E+04 E0= -.22455230E+04  d E =-.224556E+04
   4 F= -.22455585E+04 E0= -.22455195E+04  d E =-.224556E+04
   5 F= -.22455644E+04 E0= -.22455251E+04  d E =-.224556E+04
   6 F= -.22455648E+04 E0= -.22455252E+04  d E =-.224556E+04
   1 F= -.22455663E+04 E0= -.22455269E+04  d E =-.787990E-01

       N       E                     dE             d eps       ncg     rms          rms(c)
DAV:   1    -0.224560733439E+04   -0.22456E+04   -0.10993E+01  5700   0.577E+00    0.176E+00
DAV:   2    -0.224554964409E+04    0.57690E-01   -0.35776E-01  6600   0.249E+00    0.109E+00
DAV:   3    -0.224556138460E+04   -0.11741E-01   -0.47195E-02  6400   0.772E-01    0.654E-01
DAV:   4    -0.224556566427E+04   -0.42797E-02   -0.11085E-02  7152   0.585E-01    0.269E-01
DAV:   5    -0.224556618597E+04   -0.52169E-03   -0.23837E-03  6208   0.357E-01    0.794E-02
DAV:   6    -0.224556626431E+04   -0.78339E-04   -0.77132E-04  4320   0.115E-01
   1 F= -.22455663E+04 E0= -.22455269E+04  d E =-.787990E-01

  free  energy   TOTEN  =     -2245.56626431 eV
  energy  without entropy=    -2245.48746534  energy(sigma->0) =    -2245.52686483
```

It started from PET-MAD's structure, slightly shaken. In 8 steps F fell by 0.04 eV, E0 ended at −2245.5269 eV, and the largest force ended at 0.034 eV/Å. The relaxation and the second sampling of k took 34 min of wall time on 16 CPU cores.

Its atoms are Na 1 to 4, Zn 5 to 15, Ag 16 to 18, Au 19 to 54, Hg 55 to 57 and Tl 58 to 59. These are the relaxed atoms nearest to the defect, and any others that moved far.

| Atom | From the defect (Å) | Offset x, y, z (Å) | Moved (Å) |
|---|---|---|---|
| Au31 | 2.49 | −0.64 −0.74 2.29 | 0.15 |
| Au30 | 2.53 | 0.53 2.38 −0.68 | 0.16 |
| Au50 | 2.59 | 2.27 0.83 0.91 | 0.09 |
| Au52 | 2.60 | 0.34 0.17 −2.57 | 0.08 |
| Au46 | 2.64 | −2.40 0.82 0.74 | 0.04 |
| Au39 | 2.71 | −2.12 −1.11 −1.27 | 0.05 |
| Au36 | 2.74 | 2.16 −1.38 −0.97 | 0.03 |
| Au35 | 2.79 | −0.37 −2.74 0.34 | 0.01 |
| Zn10 | 2.90 | 1.73 −1.65 1.64 | 0.06 |
| Au45 | 2.91 | −0.17 2.07 2.04 | 0.02 |
| Zn14 | 2.92 | −1.76 1.58 −1.71 | 0.06 |
| Zn11 | 3.37 | −0.01 −2.49 −2.27 | 0.06 |
| Ag18 | 3.75 | 3.00 1.35 −1.81 | 0.02 |
| Ag16 | 3.97 | −3.19 −1.82 1.49 | 0.03 |

E_defect − E_perfect = −2245.5269 − (−2255.0725) = 9.546 eV.

With the second sampling of k the same atoms gave this.

```
   1 F= -.22456689E+04 E0= -.22456345E+04  d E =-.688025E-01
```

There the difference is −2245.6345 − (−2255.0992) = 9.465 eV, which is the one used, as that mesh is denser. The error bar is √(0.081² + 0.000²), which is rounded to 0.08 eV.

Against the pure elements, E_f = 9.465 + (−8.558) = 0.91 ± 0.08 eV. It becomes 0.91 + (−0.34) = 0.57 eV when fixed by the rival phases.

#### The Zn interstitial, from void 4

##### Charge 0

VASP printed this energy after each step of the relaxation, in eV, and then these last iterations.

```
   1 F= -.22620938E+04 E0= -.22620667E+04  d E =-.543358E-01
   1 F= -.22622337E+04 E0= -.22622069E+04  d E =-.226223E+04
   2 F= -.22622990E+04 E0= -.22622723E+04  d E =-.226230E+04
   3 F= -.22623200E+04 E0= -.22622933E+04  d E =-.226232E+04
   4 F= -.22623333E+04 E0= -.22623064E+04  d E =-.226233E+04
   5 F= -.22623427E+04 E0= -.22623158E+04  d E =-.226234E+04
   6 F= -.22623499E+04 E0= -.22623231E+04  d E =-.226235E+04
   7 F= -.22623533E+04 E0= -.22623265E+04  d E =-.226235E+04
   8 F= -.22623522E+04 E0= -.22623257E+04  d E =-.226235E+04
   9 F= -.22623630E+04 E0= -.22623364E+04  d E =-.226236E+04
  10 F= -.22623660E+04 E0= -.22623394E+04  d E =-.226237E+04
  11 F= -.22623693E+04 E0= -.22623427E+04  d E =-.226237E+04
  12 F= -.22623706E+04 E0= -.22623441E+04  d E =-.226237E+04
  13 F= -.22623701E+04 E0= -.22623437E+04  d E =-.226237E+04
  14 F= -.22623716E+04 E0= -.22623452E+04  d E =-.226237E+04
  15 F= -.22623610E+04 E0= -.22623346E+04  d E =-.226236E+04
  16 F= -.22623721E+04 E0= -.22623457E+04  d E =-.226237E+04
  17 F= -.22623707E+04 E0= -.22623443E+04  d E =-.226237E+04
  18 F= -.22623730E+04 E0= -.22623466E+04  d E =-.226237E+04
   1 F= -.22623723E+04 E0= -.22623459E+04  d E =-.528541E-01

       N       E                     dE             d eps       ncg     rms          rms(c)
DAV:   1    -0.226240518503E+04   -0.22624E+04   -0.11167E+01  5964   0.579E+00    0.169E+00
DAV:   2    -0.226235754350E+04    0.47642E-01   -0.33340E-01  7520   0.262E+00    0.106E+00
DAV:   3    -0.226236776893E+04   -0.10225E-01   -0.43595E-02  7592   0.970E-01    0.617E-01
DAV:   4    -0.226237170144E+04   -0.39325E-02   -0.11875E-02  7820   0.706E-01    0.244E-01
DAV:   5    -0.226237225732E+04   -0.55589E-03   -0.33499E-03  6296   0.374E-01    0.775E-02
DAV:   6    -0.226237233786E+04   -0.80541E-04   -0.10812E-03  4404   0.133E-01
   1 F= -.22623723E+04 E0= -.22623459E+04  d E =-.528541E-01

  free  energy   TOTEN  =     -2262.37233786 eV
  energy  without entropy=    -2262.31948379  energy(sigma->0) =    -2262.34591083
```

It started from PET-MAD's structure, slightly shaken. In 20 steps F fell by 0.28 eV, E0 ended at −2262.3459 eV, and the largest force ended at 0.032 eV/Å. The relaxation and the second sampling of k took 67 min of wall time on 16 CPU cores.

Its atoms are Na 1 to 4, Zn 5 to 17, Ag 18 to 20, Au 21 to 56, Hg 57 to 59 and Tl 60 to 61. These are the relaxed atoms nearest to the defect, and any others that moved far.

| Atom | From the defect (Å) | Offset x, y, z (Å) | Moved (Å) |
|---|---|---|---|
| Zn17 (the defect's) | 0.00 | 0.00 0.00 0.00 |  |
| Au28 | 2.42 | −1.14 −0.67 −2.03 | 1.11 |
| Au27 | 2.47 | 2.28 0.92 −0.17 | 0.52 |
| Au22 | 2.52 | −1.36 −1.07 1.82 | 0.14 |
| Hg57 | 2.58 | −0.60 2.19 1.22 | 0.40 |
| Au32 | 2.59 | 1.19 −2.19 0.72 | 0.13 |
| Au31 | 2.75 | 0.06 2.03 −1.85 | 0.28 |
| Au23 | 2.87 | −2.81 0.58 −0.03 | 0.38 |
| Na2 | 2.88 | 1.22 0.17 2.60 | 0.11 |
| Tl60 | 3.16 | 1.71 −1.57 −2.14 | 0.09 |
| Zn15 | 3.20 | −1.16 −2.96 −0.35 | 0.10 |
| Au55 | 4.06 | 3.66 −0.97 1.45 | 0.12 |
| Au44 | 4.09 | −2.62 1.41 −2.81 | 0.29 |
| Au37 | 4.10 | 2.15 3.04 1.71 | 0.14 |
| Na1 | 4.24 | 0.14 0.04 −4.24 | 0.41 |
| Zn13 | 4.38 | −3.27 −1.87 −2.22 | 0.62 |
| Au50 | 4.50 | −0.94 −3.17 −3.05 | 0.30 |
| Zn10 | 4.89 | 4.55 1.61 0.80 | 0.43 |
| Au53 | 6.03 | 4.27 −2.60 −3.38 | 0.31 |

These pairs are much closer than any of their kind in the perfect crystal: Hg–Zn at 2.58 Å and Na–Zn at 2.88 Å.

E_defect − E_perfect = −2262.3459 − (−2255.0725) = −7.273 eV.

With the second sampling of k the same atoms gave this.

```
   1 F= -.22623099E+04 E0= -.22622751E+04  d E =-.694471E-01
```

There the difference is −2262.2751 − (−2255.0992) = −7.176 eV, which is the one used, as that mesh is denser. The error bar is √(0.097² + 0.002²), which is rounded to 0.10 eV.

Against the pure elements, E_f = −7.176 − (−8.558) = 1.38 ± 0.10 eV. It becomes 1.38 − (−0.34) = 1.72 eV when fixed by the rival phases.

#### The Zn-on-Na antisite, on site Na3

##### Charge 0

VASP printed this energy after each step of the relaxation, in eV, and then these last iterations.

```
   1 F= -.22597331E+04 E0= -.22597053E+04  d E =-.554991E-01
   1 F= -.22597639E+04 E0= -.22597363E+04  d E =-.225976E+04
   2 F= -.22597825E+04 E0= -.22597552E+04  d E =-.225978E+04
   3 F= -.22597864E+04 E0= -.22597591E+04  d E =-.225979E+04
   4 F= -.22597768E+04 E0= -.22597501E+04  d E =-.225978E+04
   5 F= -.22597909E+04 E0= -.22597639E+04  d E =-.225979E+04
   6 F= -.22597909E+04 E0= -.22597637E+04  d E =-.225979E+04
   7 F= -.22597925E+04 E0= -.22597654E+04  d E =-.225979E+04
   1 F= -.22597928E+04 E0= -.22597658E+04  d E =-.539970E-01

       N       E                     dE             d eps       ncg     rms          rms(c)
DAV:   1    -0.225980993685E+04   -0.22598E+04   -0.61669E+00  5888   0.422E+00    0.121E+00
DAV:   2    -0.225978415701E+04    0.25780E-01   -0.16634E-01  7344   0.171E+00    0.773E-01
DAV:   3    -0.225979008111E+04   -0.59241E-02   -0.20171E-02  6424   0.597E-01    0.441E-01
DAV:   4    -0.225979249770E+04   -0.24166E-02   -0.54924E-03  6776   0.329E-01    0.165E-01
DAV:   5    -0.225979278067E+04   -0.28297E-03   -0.98557E-04  5656   0.191E-01    0.529E-02
DAV:   6    -0.225979278535E+04   -0.46768E-05   -0.29855E-04  3744   0.101E-01
   1 F= -.22597928E+04 E0= -.22597658E+04  d E =-.539970E-01

  free  energy   TOTEN  =     -2259.79278535 eV
  energy  without entropy=    -2259.73878836  energy(sigma->0) =    -2259.76578686
```

It started from PET-MAD's structure, slightly shaken. In 9 steps F fell by 0.06 eV, E0 ended at −2259.7658 eV, and the largest force ended at 0.023 eV/Å. The relaxation and the second sampling of k took 38 min of wall time on 16 CPU cores.

Its atoms are Na 1 to 3, Zn 4 to 16, Ag 17 to 19, Au 20 to 55, Hg 56 to 58 and Tl 59 to 60. These are the relaxed atoms nearest to the defect, and any others that moved far.

| Atom | From the defect (Å) | Offset x, y, z (Å) | Moved (Å) |
|---|---|---|---|
| Zn4 (the defect's) | 0.00 | 0.00 0.00 0.00 | 0.14 |
| Au33 | 2.76 | −2.45 −0.96 −0.82 | 0.13 |
| Au38 | 2.77 | 0.60 0.54 −2.65 | 0.09 |
| Ag18 | 2.77 | −0.15 2.02 1.89 | 0.20 |
| Au30 | 2.78 | 2.36 −1.07 −1.01 | 0.07 |
| Au22 | 2.82 | −0.73 −2.58 0.87 | 0.08 |
| Au40 | 2.94 | 2.52 1.22 0.89 | 0.09 |
| Hg56 | 2.96 | 1.75 −1.50 1.85 | 0.05 |
| Au43 | 2.96 | −0.10 −2.26 −1.91 | 0.07 |
| Hg57 | 3.01 | −1.83 1.78 −1.59 | 0.04 |
| Au48 | 3.02 | 0.80 2.81 −0.77 | 0.05 |
| Au41 | 3.11 | −1.00 −0.58 2.88 | 0.04 |
| Au37 | 3.20 | −2.78 0.99 1.22 | 0.02 |
| Zn14 | 3.76 | 2.96 1.47 −1.80 | 0.04 |

These pairs are much closer than any of their kind in the perfect crystal: Zn–Ag at 2.77 Å, Zn–Hg at 2.96 Å and Zn–Hg at 3.01 Å.

E_defect − E_perfect = −2259.7658 − (−2255.0725) = −4.693 eV.

With the second sampling of k the same atoms gave this.

```
   1 F= -.22597675E+04 E0= -.22597324E+04  d E =-.703313E-01
```

There the difference is −2259.7324 − (−2255.0992) = −4.633 eV, which is the one used, as that mesh is denser. The error bar is √(0.060² + 0.000²), which is rounded to 0.06 eV.

Against the pure elements, E_f = −4.633 + (−3.274) − (−8.558) = 0.65 ± 0.06 eV. It becomes 0.65 + (−0.90) − (−0.34) = 0.09 eV when fixed by the rival phases.

#### The Zn-on-Tl antisite, on site Tl1

##### Charge 0

VASP printed this energy after each step of the relaxation, in eV, and then these last iterations.

```
   1 F= -.22111045E+04 E0= -.22110681E+04  d E =-.728677E-01
   1 F= -.22111403E+04 E0= -.22111039E+04  d E =-.221114E+04
   2 F= -.22111641E+04 E0= -.22111278E+04  d E =-.221116E+04
   3 F= -.22111680E+04 E0= -.22111318E+04  d E =-.221117E+04
   4 F= -.22111590E+04 E0= -.22111234E+04  d E =-.221116E+04
   5 F= -.22111726E+04 E0= -.22111367E+04  d E =-.221117E+04
   6 F= -.22111736E+04 E0= -.22111377E+04  d E =-.221117E+04
   1 F= -.22111738E+04 E0= -.22111379E+04  d E =-.717158E-01

       N       E                     dE             d eps       ncg     rms          rms(c)
DAV:   1    -0.221118628356E+04   -0.22112E+04   -0.27725E+00  5828   0.289E+00    0.872E-01
DAV:   2    -0.221116945364E+04    0.16830E-01   -0.10333E-01  6536   0.135E+00    0.528E-01
DAV:   3    -0.221117252841E+04   -0.30748E-02   -0.14915E-02  7024   0.451E-01    0.321E-01
DAV:   4    -0.221117354282E+04   -0.10144E-02   -0.28646E-03  7076   0.366E-01    0.142E-01
DAV:   5    -0.221117372229E+04   -0.17947E-03   -0.78552E-04  4640   0.206E-01    0.444E-02
DAV:   6    -0.221117376258E+04   -0.40282E-04   -0.32679E-04  3808   0.596E-02
   1 F= -.22111738E+04 E0= -.22111379E+04  d E =-.717158E-01

  free  energy   TOTEN  =     -2211.17376258 eV
  energy  without entropy=    -2211.10204677  energy(sigma->0) =    -2211.13790467
```

It started from PET-MAD's structure, slightly shaken. In 8 steps F fell by 0.07 eV, E0 ended at −2211.1379 eV, and the largest force ended at 0.020 eV/Å. The relaxation and the second sampling of k took 28 min of wall time on 16 CPU cores.

Its atoms are Na 1 to 4, Zn 5 to 17, Ag 18 to 20, Au 21 to 56, Hg 57 to 59 and Tl 60. These are the relaxed atoms nearest to the defect, and any others that moved far.

| Atom | From the defect (Å) | Offset x, y, z (Å) | Moved (Å) |
|---|---|---|---|
| Zn17 (the defect's) | 0.00 | 0.00 0.00 0.00 | 0.32 |
| Au32 | 2.68 | −0.63 −0.65 2.52 | 0.04 |
| Au28 | 2.69 | −2.37 0.98 0.81 | 0.11 |
| Au24 | 2.70 | 2.47 0.90 0.60 | 0.11 |
| Au21 | 2.79 | 0.74 2.47 −1.07 | 0.13 |
| Au27 | 2.81 | 0.06 2.21 1.72 | 0.02 |
| Ag20 | 2.84 | 1.75 −1.78 1.37 | 0.10 |
| Na1 | 3.00 | −1.74 1.44 −1.97 | 0.05 |
| Au50 | 3.06 | −2.55 −1.30 −1.08 | 0.15 |
| Na4 | 3.07 | 0.13 −2.14 −2.20 | 0.13 |
| Au54 | 3.08 | −0.83 −2.90 0.60 | 0.11 |
| Au53 | 3.30 | 2.79 −1.04 −1.44 | 0.06 |
| Au25 | 3.32 | 0.98 0.56 −3.13 | 0.06 |
| Zn15 | 3.72 | −3.00 −1.55 1.57 | 0.03 |

These pairs are much closer than any of their kind in the perfect crystal: Ag–Zn at 2.84 Å, Na–Zn at 3.00 Å and Na–Zn at 3.07 Å.

E_defect − E_perfect = −2211.1379 − (−2255.0725) = 43.935 eV.

With the second sampling of k the same atoms gave this.

```
   1 F= -.22112125E+04 E0= -.22111838E+04  d E =-.572626E-01
```

There the difference is −2211.1838 − (−2255.0992) = 43.915 eV, which is the one used, as that mesh is denser. The error bar is √(0.019² + 0.000²), which is rounded to 0.02 eV.

Against the pure elements, E_f = 43.915 + (−52.817) − (−8.558) = −0.34 ± 0.02 eV. It becomes −0.34 + (0.04) − (−0.34) = 0.03 eV when fixed by the rival phases.

#### The Zn-on-Ag antisite, on site Ag2

##### Charge 0

VASP printed this energy after each step of the relaxation, in eV, and then these last iterations.

```
   1 F= -.22427346E+04 E0= -.22427047E+04  d E =-.597235E-01
   1 F= -.22427605E+04 E0= -.22427307E+04  d E =-.224276E+04
   2 F= -.22427757E+04 E0= -.22427460E+04  d E =-.224278E+04
   3 F= -.22427778E+04 E0= -.22427481E+04  d E =-.224278E+04
   4 F= -.22427747E+04 E0= -.22427450E+04  d E =-.224277E+04
   5 F= -.22427798E+04 E0= -.22427502E+04  d E =-.224278E+04
   1 F= -.22427801E+04 E0= -.22427505E+04  d E =-.592920E-01

       N       E                     dE             d eps       ncg     rms          rms(c)
DAV:   1    -0.224280289912E+04   -0.22428E+04   -0.57709E+00  5828   0.427E+00    0.123E+00
DAV:   2    -0.224277206437E+04    0.30835E-01   -0.20248E-01  7672   0.202E+00    0.765E-01
DAV:   3    -0.224277775176E+04   -0.56874E-02   -0.23906E-02  6424   0.548E-01    0.444E-01
DAV:   4    -0.224277984532E+04   -0.20936E-02   -0.44042E-03  7256   0.346E-01    0.168E-01
DAV:   5    -0.224278010918E+04   -0.26386E-03   -0.92570E-04  5168   0.202E-01    0.499E-02
DAV:   6    -0.224278014281E+04   -0.33632E-04   -0.32526E-04  3800   0.929E-02
   1 F= -.22427801E+04 E0= -.22427505E+04  d E =-.592920E-01

  free  energy   TOTEN  =     -2242.78014281 eV
  energy  without entropy=    -2242.72085084  energy(sigma->0) =    -2242.75049683
```

It started from PET-MAD's structure, slightly shaken. In 7 steps F fell by 0.05 eV, E0 ended at −2242.7505 eV, and the largest force ended at 0.021 eV/Å. The relaxation and the second sampling of k took 40 min of wall time on 16 CPU cores.

Its atoms are Na 1 to 4, Zn 5 to 17, Ag 18 to 19, Au 20 to 55, Hg 56 to 58 and Tl 59 to 60. These are the relaxed atoms nearest to the defect, and any others that moved far.

| Atom | From the defect (Å) | Offset x, y, z (Å) | Moved (Å) |
|---|---|---|---|
| Zn17 (the defect's) | 0.00 | 0.00 0.00 0.00 | 0.26 |
| Au51 | 2.67 | −2.33 0.97 0.89 | 0.02 |
| Au47 | 2.71 | 2.47 0.87 0.69 | 0.09 |
| Au55 | 2.72 | −0.57 −0.62 2.59 | 0.01 |
| Au44 | 2.79 | 0.77 2.50 −0.99 | 0.04 |
| Au50 | 2.84 | 0.12 2.18 1.83 | 0.05 |
| Ag19 | 2.84 | −1.65 1.39 −1.85 | 0.05 |
| Ag18 | 2.87 | 1.76 −1.74 1.45 | 0.07 |
| Au37 | 2.97 | −2.48 −1.30 −1.00 | 0.06 |
| Na3 | 3.02 | 0.19 −2.16 −2.10 | 0.06 |
| Au41 | 3.06 | −0.76 −2.89 0.66 | 0.04 |
| Au48 | 3.22 | 1.06 0.54 −3.00 | 0.01 |
| Au40 | 3.32 | 2.85 −1.05 −1.34 | 0.03 |
| Zn11 | 3.72 | −2.93 −1.56 1.67 | 0.02 |

These pairs are much closer than any of their kind in the perfect crystal: Zn–Ag at 2.84 Å, Ag–Zn at 2.87 Å and Na–Zn at 3.02 Å.

E_defect − E_perfect = −2242.7505 − (−2255.0725) = 12.322 eV.

With the second sampling of k the same atoms gave this.

```
   1 F= -.22427457E+04 E0= -.22427110E+04  d E =-.693962E-01
```

There the difference is −2242.7110 − (−2255.0992) = 12.388 eV, which is the one used, as that mesh is denser. The error bar is √(0.066² + 0.000²), which is rounded to 0.07 eV.

Against the pure elements, E_f = 12.388 − (−8.558) + (−21.045) = −0.10 ± 0.07 eV. It becomes −0.10 − (−0.34) + (−0.09) = 0.15 eV when fixed by the rival phases.

#### The Zn-on-Hg antisite, on site Hg2

##### Charge 0

VASP printed this energy after each step of the relaxation, in eV, and then these last iterations.

```
   1 F= -.22147802E+04 E0= -.22147446E+04  d E =-.712645E-01
   1 F= -.22148104E+04 E0= -.22147750E+04  d E =-.221481E+04
   2 F= -.22148303E+04 E0= -.22147952E+04  d E =-.221483E+04
   3 F= -.22148332E+04 E0= -.22147983E+04  d E =-.221483E+04
   4 F= -.22148316E+04 E0= -.22147975E+04  d E =-.221483E+04
   5 F= -.22148373E+04 E0= -.22148029E+04  d E =-.221484E+04
   6 F= -.22148377E+04 E0= -.22148030E+04  d E =-.221484E+04
   1 F= -.22148391E+04 E0= -.22148045E+04  d E =-.690379E-01

       N       E                     dE             d eps       ncg     rms          rms(c)
DAV:   1    -0.221486875115E+04   -0.22149E+04   -0.56259E+00  5884   0.434E+00    0.126E+00
DAV:   2    -0.221483007879E+04    0.38672E-01   -0.23426E-01  7860   0.236E+00    0.777E-01
DAV:   3    -0.221483646790E+04   -0.63891E-02   -0.28388E-02  6288   0.590E-01    0.443E-01
DAV:   4    -0.221483867517E+04   -0.22073E-02   -0.53304E-03  7324   0.413E-01    0.196E-01
DAV:   5    -0.221483901507E+04   -0.33990E-03   -0.12506E-03  6072   0.239E-01    0.575E-02
DAV:   6    -0.221483905047E+04   -0.35401E-04   -0.38586E-04  3944   0.864E-02
   1 F= -.22148391E+04 E0= -.22148045E+04  d E =-.690379E-01

  free  energy   TOTEN  =     -2214.83905047 eV
  energy  without entropy=    -2214.77001252  energy(sigma->0) =    -2214.80453150
```

It started from PET-MAD's structure, slightly shaken. In 8 steps F fell by 0.06 eV, E0 ended at −2214.8045 eV, and the largest force ended at 0.025 eV/Å. The relaxation and the second sampling of k took 34 min of wall time on 16 CPU cores.

Its atoms are Na 1 to 4, Zn 5 to 17, Ag 18 to 20, Au 21 to 56, Hg 57 to 58 and Tl 59 to 60. These are the relaxed atoms nearest to the defect, and any others that moved far.

| Atom | From the defect (Å) | Offset x, y, z (Å) | Moved (Å) |
|---|---|---|---|
| Zn17 (the defect's) | 0.00 | 0.00 0.00 0.00 | 0.18 |
| Ag20 | 2.73 | −0.14 1.95 1.91 | 0.25 |
| Au39 | 2.75 | 2.36 −1.05 −0.94 | 0.08 |
| Au35 | 2.75 | −2.46 −0.91 −0.85 | 0.11 |
| Au43 | 2.78 | 0.59 0.58 −2.66 | 0.09 |
| Au34 | 2.81 | −0.73 −2.58 0.85 | 0.10 |
| Au40 | 2.90 | −0.10 −2.17 −1.92 | 0.02 |
| Au49 | 2.91 | 2.49 1.15 0.95 | 0.11 |
| Na3 | 2.96 | 1.72 −1.55 1.84 | 0.03 |
| Na4 | 3.00 | −1.81 1.73 −1.64 | 0.03 |
| Au53 | 3.05 | 0.86 2.82 −0.77 | 0.08 |
| Au38 | 3.13 | −0.97 −0.63 2.90 | 0.05 |
| Au54 | 3.22 | −2.81 0.94 1.27 | 0.01 |
| Zn16 | 3.72 | 2.95 1.42 −1.76 | 0.01 |

These pairs are much closer than any of their kind in the perfect crystal: Ag–Zn at 2.73 Å, Na–Zn at 2.96 Å and Na–Zn at 3.00 Å.

E_defect − E_perfect = −2214.8045 − (−2255.0725) = 40.268 eV.

With the second sampling of k the same atoms gave this.

```
   1 F= -.22148499E+04 E0= -.22148202E+04  d E =-.593343E-01
```

There the difference is −2214.8202 − (−2255.0992) = 40.279 eV, which is the one used, as that mesh is denser. The error bar is √(0.011² + 0.000²), which is rounded to 0.01 eV.

Against the pure elements, E_f = 40.279 − (−8.558) + (−49.055) = −0.22 ± 0.01 eV. It becomes −0.22 − (−0.34) + (−0.01) = 0.11 eV when fixed by the rival phases.

#### The Ag vacancy, on site Ag3

##### Charge 0

VASP printed this energy after each step of the relaxation, in eV, and then these last iterations.

```
   1 F= -.22335383E+04 E0= -.22335000E+04  d E =-.765003E-01
   1 F= -.22335775E+04 E0= -.22335398E+04  d E =-.223358E+04
   2 F= -.22336023E+04 E0= -.22335655E+04  d E =-.223360E+04
   3 F= -.22336058E+04 E0= -.22335690E+04  d E =-.223361E+04
   4 F= -.22336042E+04 E0= -.22335679E+04  d E =-.223360E+04
   5 F= -.22336108E+04 E0= -.22335742E+04  d E =-.223361E+04
   6 F= -.22336117E+04 E0= -.22335751E+04  d E =-.223361E+04
   7 F= -.22336122E+04 E0= -.22335757E+04  d E =-.223361E+04
   8 F= -.22336129E+04 E0= -.22335765E+04  d E =-.223361E+04
   9 F= -.22336133E+04 E0= -.22335770E+04  d E =-.223361E+04
  10 F= -.22336137E+04 E0= -.22335775E+04  d E =-.223361E+04
   1 F= -.22336140E+04 E0= -.22335779E+04  d E =-.723208E-01
   1 F= -.22336069E+04 E0= -.22335717E+04  d E =-.703992E-01

       N       E                     dE             d eps       ncg     rms          rms(c)
...
DAV:   5    -0.223359066000E+04    0.44133E-01   -0.71583E-01  6880   0.793E+00    0.940E-01
DAV:   6    -0.223360558138E+04   -0.14921E-01   -0.20841E-01  6072   0.139E+00    0.746E-01
DAV:   7    -0.223360631254E+04   -0.73116E-03   -0.17938E-02  6280   0.637E-01    0.385E-01
DAV:   8    -0.223360675237E+04   -0.43983E-03   -0.57177E-03  7776   0.667E-01    0.174E-01
DAV:   9    -0.223360679418E+04   -0.41810E-04   -0.18470E-03  6120   0.303E-01    0.683E-02
DAV:  10    -0.223360685545E+04   -0.61265E-04   -0.40944E-04  3888   0.556E-02
   1 F= -.22336069E+04 E0= -.22335717E+04  d E =-.703992E-01

  free  energy   TOTEN  =     -2233.60685545 eV
  energy  without entropy=    -2233.53645629  energy(sigma->0) =    -2233.57165587
```

It started from PET-MAD's structure, slightly shaken. In 13 steps F fell by 0.07 eV, E0 ended at −2233.5717 eV, and the largest force ended at 0.177 eV/Å. The relaxation and the second sampling of k took 55 min of wall time on 16 CPU cores.

Its atoms are Na 1 to 4, Zn 5 to 16, Ag 17 to 18, Au 19 to 54, Hg 55 to 57 and Tl 58 to 59. These are the relaxed atoms nearest to the defect, and any others that moved far.

| Atom | From the defect (Å) | Offset x, y, z (Å) | Moved (Å) |
|---|---|---|---|
| Hg56 | 1.80 | 0.04 −1.29 −1.25 | 1.03 |
| Au43 | 2.70 | 2.35 1.05 0.81 | 0.13 |
| Au50 | 2.72 | −0.65 −0.45 2.60 | 0.13 |
| Tl58 | 2.76 | −1.65 1.53 −1.59 | 0.22 |
| Ag18 | 2.84 | 1.72 −1.59 1.60 | 0.06 |
| Au30 | 2.94 | −2.46 1.15 1.11 | 0.03 |
| Au53 | 2.99 | 0.01 2.32 1.89 | 0.04 |
| Au22 | 3.02 | 0.81 2.79 −0.84 | 0.06 |
| Au36 | 3.09 | −0.91 −2.81 0.90 | 0.09 |
| Au52 | 3.15 | −2.78 −1.23 −0.81 | 0.12 |
| Au47 | 3.18 | 2.81 −0.88 −1.21 | 0.11 |
| Au51 | 3.25 | 1.09 0.79 −2.96 | 0.08 |
| Zn9 | 3.79 | −3.03 −1.35 1.84 | 0.04 |
| Zn13 | 4.04 | 3.19 1.91 −1.58 | 0.04 |

These pairs are much closer than any of their kind in the perfect crystal: Hg–Tl at 3.30 Å.

E_defect − E_perfect = −2233.5717 − (−2255.0725) = 21.501 eV.

With the second sampling of k the same atoms gave this.

```
   1 F= -.22336410E+04 E0= -.22336077E+04  d E =-.666757E-01
```

There the difference is −2233.6077 − (−2255.0992) = 21.492 eV, which is the one used, as that mesh is denser. The error bar is √(0.009² + 0.013²), which is rounded to 0.02 eV.

Against the pure elements, E_f = 21.492 + (−21.045) = 0.45 ± 0.02 eV. It becomes 0.45 + (−0.09) = 0.36 eV when fixed by the rival phases.

#### The Ag interstitial, from void 7

##### Charge 0

VASP printed this energy after each step of the relaxation, in eV, and then these last iterations.

```
   1 F= -.22737161E+04 E0= -.22736864E+04  d E =-.592788E-01
   1 F= -.22738750E+04 E0= -.22738451E+04  d E =-.227388E+04
   2 F= -.22739545E+04 E0= -.22739244E+04  d E =-.227395E+04
   3 F= -.22739811E+04 E0= -.22739509E+04  d E =-.227398E+04
   4 F= -.22739981E+04 E0= -.22739682E+04  d E =-.227400E+04
   5 F= -.22740093E+04 E0= -.22739796E+04  d E =-.227401E+04
   6 F= -.22740166E+04 E0= -.22739871E+04  d E =-.227402E+04
   7 F= -.22740209E+04 E0= -.22739915E+04  d E =-.227402E+04
   8 F= -.22740231E+04 E0= -.22739938E+04  d E =-.227402E+04
   9 F= -.22740243E+04 E0= -.22739951E+04  d E =-.227402E+04
  10 F= -.22740254E+04 E0= -.22739962E+04  d E =-.227403E+04
  11 F= -.22740260E+04 E0= -.22739967E+04  d E =-.227403E+04
   1 F= -.22740262E+04 E0= -.22739970E+04  d E =-.582679E-01

       N       E                     dE             d eps       ncg     rms          rms(c)
DAV:   1    -0.227407147025E+04   -0.22741E+04   -0.16324E+01  5952   0.695E+00    0.203E+00
DAV:   2    -0.227400348840E+04    0.67982E-01   -0.46549E-01  7216   0.291E+00    0.125E+00
DAV:   3    -0.227401902905E+04   -0.15541E-01   -0.57309E-02  6544   0.968E-01    0.731E-01
DAV:   4    -0.227402520451E+04   -0.61755E-02   -0.14108E-02  7272   0.573E-01    0.294E-01
DAV:   5    -0.227402606455E+04   -0.86004E-03   -0.33181E-03  6480   0.388E-01    0.895E-02
DAV:   6    -0.227402615670E+04   -0.92152E-04   -0.99756E-04  4704   0.183E-01
   1 F= -.22740262E+04 E0= -.22739970E+04  d E =-.582679E-01

  free  energy   TOTEN  =     -2274.02615670 eV
  energy  without entropy=    -2273.96788881  energy(sigma->0) =    -2273.99702276
```

It started from PET-MAD's structure, slightly shaken. In 13 steps F fell by 0.31 eV, E0 ended at −2273.9970 eV, and the largest force ended at 0.042 eV/Å. The relaxation and the second sampling of k took 63 min of wall time on 16 CPU cores.

Its atoms are Na 1 to 4, Zn 5 to 16, Ag 17 to 20, Au 21 to 56, Hg 57 to 59 and Tl 60 to 61. These are the relaxed atoms nearest to the defect, and any others that moved far.

| Atom | From the defect (Å) | Offset x, y, z (Å) | Moved (Å) |
|---|---|---|---|
| Ag20 (the defect's) | 0.00 | 0.00 0.00 0.00 |  |
| Au52 | 2.58 | −0.62 −2.40 0.71 | 1.21 |
| Au55 | 2.59 | 0.51 2.47 −0.59 | 0.93 |
| Au32 | 2.69 | −2.28 0.52 −1.34 | 0.20 |
| Au51 | 2.71 | 2.22 −0.13 1.55 | 0.28 |
| Ag19 | 2.74 | 0.33 −0.71 −2.62 | 0.31 |
| Hg59 | 2.84 | −0.37 0.96 2.64 | 0.24 |
| Au45 | 2.97 | 2.61 0.42 −1.35 | 0.18 |
| Ag18 | 3.03 | 1.94 −2.25 −0.59 | 0.14 |
| Au47 | 3.07 | −2.72 −0.15 1.42 | 0.25 |
| Na2 | 3.39 | −2.05 2.61 0.69 | 0.13 |
| Zn9 | 3.52 | −2.80 −2.04 −0.61 | 0.15 |
| Zn8 | 3.70 | 2.72 2.39 0.74 | 0.20 |
| Au38 | 3.76 | −0.50 −3.23 −1.85 | 0.50 |
| Au29 | 4.05 | 0.62 3.45 2.02 | 0.65 |
| Au25 | 4.73 | 2.50 2.07 3.44 | 0.35 |
| Zn11 | 5.00 | −1.33 −4.66 1.24 | 0.97 |
| Zn10 | 5.03 | 0.84 4.83 −1.14 | 0.68 |
| Au37 | 5.79 | −1.55 5.58 −0.27 | 0.32 |

E_defect − E_perfect = −2273.9970 − (−2255.0725) = −18.924 eV.

With the second sampling of k the same atoms gave this.

```
   1 F= -.22740216E+04 E0= -.22739840E+04  d E =-.751802E-01
```

There the difference is −2273.9840 − (−2255.0992) = −18.885 eV, which is the one used, as that mesh is denser. The error bar is √(0.040² + 0.001²), which is rounded to 0.04 eV.

Against the pure elements, E_f = −18.885 − (−21.045) = 2.16 ± 0.04 eV. It becomes 2.16 − (−0.09) = 2.25 eV when fixed by the rival phases.

#### The Ag-on-Na antisite, on site Na3

##### Charge 0

VASP printed this energy after each step of the relaxation, in eV, and then these last iterations.

```
   1 F= -.22721682E+04 E0= -.22721343E+04  d E =-.677614E-01
   1 F= -.22721914E+04 E0= -.22721576E+04  d E =-.227219E+04
   2 F= -.22722041E+04 E0= -.22721705E+04  d E =-.227220E+04
   3 F= -.22722057E+04 E0= -.22721722E+04  d E =-.227221E+04
   4 F= -.22722001E+04 E0= -.22721669E+04  d E =-.227220E+04
   5 F= -.22722070E+04 E0= -.22721735E+04  d E =-.227221E+04
   1 F= -.22722074E+04 E0= -.22721739E+04  d E =-.669596E-01

       N       E                     dE             d eps       ncg     rms          rms(c)
DAV:   1    -0.227222122282E+04   -0.22722E+04   -0.29049E+00  5912   0.296E+00    0.940E-01
DAV:   2    -0.227220296617E+04    0.18257E-01   -0.10826E-01  7744   0.143E+00    0.578E-01
DAV:   3    -0.227220601516E+04   -0.30490E-02   -0.12655E-02  6440   0.409E-01    0.340E-01
DAV:   4    -0.227220720759E+04   -0.11924E-02   -0.28469E-03  7696   0.279E-01    0.132E-01
DAV:   5    -0.227220735126E+04   -0.14368E-03   -0.49212E-04  4176   0.160E-01    0.395E-02
DAV:   6    -0.227220738128E+04   -0.30019E-04   -0.21502E-04  3208   0.622E-02
   1 F= -.22722074E+04 E0= -.22721739E+04  d E =-.669596E-01

  free  energy   TOTEN  =     -2272.20738128 eV
  energy  without entropy=    -2272.14042171  energy(sigma->0) =    -2272.17390150
```

It started from PET-MAD's structure, slightly shaken. In 7 steps F fell by 0.04 eV, E0 ended at −2272.1739 eV, and the largest force ended at 0.015 eV/Å. The relaxation and the second sampling of k took 39 min of wall time on 16 CPU cores.

Its atoms are Na 1 to 3, Zn 4 to 15, Ag 16 to 19, Au 20 to 55, Hg 56 to 58 and Tl 59 to 60. These are the relaxed atoms nearest to the defect, and any others that moved far.

| Atom | From the defect (Å) | Offset x, y, z (Å) | Moved (Å) |
|---|---|---|---|
| Ag16 (the defect's) | 0.00 | 0.00 0.00 0.00 | 0.02 |
| Ag18 | 2.81 | −0.12 2.05 1.92 | 0.04 |
| Au33 | 2.88 | −2.49 −1.10 −0.94 | 0.04 |
| Au38 | 2.91 | 0.66 0.46 −2.79 | 0.03 |
| Au22 | 2.92 | −0.73 −2.72 0.78 | 0.01 |
| Au30 | 2.92 | 2.43 −1.15 −1.14 | 0.01 |
| Hg56 | 2.94 | 1.77 −1.58 1.73 | 0.00 |
| Hg57 | 2.96 | −1.77 1.67 −1.68 | 0.02 |
| Au40 | 2.97 | 2.60 1.18 0.82 | 0.02 |
| Au48 | 3.01 | 0.84 2.76 −0.85 | 0.01 |
| Au41 | 3.03 | −0.96 −0.68 2.79 | 0.03 |
| Au43 | 3.06 | −0.07 −2.31 −2.00 | 0.04 |
| Au37 | 3.08 | −2.72 0.90 1.13 | 0.02 |
| Zn13 | 3.78 | 2.98 1.39 −1.86 | 0.01 |

E_defect − E_perfect = −2272.1739 − (−2255.0725) = −17.101 eV.

With the second sampling of k the same atoms gave this.

```
   1 F= -.22722342E+04 E0= -.22722036E+04  d E =-.612755E-01
```

There the difference is −2272.2036 − (−2255.0992) = −17.104 eV, which is the one used, as that mesh is denser. The error bar is √(0.003² + 0.000²), which is rounded to 0.01 eV.

Against the pure elements, E_f = −17.104 + (−3.274) − (−21.045) = 0.67 ± 0.01 eV. It becomes 0.67 + (−0.90) − (−0.09) = −0.14 eV when fixed by the rival phases.

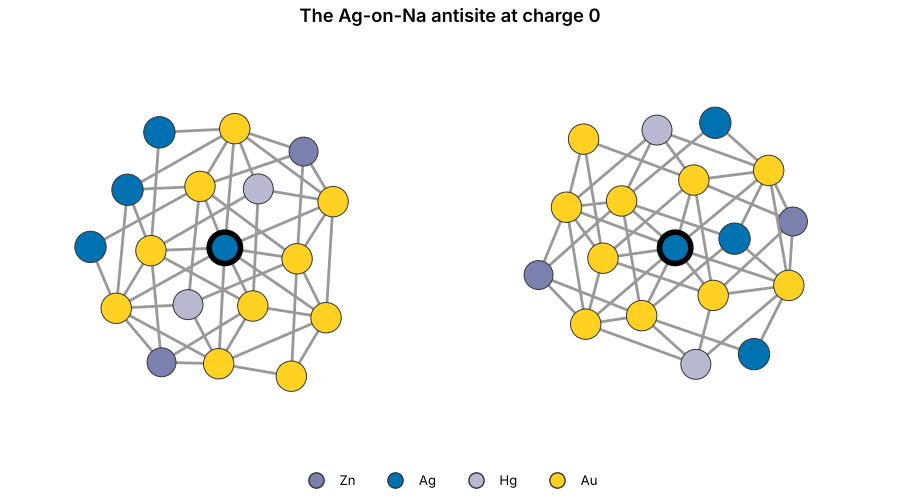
The relaxed atoms within 4.3 Å of the Ag-on-Na antisite at charge 0, in two views. The defect's own atom has a thick black ring. No atom here has moved over 0.1 Å.

#### The Ag-on-Tl antisite, on site Tl1

##### Charge 0

VASP printed this energy after each step of the relaxation, in eV, and then these last iterations.

```
   1 F= -.22235077E+04 E0= -.22234698E+04  d E =-.759190E-01
   1 F= -.22235381E+04 E0= -.22235003E+04  d E =-.222354E+04
   2 F= -.22235570E+04 E0= -.22235195E+04  d E =-.222356E+04
   3 F= -.22235584E+04 E0= -.22235209E+04  d E =-.222356E+04
   4 F= -.22235575E+04 E0= -.22235201E+04  d E =-.222356E+04
   5 F= -.22235601E+04 E0= -.22235227E+04  d E =-.222356E+04
   1 F= -.22235604E+04 E0= -.22235228E+04  d E =-.750168E-01

       N       E                     dE             d eps       ncg     rms          rms(c)
DAV:   1    -0.222357419161E+04   -0.22236E+04   -0.25338E+00  5824   0.275E+00    0.847E-01
DAV:   2    -0.222355628804E+04    0.17904E-01   -0.95689E-02  6104   0.125E+00    0.513E-01
DAV:   3    -0.222355917008E+04   -0.28820E-02   -0.14470E-02  6544   0.407E-01    0.302E-01
DAV:   4    -0.222356014078E+04   -0.97070E-03   -0.28884E-03  7156   0.296E-01    0.151E-01
DAV:   5    -0.222356031976E+04   -0.17898E-03   -0.61194E-04  4560   0.185E-01    0.490E-02
DAV:   6    -0.222356035341E+04   -0.33645E-04   -0.25318E-04  3368   0.751E-02
   1 F= -.22235604E+04 E0= -.22235228E+04  d E =-.750168E-01

  free  energy   TOTEN  =     -2223.56035341 eV
  energy  without entropy=    -2223.48533666  energy(sigma->0) =    -2223.52284503
```

It started from PET-MAD's structure, slightly shaken. In 7 steps F fell by 0.05 eV, E0 ended at −2223.5228 eV, and the largest force ended at 0.023 eV/Å. The relaxation and the second sampling of k took 21 min of wall time on 16 CPU cores.

Its atoms are Na 1 to 4, Zn 5 to 16, Ag 17 to 20, Au 21 to 56, Hg 57 to 59 and Tl 60. These are the relaxed atoms nearest to the defect, and any others that moved far.

| Atom | From the defect (Å) | Offset x, y, z (Å) | Moved (Å) |
|---|---|---|---|
| Ag20 (the defect's) | 0.00 | 0.00 0.00 0.00 | 0.05 |
| Au24 | 2.84 | 2.47 1.09 0.86 | 0.05 |
| Au32 | 2.87 | −0.68 −0.50 2.74 | 0.06 |
| Na4 | 2.88 | 0.08 −2.05 −2.02 | 0.05 |
| Au28 | 2.89 | −2.44 1.13 1.07 | 0.08 |
| Ag19 | 2.90 | 1.74 −1.63 1.65 | 0.05 |
| Au21 | 2.91 | 0.71 2.69 −0.83 | 0.06 |
| Na1 | 2.94 | −1.79 1.59 −1.70 | 0.06 |
| Au50 | 3.02 | −2.64 −1.19 −0.85 | 0.10 |
| Au27 | 3.03 | 0.02 2.33 1.94 | 0.03 |
| Au54 | 3.03 | −0.88 −2.78 0.83 | 0.08 |
| Au53 | 3.09 | 2.72 −0.88 −1.18 | 0.08 |
| Au25 | 3.10 | 0.91 0.72 −2.87 | 0.08 |
| Zn15 | 3.77 | −3.01 −1.40 1.79 | 0.01 |

E_defect − E_perfect = −2223.5228 − (−2255.0725) = 31.550 eV.

With the second sampling of k the same atoms gave this.

```
   1 F= -.22236155E+04 E0= -.22235812E+04  d E =-.686451E-01
```

There the difference is −2223.5812 − (−2255.0992) = 31.518 eV, which is the one used, as that mesh is denser. The error bar is √(0.032² + 0.000²), which is rounded to 0.03 eV.

Against the pure elements, E_f = 31.518 + (−52.817) − (−21.045) = −0.25 ± 0.03 eV. It becomes −0.25 + (0.04) − (−0.09) = −0.13 eV when fixed by the rival phases.

#### The Ag-on-Zn antisite, on site Zn3

##### Charge 0

VASP printed this energy after each step of the relaxation, in eV, and then these last iterations.

```
   1 F= -.22669773E+04 E0= -.22669398E+04  d E =-.749412E-01
   1 F= -.22670005E+04 E0= -.22669630E+04  d E =-.226700E+04
   2 F= -.22670139E+04 E0= -.22669763E+04  d E =-.226701E+04
   3 F= -.22670158E+04 E0= -.22669782E+04  d E =-.226702E+04
   4 F= -.22670164E+04 E0= -.22669783E+04  d E =-.226702E+04
   5 F= -.22670193E+04 E0= -.22669813E+04  d E =-.226702E+04
   6 F= -.22670196E+04 E0= -.22669817E+04  d E =-.226702E+04
   1 F= -.22670199E+04 E0= -.22669819E+04  d E =-.759426E-01

       N       E                     dE             d eps       ncg     rms          rms(c)
DAV:   1    -0.226702123733E+04   -0.22670E+04   -0.68321E-01  5828   0.142E+00    0.394E-01
DAV:   2    -0.226701897819E+04    0.22591E-02   -0.18318E-02  7224   0.544E-01    0.249E-01
DAV:   3    -0.226701966306E+04   -0.68487E-03   -0.20865E-03  6344   0.178E-01    0.142E-01
DAV:   4    -0.226701988965E+04   -0.22659E-03   -0.41655E-04  4116   0.137E-01    0.463E-02
DAV:   5    -0.226701991738E+04   -0.27730E-04   -0.18071E-04  3000   0.769E-02
   1 F= -.22670199E+04 E0= -.22669819E+04  d E =-.759426E-01

  free  energy   TOTEN  =     -2267.01991738 eV
  energy  without entropy=    -2266.94397474  energy(sigma->0) =    -2266.98194606
```

It started from PET-MAD's structure, slightly shaken. In 8 steps F fell by 0.04 eV, E0 ended at −2266.9819 eV, and the largest force ended at 0.024 eV/Å. The relaxation and the second sampling of k took 40 min of wall time on 16 CPU cores.

Its atoms are Na 1 to 4, Zn 5 to 15, Ag 16 to 19, Au 20 to 55, Hg 56 to 58 and Tl 59 to 60. These are the relaxed atoms nearest to the defect, and any others that moved far.

| Atom | From the defect (Å) | Offset x, y, z (Å) | Moved (Å) |
|---|---|---|---|
| Ag16 (the defect's) | 0.00 | 0.00 0.00 0.00 | 0.04 |
| Au20 | 2.77 | −2.50 0.88 0.83 | 0.08 |
| Au43 | 2.78 | 2.33 1.00 1.13 | 0.12 |
| Au25 | 2.79 | 0.24 0.20 −2.77 | 0.12 |
| Au23 | 2.80 | −0.64 −0.84 2.59 | 0.08 |
| Au29 | 2.81 | 2.14 −1.55 −0.98 | 0.12 |
| Au39 | 2.83 | 0.48 2.70 −0.70 | 0.14 |
| Au24 | 2.85 | −2.27 −1.15 −1.30 | 0.07 |
| Au52 | 2.89 | −0.36 −2.83 0.46 | 0.04 |
| Zn5 | 2.90 | −1.79 1.61 −1.63 | 0.04 |
| Zn12 | 2.91 | 1.76 −1.58 1.70 | 0.06 |
| Au33 | 2.96 | −0.20 2.07 2.10 | 0.02 |
| Zn6 | 3.32 | −0.10 −2.49 −2.19 | 0.09 |
| Tl60 | 3.59 | 2.83 1.32 −1.76 | 0.08 |

These pairs are much closer than any of their kind in the perfect crystal: Zn–Ag at 2.90 Å and Ag–Zn at 2.91 Å.

E_defect − E_perfect = −2266.9819 − (−2255.0725) = −11.909 eV.

With the second sampling of k the same atoms gave this.

```
   1 F= -.22671044E+04 E0= -.22670705E+04  d E =-.676803E-01
```

There the difference is −2267.0705 − (−2255.0992) = −11.971 eV, which is the one used, as that mesh is denser. The error bar is √(0.062² + 0.000²), which is rounded to 0.06 eV.

Against the pure elements, E_f = −11.971 + (−8.558) − (−21.045) = 0.52 ± 0.06 eV. It becomes 0.52 + (−0.34) − (−0.09) = 0.27 eV when fixed by the rival phases.

#### The Ag-on-Hg antisite, on site Hg2

##### Charge 0

VASP printed this energy after each step of the relaxation, in eV, and then these last iterations.

```
   1 F= -.22271709E+04 E0= -.22271348E+04  d E =-.721614E-01
   1 F= -.22271925E+04 E0= -.22271564E+04  d E =-.222719E+04
   2 F= -.22272046E+04 E0= -.22271686E+04  d E =-.222720E+04
   3 F= -.22272061E+04 E0= -.22271702E+04  d E =-.222721E+04
   4 F= -.22272055E+04 E0= -.22271701E+04  d E =-.222721E+04
   5 F= -.22272078E+04 E0= -.22271723E+04  d E =-.222721E+04
   1 F= -.22272080E+04 E0= -.22271724E+04  d E =-.712514E-01

       N       E                     dE             d eps       ncg     rms          rms(c)
DAV:   1    -0.222721786897E+04   -0.22272E+04   -0.16570E+00  5876   0.240E+00    0.712E-01
DAV:   2    -0.222720540617E+04    0.12463E-01   -0.74854E-02  8004   0.133E+00    0.429E-01
DAV:   3    -0.222720726532E+04   -0.18592E-02   -0.90062E-03  6360   0.300E-01    0.252E-01
DAV:   4    -0.222720789585E+04   -0.63052E-03   -0.14694E-03  6216   0.257E-01    0.107E-01
DAV:   5    -0.222720799577E+04   -0.99917E-04   -0.40548E-04  3912   0.145E-01
   1 F= -.22272080E+04 E0= -.22271724E+04  d E =-.712514E-01

  free  energy   TOTEN  =     -2227.20799577 eV
  energy  without entropy=    -2227.13674438  energy(sigma->0) =    -2227.17237007
```

It started from PET-MAD's structure, slightly shaken. In 7 steps F fell by 0.04 eV, E0 ended at −2227.1724 eV, and the largest force ended at 0.020 eV/Å. The relaxation and the second sampling of k took 41 min of wall time on 16 CPU cores.

Its atoms are Na 1 to 4, Zn 5 to 16, Ag 17 to 20, Au 21 to 56, Hg 57 to 58 and Tl 59 to 60. These are the relaxed atoms nearest to the defect, and any others that moved far.

| Atom | From the defect (Å) | Offset x, y, z (Å) | Moved (Å) |
|---|---|---|---|
| Ag20 (the defect's) | 0.00 | 0.00 0.00 0.00 | 0.05 |
| Ag19 | 2.80 | −0.08 2.01 1.95 | 0.06 |
| Au35 | 2.87 | −2.49 −1.06 −0.96 | 0.01 |
| Au39 | 2.90 | 2.44 −1.13 −1.08 | 0.03 |
| Au34 | 2.91 | −0.72 −2.72 0.76 | 0.03 |
| Au43 | 2.93 | 0.68 0.49 −2.81 | 0.03 |
| Na3 | 2.94 | 1.77 −1.61 1.71 | 0.02 |
| Na4 | 2.94 | −1.74 1.60 −1.74 | 0.03 |
| Au49 | 2.94 | 2.58 1.12 0.85 | 0.05 |
| Au40 | 3.00 | −0.06 −2.23 −2.00 | 0.04 |
| Au53 | 3.02 | 0.92 2.75 −0.86 | 0.07 |
| Au38 | 3.03 | −0.91 −0.71 2.80 | 0.06 |
| Au54 | 3.07 | −2.72 0.84 1.16 | 0.05 |
| Zn16 | 3.77 | 3.00 1.35 −1.84 | 0.02 |

E_defect − E_perfect = −2227.1724 − (−2255.0725) = 27.900 eV.

With the second sampling of k the same atoms gave this.

```
   1 F= -.22272559E+04 E0= -.22272245E+04  d E =-.627587E-01
```

There the difference is −2227.2245 − (−2255.0992) = 27.875 eV, which is the one used, as that mesh is denser. The error bar is √(0.025² + 0.000²), which is rounded to 0.03 eV.

Against the pure elements, E_f = 27.875 − (−21.045) + (−49.055) = −0.14 ± 0.03 eV. It becomes −0.14 − (−0.09) + (−0.01) = −0.06 eV when fixed by the rival phases.

#### The Hg vacancy, on site Hg3

##### Charge 0

VASP printed this energy after each step of the relaxation, in eV, and then these last iterations.

```
   1 F= -.22056229E+04 E0= -.22055891E+04  d E =-.675989E-01
   1 F= -.22056628E+04 E0= -.22056292E+04  d E =-.220566E+04
   2 F= -.22056901E+04 E0= -.22056566E+04  d E =-.220569E+04
   3 F= -.22056944E+04 E0= -.22056609E+04  d E =-.220569E+04
   4 F= -.22056762E+04 E0= -.22056424E+04  d E =-.220568E+04
   5 F= -.22056995E+04 E0= -.22056659E+04  d E =-.220570E+04
   6 F= -.22057012E+04 E0= -.22056677E+04  d E =-.220570E+04
   7 F= -.22057025E+04 E0= -.22056689E+04  d E =-.220570E+04
   8 F= -.22057031E+04 E0= -.22056695E+04  d E =-.220570E+04
   9 F= -.22057036E+04 E0= -.22056701E+04  d E =-.220570E+04
   1 F= -.22057039E+04 E0= -.22056704E+04  d E =-.669921E-01

       N       E                     dE             d eps       ncg     rms          rms(c)
DAV:   1    -0.220571985285E+04   -0.22057E+04   -0.46521E+00  5696   0.371E+00    0.115E+00
DAV:   2    -0.220569736264E+04    0.22490E-01   -0.14107E-01  6936   0.153E+00    0.740E-01
DAV:   3    -0.220570195077E+04   -0.45881E-02   -0.20076E-02  6848   0.562E-01    0.437E-01
DAV:   4    -0.220570365120E+04   -0.17004E-02   -0.45745E-03  6992   0.372E-01    0.164E-01
DAV:   5    -0.220570385805E+04   -0.20685E-03   -0.94659E-04  4736   0.207E-01    0.513E-02
DAV:   6    -0.220570387622E+04   -0.18164E-04   -0.32585E-04  3584   0.852E-02
   1 F= -.22057039E+04 E0= -.22056704E+04  d E =-.669921E-01

  free  energy   TOTEN  =     -2205.70387622 eV
  energy  without entropy=    -2205.63688416  energy(sigma->0) =    -2205.67038019
```

It started from PET-MAD's structure, slightly shaken. In 11 steps F fell by 0.08 eV, E0 ended at −2205.6704 eV, and the largest force ended at 0.026 eV/Å. The relaxation and the second sampling of k took 48 min of wall time on 16 CPU cores.

Its atoms are Na 1 to 4, Zn 5 to 16, Ag 17 to 19, Au 20 to 55, Hg 56 to 57 and Tl 58 to 59. These are the relaxed atoms nearest to the defect, and any others that moved far.

| Atom | From the defect (Å) | Offset x, y, z (Å) | Moved (Å) |
|---|---|---|---|
| Na1 | 2.46 | −0.09 1.76 1.72 | 0.43 |
| Na2 | 2.61 | −1.55 1.42 −1.54 | 0.32 |
| Na4 | 2.64 | 1.58 −1.50 1.49 | 0.32 |
| Au46 | 2.87 | −2.48 −1.16 −0.85 | 0.07 |
| Au51 | 2.90 | −0.01 −2.19 −1.90 | 0.19 |
| Au50 | 2.92 | 2.47 −1.07 −1.13 | 0.09 |
| Au54 | 2.94 | 0.76 0.49 −2.80 | 0.10 |
| Au45 | 3.00 | −0.82 −2.77 0.80 | 0.10 |
| Au24 | 3.11 | 2.75 1.24 0.79 | 0.11 |
| Au28 | 3.18 | 1.03 2.86 −0.93 | 0.11 |
| Au29 | 3.20 | −2.85 0.81 1.20 | 0.10 |
| Au49 | 3.23 | −1.09 −0.85 2.92 | 0.09 |
| Zn8 | 3.84 | 3.06 1.40 −1.86 | 0.09 |
| Zn16 | 4.01 | −3.17 −1.87 1.60 | 0.07 |

E_defect − E_perfect = −2205.6704 − (−2255.0725) = 49.402 eV.

With the second sampling of k the same atoms gave this.

```
   1 F= -.22057741E+04 E0= -.22057398E+04  d E =-.686436E-01
```

There the difference is −2205.7398 − (−2255.0992) = 49.359 eV, which is the one used, as that mesh is denser. The error bar is √(0.043² + 0.000²), which is rounded to 0.04 eV.

Against the pure elements, E_f = 49.359 + (−49.055) = 0.30 ± 0.04 eV. It becomes 0.30 + (−0.01) = 0.29 eV when fixed by the rival phases.

#### The Hg interstitial, from void 6

##### Charge 0

VASP printed this energy after each step of the relaxation, in eV, and then these last iterations.

```
   1 F= -.23015098E+04 E0= -.23014820E+04  d E =-.555545E-01
   1 F= -.23016791E+04 E0= -.23016512E+04  d E =-.230168E+04
   2 F= -.23017752E+04 E0= -.23017474E+04  d E =-.230178E+04
   3 F= -.23018111E+04 E0= -.23017832E+04  d E =-.230181E+04
   4 F= -.23018318E+04 E0= -.23018037E+04  d E =-.230183E+04
   5 F= -.23018531E+04 E0= -.23018251E+04  d E =-.230185E+04
   6 F= -.23018737E+04 E0= -.23018458E+04  d E =-.230187E+04
   7 F= -.23018813E+04 E0= -.23018534E+04  d E =-.230188E+04
   8 F= -.23018870E+04 E0= -.23018590E+04  d E =-.230189E+04
   9 F= -.23018897E+04 E0= -.23018619E+04  d E =-.230189E+04
  10 F= -.23018897E+04 E0= -.23018621E+04  d E =-.230189E+04
  11 F= -.23018923E+04 E0= -.23018646E+04  d E =-.230189E+04
  12 F= -.23018931E+04 E0= -.23018653E+04  d E =-.230189E+04
  13 F= -.23018948E+04 E0= -.23018670E+04  d E =-.230189E+04
  14 F= -.23018944E+04 E0= -.23018667E+04  d E =-.230189E+04
  15 F= -.23018959E+04 E0= -.23018681E+04  d E =-.230190E+04
  16 F= -.23018937E+04 E0= -.23018659E+04  d E =-.230189E+04
  17 F= -.23018968E+04 E0= -.23018690E+04  d E =-.230190E+04
   1 F= -.23018969E+04 E0= -.23018691E+04  d E =-.555076E-01

       N       E                     dE             d eps       ncg     rms          rms(c)
DAV:   1    -0.230190452718E+04   -0.23019E+04   -0.71963E+00  5952   0.445E+00    0.129E+00
DAV:   2    -0.230188768361E+04    0.16844E-01   -0.15800E-01  6964   0.136E+00    0.822E-01
DAV:   3    -0.230189447551E+04   -0.67919E-02   -0.18805E-02  7880   0.639E-01    0.454E-01
DAV:   4    -0.230189665572E+04   -0.21802E-02   -0.50449E-03  7720   0.449E-01    0.127E-01
DAV:   5    -0.230189684440E+04   -0.18868E-03   -0.12938E-03  4888   0.230E-01    0.528E-02
DAV:   6    -0.230189685923E+04   -0.14833E-04   -0.48943E-04  3876   0.988E-02
   1 F= -.23018969E+04 E0= -.23018691E+04  d E =-.555076E-01

  free  energy   TOTEN  =     -2301.89685923 eV
  energy  without entropy=    -2301.84135167  energy(sigma->0) =    -2301.86910545
```

It started from PET-MAD's structure, slightly shaken. In 19 steps F fell by 0.39 eV, E0 ended at −2301.8691 eV, and the largest force ended at 0.026 eV/Å. The relaxation and the second sampling of k took 85 min of wall time on 16 CPU cores.

Its atoms are Na 1 to 4, Zn 5 to 16, Ag 17 to 19, Au 20 to 55, Hg 56 to 59 and Tl 60 to 61. These are the relaxed atoms nearest to the defect, and any others that moved far.

| Atom | From the defect (Å) | Offset x, y, z (Å) | Moved (Å) |
|---|---|---|---|
| Hg59 (the defect's) | 0.00 | 0.00 0.00 0.00 |  |
| Au30 | 2.63 | 0.48 2.50 −0.64 | 1.34 |
| Au27 | 2.65 | −0.67 −2.51 0.53 | 0.98 |
| Au43 | 2.75 | −2.36 0.04 −1.41 | 0.26 |
| Au26 | 2.75 | 2.29 −0.54 1.41 | 0.24 |
| Na1 | 2.84 | 0.26 −1.00 −2.65 | 0.26 |
| Hg56 | 2.89 | −0.37 0.70 2.78 | 0.34 |
| Au20 | 2.98 | 2.61 0.10 −1.43 | 0.28 |
| Au22 | 3.13 | −2.74 −0.50 1.43 | 0.15 |
| Na3 | 3.14 | −2.09 2.24 0.70 | 0.10 |
| Zn12 | 3.48 | 2.69 2.10 0.66 | 0.14 |
| Tl60 | 3.49 | 2.00 −2.76 −0.72 | 0.08 |
| Au35 | 3.79 | 0.96 1.70 −3.25 | 0.16 |
| Au40 | 3.82 | 0.44 3.23 2.00 | 0.55 |
| Au38 | 3.96 | −1.66 2.79 −2.27 | 0.31 |
| Au49 | 4.13 | −0.73 −3.49 −2.08 | 0.73 |
| Au29 | 4.81 | −2.62 −2.12 −3.43 | 0.39 |
| Zn14 | 5.03 | 1.38 4.67 −1.26 | 1.07 |
| Zn15 | 5.09 | −0.89 −4.88 1.16 | 0.72 |
| Zn7 | 5.28 | −4.70 −0.86 −2.24 | 0.30 |
| Au53 | 5.82 | 1.52 −5.61 0.32 | 0.36 |

These pairs are much closer than any of their kind in the perfect crystal: Hg–Hg at 2.89 Å and Na–Zn at 3.10 Å.

E_defect − E_perfect = −2301.8691 − (−2255.0725) = −46.797 eV.

With the second sampling of k the same atoms gave this.

```
   1 F= -.23018444E+04 E0= -.23018100E+04  d E =-.689214E-01
```

There the difference is −2301.8100 − (−2255.0992) = −46.711 eV, which is the one used, as that mesh is denser. The error bar is √(0.086² + 0.001²), which is rounded to 0.09 eV.

Against the pure elements, E_f = −46.711 − (−49.055) = 2.34 ± 0.09 eV. It becomes 2.34 − (−0.01) = 2.36 eV when fixed by the rival phases.

#### The Hg-on-Na antisite, on site Na3

##### Charge 0

VASP printed this energy after each step of the relaxation, in eV, and then these last iterations.

```
   1 F= -.22998756E+04 E0= -.22998472E+04  d E =-.567805E-01
   1 F= -.22999006E+04 E0= -.22998723E+04  d E =-.229990E+04
   2 F= -.22999125E+04 E0= -.22998843E+04  d E =-.229991E+04
   3 F= -.22999143E+04 E0= -.22998860E+04  d E =-.229991E+04
   4 F= -.22999086E+04 E0= -.22998803E+04  d E =-.229991E+04
   5 F= -.22999156E+04 E0= -.22998873E+04  d E =-.229992E+04
   1 F= -.22999160E+04 E0= -.22998878E+04  d E =-.565560E-01

       N       E                     dE             d eps       ncg     rms          rms(c)
DAV:   1    -0.229993094767E+04   -0.22999E+04   -0.29793E+00  5888   0.295E+00    0.101E+00
DAV:   2    -0.229991159100E+04    0.19357E-01   -0.11044E-01  7320   0.138E+00    0.620E-01
DAV:   3    -0.229991461737E+04   -0.30264E-02   -0.14340E-02  6544   0.411E-01    0.369E-01
DAV:   4    -0.229991585784E+04   -0.12405E-02   -0.30287E-03  7496   0.284E-01    0.137E-01
DAV:   5    -0.229991600136E+04   -0.14352E-03   -0.56628E-04  4272   0.181E-01    0.419E-02
DAV:   6    -0.229991602895E+04   -0.27596E-04   -0.22963E-04  3424   0.675E-02
   1 F= -.22999160E+04 E0= -.22998878E+04  d E =-.565560E-01

  free  energy   TOTEN  =     -2299.91602895 eV
  energy  without entropy=    -2299.85947294  energy(sigma->0) =    -2299.88775095
```

It started from PET-MAD's structure, slightly shaken. In 7 steps F fell by 0.04 eV, E0 ended at −2299.8877 eV, and the largest force ended at 0.010 eV/Å. The relaxation and the second sampling of k took 46 min of wall time on 16 CPU cores.

Its atoms are Na 1 to 3, Zn 4 to 15, Ag 16 to 18, Au 19 to 54, Hg 55 to 58 and Tl 59 to 60. These are the relaxed atoms nearest to the defect, and any others that moved far.

| Atom | From the defect (Å) | Offset x, y, z (Å) | Moved (Å) |
|---|---|---|---|
| Hg55 (the defect's) | 0.00 | 0.00 0.00 0.00 | 0.04 |
| Ag17 | 2.81 | −0.15 2.04 1.93 | 0.02 |
| Au32 | 2.92 | −2.51 −1.13 −0.96 | 0.03 |
| Au37 | 2.95 | 0.66 0.44 −2.85 | 0.02 |
| Au29 | 2.96 | 2.43 −1.21 −1.18 | 0.03 |
| Au21 | 2.97 | −0.75 −2.77 0.77 | 0.02 |
| Au39 | 2.98 | 2.63 1.16 0.79 | 0.02 |
| Hg56 | 3.01 | 1.80 −1.66 1.76 | 0.08 |
| Au47 | 3.04 | 0.85 2.77 −0.90 | 0.05 |
| Hg57 | 3.04 | −1.81 1.69 −1.75 | 0.07 |
| Au40 | 3.07 | −1.00 −0.73 2.81 | 0.02 |
| Au36 | 3.12 | −2.78 0.87 1.12 | 0.03 |
| Au42 | 3.12 | −0.09 −2.37 −2.04 | 0.06 |
| Zn13 | 3.78 | 2.97 1.36 −1.89 | 0.03 |

These pairs are much closer than any of their kind in the perfect crystal: Hg–Hg at 3.01 Å and Hg–Hg at 3.04 Å.

E_defect − E_perfect = −2299.8877 − (−2255.0725) = −44.815 eV.

With the second sampling of k the same atoms gave this.

```
   1 F= -.22998997E+04 E0= -.22998637E+04  d E =-.718608E-01
```

There the difference is −2299.8637 − (−2255.0992) = −44.764 eV, which is the one used, as that mesh is denser. The error bar is √(0.051² + 0.000²), which is rounded to 0.05 eV.

Against the pure elements, E_f = −44.764 + (−3.274) − (−49.055) = 1.02 ± 0.05 eV. It becomes 1.02 + (−0.90) − (−0.01) = 0.13 eV when fixed by the rival phases.

#### The Hg-on-Tl antisite, on site Tl1

##### Charge 0

VASP printed this energy after each step of the relaxation, in eV, and then these last iterations.

```
   1 F= -.22514480E+04 E0= -.22514117E+04  d E =-.725609E-01
   1 F= -.22514735E+04 E0= -.22514373E+04  d E =-.225147E+04
   2 F= -.22514868E+04 E0= -.22514506E+04  d E =-.225149E+04
   3 F= -.22514880E+04 E0= -.22514519E+04  d E =-.225149E+04
   4 F= -.22514839E+04 E0= -.22514483E+04  d E =-.225148E+04
   5 F= -.22514892E+04 E0= -.22514533E+04  d E =-.225149E+04
   6 F= -.22514895E+04 E0= -.22514536E+04  d E =-.225149E+04
   1 F= -.22514896E+04 E0= -.22514537E+04  d E =-.718097E-01

       N       E                     dE             d eps       ncg     rms          rms(c)
DAV:   1    -0.225150978704E+04   -0.22515E+04   -0.42127E+00  5852   0.370E+00    0.117E+00
DAV:   2    -0.225148358547E+04    0.26202E-01   -0.15131E-01  7204   0.188E+00    0.710E-01
DAV:   3    -0.225148767443E+04   -0.40890E-02   -0.21916E-02  6632   0.567E-01    0.426E-01
DAV:   4    -0.225148930884E+04   -0.16344E-02   -0.52705E-03  7700   0.472E-01    0.184E-01
DAV:   5    -0.225148954116E+04   -0.23232E-03   -0.14664E-03  5312   0.281E-01    0.582E-02
DAV:   6    -0.225148960323E+04   -0.62073E-04   -0.55231E-04  3976   0.801E-02
   1 F= -.22514896E+04 E0= -.22514537E+04  d E =-.718097E-01

  free  energy   TOTEN  =     -2251.48960323 eV
  energy  without entropy=    -2251.41779351  energy(sigma->0) =    -2251.45369837
```

It started from PET-MAD's structure, slightly shaken. In 8 steps F fell by 0.04 eV, E0 ended at −2251.4537 eV, and the largest force ended at 0.023 eV/Å. The relaxation and the second sampling of k took 40 min of wall time on 16 CPU cores.

Its atoms are Na 1 to 4, Zn 5 to 16, Ag 17 to 19, Au 20 to 55, Hg 56 to 59 and Tl 60. These are the relaxed atoms nearest to the defect, and any others that moved far.

| Atom | From the defect (Å) | Offset x, y, z (Å) | Moved (Å) |
|---|---|---|---|
| Hg59 (the defect's) | 0.00 | 0.00 0.00 0.00 | 0.02 |
| Na4 | 2.87 | 0.11 −2.04 −2.00 | 0.02 |
| Au23 | 2.90 | 2.52 1.12 0.90 | 0.04 |
| Na1 | 2.92 | −1.77 1.63 −1.66 | 0.05 |
| Au31 | 2.93 | −0.66 −0.46 2.82 | 0.03 |
| Au27 | 2.94 | −2.43 1.19 1.14 | 0.03 |
| Ag19 | 2.95 | 1.77 −1.62 1.71 | 0.03 |
| Au20 | 2.96 | 0.76 2.75 −0.79 | 0.03 |
| Au49 | 3.01 | −2.64 −1.19 −0.81 | 0.06 |
| Au53 | 3.07 | −0.88 −2.80 0.90 | 0.02 |
| Au24 | 3.11 | 0.96 0.76 −2.86 | 0.05 |
| Au26 | 3.11 | 0.06 2.38 2.01 | 0.01 |
| Au52 | 3.14 | 2.79 −0.87 −1.15 | 0.04 |
| Zn15 | 3.78 | −2.99 −1.37 1.85 | 0.01 |

E_defect − E_perfect = −2251.4537 − (−2255.0725) = 3.619 eV.

With the second sampling of k the same atoms gave this.

```
   1 F= -.22515441E+04 E0= -.22515151E+04  d E =-.579819E-01
```

There the difference is −2251.5151 − (−2255.0992) = 3.584 eV, which is the one used, as that mesh is denser. The error bar is √(0.035² + 0.000²), which is rounded to 0.04 eV.

Against the pure elements, E_f = 3.584 + (−52.817) − (−49.055) = −0.18 ± 0.04 eV. It becomes −0.18 + (0.04) − (−0.01) = −0.13 eV when fixed by the rival phases.

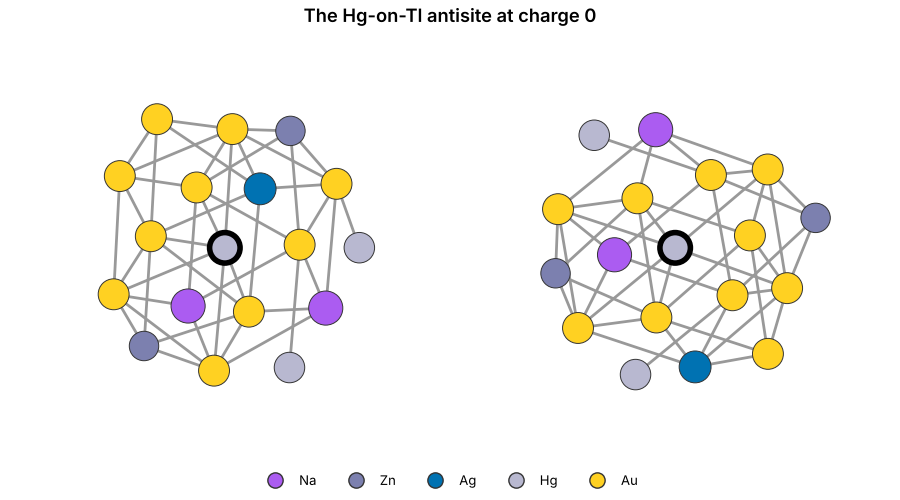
The relaxed atoms within 4.2 Å of the Hg-on-Tl antisite at charge 0, in two views. The defect's own atom has a thick black ring. No atom here has moved over 0.1 Å.

#### The Hg-on-Zn antisite, on site Zn3

##### Charge 0

VASP printed this energy after each step of the relaxation, in eV, and then these last iterations.

```
   1 F= -.22946155E+04 E0= -.22945818E+04  d E =-.675079E-01
   1 F= -.22946407E+04 E0= -.22946071E+04  d E =-.229464E+04
   2 F= -.22946560E+04 E0= -.22946225E+04  d E =-.229466E+04
   3 F= -.22946593E+04 E0= -.22946259E+04  d E =-.229466E+04
   4 F= -.22946553E+04 E0= -.22946221E+04  d E =-.229466E+04
   5 F= -.22946638E+04 E0= -.22946305E+04  d E =-.229466E+04
   6 F= -.22946642E+04 E0= -.22946307E+04  d E =-.229466E+04
   1 F= -.22946652E+04 E0= -.22946318E+04  d E =-.668268E-01

       N       E                     dE             d eps       ncg     rms          rms(c)
DAV:   1    -0.229467427869E+04   -0.22947E+04   -0.36372E+00  5880   0.327E+00    0.105E+00
DAV:   2    -0.229466039072E+04    0.13888E-01   -0.10118E-01  7564   0.127E+00    0.652E-01
DAV:   3    -0.229466396872E+04   -0.35780E-02   -0.11744E-02  6640   0.371E-01    0.361E-01
DAV:   4    -0.229466515188E+04   -0.11832E-02   -0.24005E-03  7440   0.293E-01    0.980E-02
DAV:   5    -0.229466520634E+04   -0.54456E-04   -0.45722E-04  4040   0.149E-01
   1 F= -.22946652E+04 E0= -.22946318E+04  d E =-.668268E-01

  free  energy   TOTEN  =     -2294.66520634 eV
  energy  without entropy=    -2294.59837959  energy(sigma->0) =    -2294.63179296
```

It started from PET-MAD's structure, slightly shaken. In 8 steps F fell by 0.05 eV, E0 ended at −2294.6318 eV, and the largest force ended at 0.022 eV/Å. The relaxation and the second sampling of k took 53 min of wall time on 16 CPU cores.

Its atoms are Na 1 to 4, Zn 5 to 15, Ag 16 to 18, Au 19 to 54, Hg 55 to 58 and Tl 59 to 60. These are the relaxed atoms nearest to the defect, and any others that moved far.

| Atom | From the defect (Å) | Offset x, y, z (Å) | Moved (Å) |
|---|---|---|---|
| Hg55 (the defect's) | 0.00 | 0.00 0.00 0.00 | 0.06 |
| Au19 | 2.80 | −2.53 0.88 0.82 | 0.11 |
| Au42 | 2.81 | 2.36 0.98 1.17 | 0.16 |
| Au24 | 2.83 | 0.22 0.19 −2.81 | 0.17 |
| Au22 | 2.84 | −0.64 −0.87 2.62 | 0.11 |
| Au28 | 2.84 | 2.14 −1.60 −0.97 | 0.15 |
| Au38 | 2.87 | 0.47 2.74 −0.70 | 0.20 |
| Au23 | 2.90 | −2.30 −1.18 −1.31 | 0.10 |
| Au51 | 2.95 | −0.37 −2.89 0.49 | 0.08 |
| Zn5 | 2.96 | −1.81 1.66 −1.65 | 0.04 |
| Zn12 | 2.97 | 1.78 −1.63 1.73 | 0.02 |
| Au32 | 2.98 | −0.21 2.07 2.13 | 0.01 |
| Zn6 | 3.33 | −0.11 −2.51 −2.19 | 0.08 |
| Tl60 | 3.57 | 2.82 1.30 −1.77 | 0.08 |

These pairs are much closer than any of their kind in the perfect crystal: Zn–Hg at 2.96 Å and Hg–Zn at 2.97 Å.

E_defect − E_perfect = −2294.6318 − (−2255.0725) = −39.559 eV.

With the second sampling of k the same atoms gave this.

```
   1 F= -.22946935E+04 E0= -.22946632E+04  d E =-.607642E-01
```

There the difference is −2294.6632 − (−2255.0992) = −39.564 eV, which is the one used, as that mesh is denser. The error bar is √(0.005² + 0.000²), which is rounded to 0.01 eV.

Against the pure elements, E_f = −39.564 + (−8.558) − (−49.055) = 0.93 ± 0.01 eV. It becomes 0.93 + (−0.34) − (−0.01) = 0.61 eV when fixed by the rival phases.

#### The Hg-on-Ag antisite, on site Ag2

##### Charge 0

VASP printed this energy after each step of the relaxation, in eV, and then these last iterations.

```
   1 F= -.22829397E+04 E0= -.22829101E+04  d E =-.592607E-01
   1 F= -.22829665E+04 E0= -.22829370E+04  d E =-.228297E+04
   2 F= -.22829774E+04 E0= -.22829480E+04  d E =-.228298E+04
   3 F= -.22829791E+04 E0= -.22829497E+04  d E =-.228298E+04
   4 F= -.22829781E+04 E0= -.22829488E+04  d E =-.228298E+04
   5 F= -.22829804E+04 E0= -.22829510E+04  d E =-.228298E+04
   1 F= -.22829805E+04 E0= -.22829512E+04  d E =-.587347E-01

       N       E                     dE             d eps       ncg     rms          rms(c)
DAV:   1    -0.228298767333E+04   -0.22830E+04   -0.65858E-01  5976   0.159E+00    0.552E-01
DAV:   2    -0.228297941662E+04    0.82567E-02   -0.41598E-02  7792   0.107E+00    0.325E-01
DAV:   3    -0.228298022613E+04   -0.80951E-03   -0.56415E-03  6352   0.237E-01    0.193E-01
DAV:   4    -0.228298048727E+04   -0.26114E-03   -0.81470E-04  5304   0.170E-01    0.883E-02
DAV:   5    -0.228298054944E+04   -0.62169E-04   -0.27422E-04  3456   0.117E-01
   1 F= -.22829805E+04 E0= -.22829512E+04  d E =-.587347E-01

  free  energy   TOTEN  =     -2282.98054944 eV
  energy  without entropy=    -2282.92181470  energy(sigma->0) =    -2282.95118207
```

It started from PET-MAD's structure, slightly shaken. In 7 steps F fell by 0.04 eV, E0 ended at −2282.9512 eV, and the largest force ended at 0.013 eV/Å. The relaxation and the second sampling of k took 37 min of wall time on 16 CPU cores.

Its atoms are Na 1 to 4, Zn 5 to 16, Ag 17 to 18, Au 19 to 54, Hg 55 to 58 and Tl 59 to 60. These are the relaxed atoms nearest to the defect, and any others that moved far.

| Atom | From the defect (Å) | Offset x, y, z (Å) | Moved (Å) |
|---|---|---|---|
| Hg55 (the defect's) | 0.00 | 0.00 0.00 0.00 | 0.04 |
| Na3 | 2.85 | 0.14 −2.06 −1.97 | 0.06 |
| Au46 | 2.88 | 2.49 1.09 0.95 | 0.02 |
| Au50 | 2.91 | −2.42 1.16 1.12 | 0.04 |
| Ag17 | 2.92 | 1.73 −1.59 1.74 | 0.03 |
| Ag18 | 2.93 | −1.77 1.64 −1.65 | 0.03 |
| Au43 | 2.95 | 0.72 2.75 −0.79 | 0.03 |
| Au54 | 2.95 | −0.65 −0.44 2.85 | 0.04 |
| Au36 | 2.99 | −2.63 −1.17 −0.79 | 0.04 |
| Au40 | 3.04 | −0.86 −2.77 0.91 | 0.04 |
| Au47 | 3.08 | 1.00 0.75 −2.82 | 0.05 |
| Au49 | 3.12 | 0.06 2.35 2.04 | 0.04 |
| Au39 | 3.13 | 2.79 −0.86 −1.12 | 0.04 |
| Zn11 | 3.79 | −2.99 −1.38 1.89 | 0.01 |

E_defect − E_perfect = −2282.9512 − (−2255.0725) = −27.879 eV.

With the second sampling of k the same atoms gave this.

```
   1 F= -.22829411E+04 E0= -.22829058E+04  d E =-.705926E-01
```

There the difference is −2282.9058 − (−2255.0992) = −27.807 eV, which is the one used, as that mesh is denser. The error bar is √(0.072² + 0.000²), which is rounded to 0.07 eV.

Against the pure elements, E_f = −27.807 + (−21.045) − (−49.055) = 0.20 ± 0.07 eV. It becomes 0.20 + (−0.09) − (−0.01) = 0.13 eV when fixed by the rival phases.

#### The Hg-on-Au antisite, on site Au35

##### Charge 0

VASP printed this energy after each step of the relaxation, in eV, and then these last iterations.

```
   1 F= -.22534562E+04 E0= -.22534252E+04  d E =-.619149E-01
   1 F= -.22534851E+04 E0= -.22534542E+04  d E =-.225349E+04
   2 F= -.22534981E+04 E0= -.22534672E+04  d E =-.225350E+04
   3 F= -.22534995E+04 E0= -.22534686E+04  d E =-.225350E+04
   4 F= -.22534961E+04 E0= -.22534651E+04  d E =-.225350E+04
   5 F= -.22535010E+04 E0= -.22534700E+04  d E =-.225350E+04
   6 F= -.22535016E+04 E0= -.22534707E+04  d E =-.225350E+04
   7 F= -.22535020E+04 E0= -.22534710E+04  d E =-.225350E+04
   8 F= -.22535024E+04 E0= -.22534714E+04  d E =-.225350E+04
   1 F= -.22535025E+04 E0= -.22534716E+04  d E =-.619101E-01

       N       E                     dE             d eps       ncg     rms          rms(c)
DAV:   1    -0.225352290260E+04   -0.22535E+04   -0.35301E+00  5904   0.349E+00    0.112E+00
DAV:   2    -0.225349707581E+04    0.25827E-01   -0.15142E-01  7744   0.195E+00    0.678E-01
DAV:   3    -0.225350097395E+04   -0.38981E-02   -0.19973E-02  6440   0.502E-01    0.407E-01
DAV:   4    -0.225350232126E+04   -0.13473E-02   -0.36668E-03  7400   0.353E-01    0.171E-01
DAV:   5    -0.225350250155E+04   -0.18029E-03   -0.90906E-04  4624   0.227E-01    0.523E-02
DAV:   6    -0.225350253398E+04   -0.32425E-04   -0.36006E-04  3896   0.848E-02
   1 F= -.22535025E+04 E0= -.22534716E+04  d E =-.619101E-01

  free  energy   TOTEN  =     -2253.50253398 eV
  energy  without entropy=    -2253.44062386  energy(sigma->0) =    -2253.47157892
```

It started from PET-MAD's structure, slightly shaken. In 10 steps F fell by 0.05 eV, E0 ended at −2253.4716 eV, and the largest force ended at 0.035 eV/Å. The relaxation and the second sampling of k took 46 min of wall time on 16 CPU cores.

Its atoms are Na 1 to 4, Zn 5 to 16, Ag 17 to 19, Au 20 to 54, Hg 55 to 58 and Tl 59 to 60. These are the relaxed atoms nearest to the defect, and any others that moved far.

| Atom | From the defect (Å) | Offset x, y, z (Å) | Moved (Å) |
|---|---|---|---|
| Hg55 (the defect's) | 0.00 | 0.00 0.00 0.00 | 0.10 |
| Zn8 | 2.79 | 2.38 0.99 1.08 | 0.07 |
| Au31 | 2.85 | −2.48 −1.14 −0.79 | 0.08 |
| Zn10 | 2.85 | 0.62 2.71 −0.62 | 0.08 |
| Na2 | 2.91 | −2.41 1.16 1.16 | 0.02 |
| Au23 | 2.92 | 0.81 0.49 −2.76 | 0.05 |
| Au44 | 2.94 | 2.48 −1.18 −1.05 | 0.02 |
| Au26 | 2.94 | −1.68 1.79 −1.63 | 0.05 |
| Au51 | 2.97 | −0.64 −2.77 0.85 | 0.02 |
| Au50 | 3.00 | 1.83 −1.56 1.78 | 0.02 |
| Ag19 | 3.03 | 0.01 −2.32 −1.95 | 0.07 |
| Hg58 | 3.05 | −0.64 −0.41 2.95 | 0.07 |
| Au28 | 3.15 | 0.31 2.40 2.01 | 0.02 |
| Au22 | 3.72 | 2.98 1.76 −1.36 | 0.04 |

These pairs are much closer than any of their kind in the perfect crystal: Zn–Hg at 2.79 Å, Zn–Hg at 2.85 Å and Hg–Hg at 3.05 Å.

E_defect − E_perfect = −2253.4716 − (−2255.0725) = 1.601 eV.

With the second sampling of k the same atoms gave this.

```
   1 F= -.22534544E+04 E0= -.22534199E+04  d E =-.690293E-01
```

There the difference is −2253.4199 − (−2255.0992) = 1.679 eV, which is the one used, as that mesh is denser. The error bar is √(0.078² + 0.000²), which is rounded to 0.08 eV.

Against the pure elements, E_f = 1.679 − (−49.055) + (−50.386) = 0.35 ± 0.08 eV. It becomes 0.35 − (−0.01) + (−0.04) = 0.32 eV when fixed by the rival phases.

#### The Au vacancy, on site Au4

##### Charge 0

VASP printed this energy after each step of the relaxation, in eV, and then these last iterations.

```
   1 F= -.22042680E+04 E0= -.22042293E+04  d E =-.774339E-01
   1 F= -.22043051E+04 E0= -.22042667E+04  d E =-.220431E+04
   2 F= -.22043303E+04 E0= -.22042925E+04  d E =-.220433E+04
   3 F= -.22043354E+04 E0= -.22042979E+04  d E =-.220434E+04
   4 F= -.22043186E+04 E0= -.22042830E+04  d E =-.220432E+04
   5 F= -.22043424E+04 E0= -.22043058E+04  d E =-.220434E+04
   6 F= -.22043449E+04 E0= -.22043080E+04  d E =-.220434E+04
   7 F= -.22043465E+04 E0= -.22043096E+04  d E =-.220435E+04
   8 F= -.22043456E+04 E0= -.22043095E+04  d E =-.220435E+04
   9 F= -.22043490E+04 E0= -.22043126E+04  d E =-.220435E+04
  10 F= -.22043496E+04 E0= -.22043130E+04  d E =-.220435E+04
   1 F= -.22043501E+04 E0= -.22043136E+04  d E =-.729516E-01

       N       E                     dE             d eps       ncg     rms          rms(c)
DAV:   1    -0.220437251074E+04   -0.22044E+04   -0.29733E+00  5840   0.259E+00    0.107E+00
DAV:   2    -0.220434542060E+04    0.27090E-01   -0.11046E-01  5984   0.130E+00    0.703E-01
DAV:   3    -0.220434879712E+04   -0.33765E-02   -0.17908E-02  6464   0.472E-01    0.439E-01
DAV:   4    -0.220434993265E+04   -0.11355E-02   -0.41666E-03  6880   0.385E-01    0.181E-01
DAV:   5    -0.220435005844E+04   -0.12579E-03   -0.83700E-04  5064   0.237E-01    0.549E-02
DAV:   6    -0.220435007246E+04   -0.14022E-04   -0.33864E-04  3744   0.727E-02
   1 F= -.22043501E+04 E0= -.22043136E+04  d E =-.729516E-01

  free  energy   TOTEN  =     -2204.35007246 eV
  energy  without entropy=    -2204.27712083  energy(sigma->0) =    -2204.31359664
```

It started from PET-MAD's structure, slightly shaken. In 12 steps F fell by 0.08 eV, E0 ended at −2204.3136 eV, and the largest force ended at 0.017 eV/Å. The relaxation and the second sampling of k took 68 min of wall time on 16 CPU cores.

Its atoms are Na 1 to 4, Zn 5 to 16, Ag 17 to 19, Au 20 to 54, Hg 55 to 57 and Tl 58 to 59. These are the relaxed atoms nearest to the defect, and any others that moved far.

| Atom | From the defect (Å) | Offset x, y, z (Å) | Moved (Å) |
|---|---|---|---|
| Tl58 | 2.34 | −2.06 −0.86 −0.68 | 0.60 |
| Zn13 | 2.57 | 2.33 −0.79 −0.72 | 0.09 |
| Zn7 | 2.60 | 0.58 0.77 −2.42 | 0.08 |
| Au22 | 2.65 | 2.07 1.12 1.22 | 0.23 |
| Au53 | 2.67 | −0.73 −0.40 2.53 | 0.21 |
| Au51 | 2.81 | 0.32 −1.93 −2.01 | 0.10 |
| Au32 | 2.82 | 0.40 2.76 −0.42 | 0.12 |
| Au43 | 2.90 | 1.65 −1.70 1.67 | 0.05 |
| Zn10 | 2.98 | −0.21 2.15 2.04 | 0.04 |
| Au25 | 3.06 | −2.53 1.34 1.09 | 0.09 |
| Ag19 | 3.07 | −0.75 −2.86 0.83 | 0.11 |
| Au20 | 3.09 | −1.82 1.75 −1.78 | 0.12 |
| Au42 | 3.64 | 2.89 1.68 −1.45 | 0.05 |
| Zn8 | 4.03 | 1.53 0.45 3.70 | 0.04 |

E_defect − E_perfect = −2204.3136 − (−2255.0725) = 50.759 eV.

With the second sampling of k the same atoms gave this.

```
   1 F= -.22044243E+04 E0= -.22043938E+04  d E =-.609265E-01
```

There the difference is −2204.3938 − (−2255.0992) = 50.705 eV, which is the one used, as that mesh is denser. The error bar is √(0.054² + 0.000²), which is rounded to 0.06 eV.

Against the pure elements, E_f = 50.705 + (−50.386) = 0.32 ± 0.06 eV. It becomes 0.32 + (−0.04) = 0.28 eV when fixed by the rival phases.

#### The Au interstitial, from void 6

##### Charge 0

VASP printed this energy after each step of the relaxation, in eV, and then these last iterations.

```
   1 F= -.23031469E+04 E0= -.23031179E+04  d E =-.580590E-01
   1 F= -.23033059E+04 E0= -.23032775E+04  d E =-.230331E+04
   2 F= -.23033974E+04 E0= -.23033701E+04  d E =-.230340E+04
   3 F= -.23034316E+04 E0= -.23034051E+04  d E =-.230343E+04
   4 F= -.23034526E+04 E0= -.23034266E+04  d E =-.230345E+04
   5 F= -.23034672E+04 E0= -.23034412E+04  d E =-.230347E+04
   6 F= -.23034797E+04 E0= -.23034534E+04  d E =-.230348E+04
   7 F= -.23034889E+04 E0= -.23034621E+04  d E =-.230349E+04
   8 F= -.23034941E+04 E0= -.23034671E+04  d E =-.230349E+04
   9 F= -.23034983E+04 E0= -.23034712E+04  d E =-.230350E+04
  10 F= -.23034994E+04 E0= -.23034723E+04  d E =-.230350E+04
  11 F= -.23035002E+04 E0= -.23034732E+04  d E =-.230350E+04
   1 F= -.23035008E+04 E0= -.23034738E+04  d E =-.539558E-01

       N       E                     dE             d eps       ncg     rms          rms(c)
DAV:   1    -0.230351847647E+04   -0.23035E+04   -0.35434E+00  5952   0.323E+00    0.101E+00
DAV:   2    -0.230349544302E+04    0.23033E-01   -0.14015E-01  6984   0.152E+00    0.610E-01
DAV:   3    -0.230349921888E+04   -0.37759E-02   -0.18605E-02  6968   0.529E-01    0.367E-01
DAV:   4    -0.230350049248E+04   -0.12736E-02   -0.35078E-03  7224   0.337E-01    0.162E-01
DAV:   5    -0.230350072877E+04   -0.23629E-03   -0.86462E-04  4912   0.203E-01    0.506E-02
DAV:   6    -0.230350075879E+04   -0.30023E-04   -0.31214E-04  3784   0.930E-02
   1 F= -.23035008E+04 E0= -.23034738E+04  d E =-.539558E-01

  free  energy   TOTEN  =     -2303.50075879 eV
  energy  without entropy=    -2303.44680304  energy(sigma->0) =    -2303.47378092
```

It started from PET-MAD's structure, slightly shaken. In 13 steps F fell by 0.35 eV, E0 ended at −2303.4738 eV, and the largest force ended at 0.019 eV/Å. The relaxation and the second sampling of k took 34 min of wall time on 16 CPU cores.

Its atoms are Na 1 to 4, Zn 5 to 16, Ag 17 to 19, Au 20 to 56, Hg 57 to 59 and Tl 60 to 61. These are the relaxed atoms nearest to the defect, and any others that moved far.

| Atom | From the defect (Å) | Offset x, y, z (Å) | Moved (Å) |
|---|---|---|---|
| Au56 (the defect's) | 0.00 | 0.00 0.00 0.00 |  |
| Au30 | 2.59 | 0.51 2.46 −0.65 | 1.24 |
| Au27 | 2.61 | −0.63 −2.47 0.54 | 1.00 |
| Au26 | 2.71 | 2.28 −0.47 1.40 | 0.22 |
| Au43 | 2.72 | −2.31 0.14 −1.43 | 0.24 |
| Na1 | 2.80 | 0.28 −0.93 −2.63 | 0.24 |
| Hg57 | 2.82 | −0.34 0.73 2.71 | 0.29 |
| Au20 | 2.96 | 2.60 0.17 −1.42 | 0.32 |
| Au22 | 3.06 | −2.69 −0.46 1.39 | 0.19 |
| Na3 | 3.13 | −2.05 2.27 0.67 | 0.14 |
| Tl60 | 3.43 | 2.02 −2.67 −0.73 | 0.09 |
| Zn12 | 3.54 | 2.73 2.16 0.65 | 0.15 |
| Zn13 | 3.81 | −2.79 −2.47 −0.78 | 0.25 |
| Au40 | 3.85 | 0.47 3.27 1.97 | 0.55 |
| Au49 | 4.08 | −0.68 −3.45 −2.07 | 0.69 |
| Au29 | 4.76 | −2.59 −2.07 −3.42 | 0.36 |
| Zn14 | 5.01 | 1.31 4.67 −1.27 | 0.98 |
| Zn15 | 5.05 | −0.92 −4.83 1.14 | 0.73 |
| Au53 | 5.75 | 1.49 −5.55 0.29 | 0.32 |

E_defect − E_perfect = −2303.4738 − (−2255.0725) = −48.401 eV.

With the second sampling of k the same atoms gave this.

```
   1 F= -.23035069E+04 E0= -.23034714E+04  d E =-.709497E-01
```

There the difference is −2303.4715 − (−2255.0992) = −48.372 eV, which is the one used, as that mesh is denser. The error bar is √(0.029² + 0.000²), which is rounded to 0.03 eV.

Against the pure elements, E_f = −48.372 − (−50.386) = 2.01 ± 0.03 eV. It becomes 2.01 − (−0.04) = 2.06 eV when fixed by the rival phases.

#### The Au-on-Hg antisite, on site Hg2

##### Charge 0

VASP printed this energy after each step of the relaxation, in eV, and then these last iterations.

```
   1 F= -.22564693E+04 E0= -.22564318E+04  d E =-.751517E-01
   1 F= -.22564896E+04 E0= -.22564520E+04  d E =-.225649E+04
   2 F= -.22565012E+04 E0= -.22564635E+04  d E =-.225650E+04
   3 F= -.22565025E+04 E0= -.22564650E+04  d E =-.225650E+04
   4 F= -.22565009E+04 E0= -.22564639E+04  d E =-.225650E+04
   5 F= -.22565045E+04 E0= -.22564672E+04  d E =-.225650E+04
   1 F= -.22565047E+04 E0= -.22564674E+04  d E =-.745591E-01

       N       E                     dE             d eps       ncg     rms          rms(c)
DAV:   1    -0.225651089961E+04   -0.22565E+04   -0.74164E-01  5928   0.160E+00    0.525E-01
DAV:   2    -0.225650342082E+04    0.74788E-02   -0.38847E-02  7280   0.975E-01    0.321E-01
DAV:   3    -0.225650433411E+04   -0.91329E-03   -0.56662E-03  6400   0.241E-01    0.188E-01
DAV:   4    -0.225650463575E+04   -0.30165E-03   -0.89509E-04  5328   0.178E-01    0.908E-02
DAV:   5    -0.225650470412E+04   -0.68369E-04   -0.28421E-04  3568   0.116E-01
   1 F= -.22565047E+04 E0= -.22564674E+04  d E =-.745591E-01

  free  energy   TOTEN  =     -2256.50470412 eV
  energy  without entropy=    -2256.43014500  energy(sigma->0) =    -2256.46742456
```

It started from PET-MAD's structure, slightly shaken. In 7 steps F fell by 0.04 eV, E0 ended at −2256.4674 eV, and the largest force ended at 0.018 eV/Å. The relaxation and the second sampling of k took 39 min of wall time on 16 CPU cores.

Its atoms are Na 1 to 4, Zn 5 to 16, Ag 17 to 19, Au 20 to 56, Hg 57 to 58 and Tl 59 to 60. These are the relaxed atoms nearest to the defect, and any others that moved far.

| Atom | From the defect (Å) | Offset x, y, z (Å) | Moved (Å) |
|---|---|---|---|
| Au56 (the defect's) | 0.00 | 0.00 0.00 0.00 | 0.03 |
| Ag19 | 2.79 | −0.09 2.00 1.95 | 0.05 |
| Au34 | 2.87 | −2.48 −1.07 −0.96 | 0.02 |
| Na3 | 2.90 | 1.75 −1.60 1.68 | 0.05 |
| Au38 | 2.91 | 2.44 −1.15 −1.09 | 0.03 |
| Au33 | 2.92 | −0.72 −2.73 0.75 | 0.04 |
| Na4 | 2.92 | −1.74 1.58 −1.74 | 0.04 |
| Au42 | 2.93 | 0.68 0.47 −2.81 | 0.03 |
| Au48 | 2.94 | 2.59 1.12 0.85 | 0.04 |
| Au52 | 3.03 | 0.93 2.74 −0.87 | 0.05 |
| Au37 | 3.05 | −0.93 −0.73 2.81 | 0.05 |
| Au39 | 3.05 | −0.07 −2.28 −2.02 | 0.01 |
| Au53 | 3.08 | −2.73 0.83 1.16 | 0.04 |
| Zn16 | 3.77 | 3.00 1.33 −1.85 | 0.01 |

E_defect − E_perfect = −2256.4674 − (−2255.0725) = −1.395 eV.

With the second sampling of k the same atoms gave this.

```
   1 F= -.22565662E+04 E0= -.22565355E+04  d E =-.614012E-01
```

There the difference is −2256.5355 − (−2255.0992) = −1.436 eV, which is the one used, as that mesh is denser. The error bar is √(0.041² + 0.000²), which is rounded to 0.04 eV.

Against the pure elements, E_f = −1.436 + (−49.055) − (−50.386) = −0.11 ± 0.04 eV. It becomes −0.11 + (−0.01) − (−0.04) = −0.07 eV when fixed by the rival phases.

### All the formation energies

| Defect | fixed by the rival phases (eV) | Error bar (eV) |
|---|---|---|
| Na vacancy | 0.02 | 0.03 |
| Na interstitial | 2.87 | 0.08 |
| Na-on-Tl antisite | 0.13 | 0.01 |
| Na-on-Zn antisite | 0.65 | 0.05 |
| Na-on-Ag antisite | 0.21 | 0.02 |
| Na-on-Hg antisite | 0.22 | 0.01 |
| Tl vacancy | 0.25 | 0.02 |
| Tl interstitial | 2.68 | 0.13 |
| Tl-on-Na antisite | 0.29 | 0.06 |
| Tl-on-Zn antisite | 0.90 | 0.07 |
| Tl-on-Ag antisite | 0.30 | 0.11 |
| Tl-on-Hg antisite | 0.16 | 0.08 |
| Zn vacancy | 0.57 | 0.08 |
| Zn interstitial | 1.72 | 0.10 |
| Zn-on-Na antisite | 0.09 | 0.06 |
| Zn-on-Tl antisite | 0.03 | 0.02 |
| Zn-on-Ag antisite | 0.15 | 0.07 |
| Zn-on-Hg antisite | 0.11 | 0.01 |
| Ag vacancy | 0.36 | 0.02 |
| Ag interstitial | 2.25 | 0.04 |
| Ag-on-Na antisite | −0.14 | 0.01 |
| Ag-on-Tl antisite | −0.13 | 0.03 |
| Ag-on-Zn antisite | 0.27 | 0.06 |
| Ag-on-Hg antisite | −0.06 | 0.03 |
| Hg vacancy | 0.29 | 0.04 |
| Hg interstitial | 2.36 | 0.09 |
| Hg-on-Na antisite | 0.13 | 0.05 |
| Hg-on-Tl antisite | −0.13 | 0.04 |
| Hg-on-Zn antisite | 0.61 | 0.01 |
| Hg-on-Ag antisite | 0.13 | 0.07 |
| Hg-on-Au antisite | 0.32 | 0.08 |
| Au vacancy | 0.28 | 0.06 |
| Au interstitial | 2.06 | 0.03 |
| Au-on-Hg antisite | −0.07 | 0.04 |

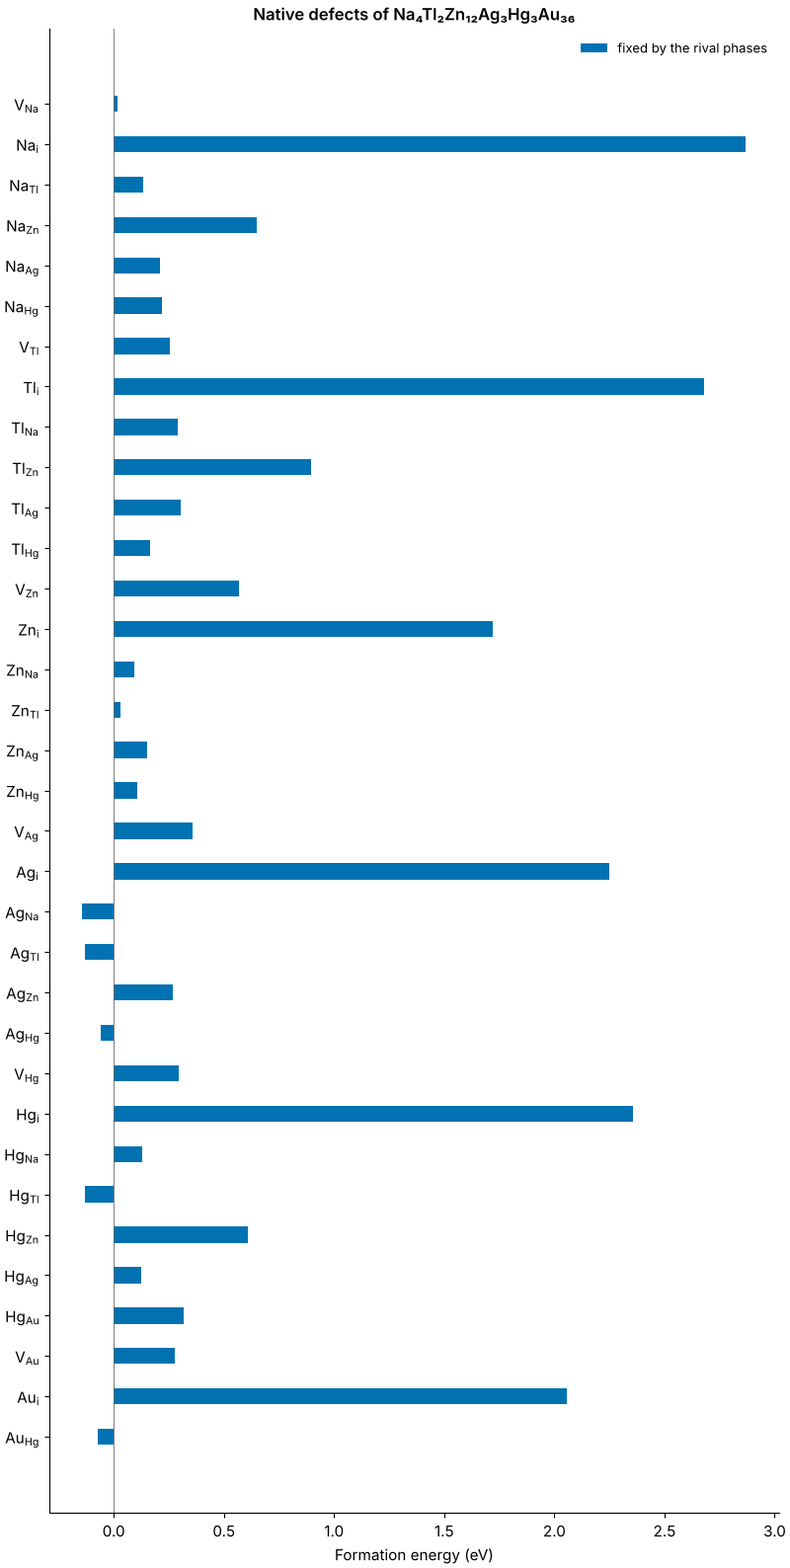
Each defect's formation energy at the chemical potentials that the rival phases calculated here fix. V is a vacancy. A subscript i marks an interstitial. A pair of elements is an atom of the first on a site of the second.

### Disorder that keeps the composition

A set of defects that keeps the composition has an energy that depends on no chemical potential. Its members are far apart. In its error bar their changes with k add with their signs.

| Set | Defects | Their E_f against the pure elements (eV) | Sum (eV) | For each defect (eV) |
|---|---|---|---|---|
| Tl–Hg exchange | Tl-on-Hg antisite, Hg-on-Tl antisite | (0.21) + (−0.18) | 0.04 ± 0.05 | 0.02 |
| Na–Ag exchange | Na-on-Ag antisite, Ag-on-Na antisite | (−0.60) + (0.67) | 0.07 ± 0.02 | 0.03 |
| Ag–Hg exchange | Ag-on-Hg antisite, Hg-on-Ag antisite | (−0.14) + (0.20) | 0.07 ± 0.05 | 0.03 |
| Tl–Ag exchange | Tl-on-Ag antisite, Ag-on-Tl antisite | (0.43) + (−0.25) | 0.18 ± 0.08 | 0.09 |
| Hg–Au exchange | Hg-on-Au antisite, Au-on-Hg antisite | (0.35) + (−0.11) | 0.24 ± 0.04 | 0.12 |
| Na–Hg exchange | Na-on-Hg antisite, Hg-on-Na antisite | (−0.66) + (1.02) | 0.35 ± 0.06 | 0.18 |
| Zn–Ag exchange | Zn-on-Ag antisite, Ag-on-Zn antisite | (−0.10) + (0.52) | 0.42 ± 0.01 | 0.21 |
| Na–Tl exchange | Na-on-Tl antisite, Tl-on-Na antisite | (−0.80) + (1.22) | 0.42 ± 0.07 | 0.21 |
| Schottky set | 3 × Ag vacancy, 36 × Au vacancy, 3 × Hg vacancy, 4 × Na vacancy, 2 × Tl vacancy, 12 × Zn vacancy | 3 × (0.45) + 36 × (0.32) + 3 × (0.30) + 4 × (0.91) + 2 × (0.22) + 12 × (0.91), with 60 atoms returned to the crystal at −0.156 each | 19.35 ± 3.22 | 0.32 |
| Zn–Hg exchange | Zn-on-Hg antisite, Hg-on-Zn antisite | (−0.22) + (0.93) | 0.72 ± 0.01 | 0.36 |
| Na–Zn exchange | Na-on-Zn antisite, Zn-on-Na antisite | (0.09) + (0.65) | 0.74 ± 0.01 | 0.37 |
| Tl–Zn exchange | Tl-on-Zn antisite, Zn-on-Tl antisite | (1.27) + (−0.34) | 0.93 ± 0.05 | 0.46 |
| Zn Frenkel pair | Zn vacancy, Zn interstitial | (0.91) + (1.38) | 2.29 ± 0.02 | 1.14 |
| Au Frenkel pair | Au vacancy, Au interstitial | (0.32) + (2.01) | 2.33 ± 0.03 | 1.17 |
| Ag Frenkel pair | Ag vacancy, Ag interstitial | (0.45) + (2.16) | 2.61 ± 0.04 | 1.30 |
| Hg Frenkel pair | Hg vacancy, Hg interstitial | (0.30) + (2.34) | 2.65 ± 0.05 | 1.32 |
| Na Frenkel pair | Na vacancy, Na interstitial | (0.91) + (1.97) | 2.89 ± 0.05 | 1.44 |
| Tl Frenkel pair | Tl vacancy, Tl interstitial | (0.22) + (2.72) | 2.93 ± 0.11 | 1.47 |

### Limits

The supercell has 60 atoms, and no larger one was tried. Each kind was calculated on one site, from one start. Clusters and impurities are left out, so the cheapest defect is only that among defects of single atoms. In 1 of the states that count the energy had nearly stopped falling, but a force of over 0.1 eV/Å was left. The error bars cover the k-points, and the unfinished relaxation, and leave out the cell's size, the functional and any lower minimum that no start found. Only one of the polymorph's orderings was used, and it stands for orderings with 83% of the weight at 300 K.
